# Simulated properties of ZnFeNiI6, polymorph F3 (part 4 of 4)

The nominal charges in ZnFeNiI6 are Zn +2, Fe +2, Ni +2 and I -1. A structure search gave the polymorphs and their orderings their names. “The learned potential” is the interatomic potential of that search. PET-MAD and PET-OMat are open learned potentials, and are named wherever they're used. These logs supplement a report on the compound, whose other calculations supply the inputs that aren't derived here.

F3-15, an ordering of polymorph F3, as relaxed in r²SCAN+rVV10 with no U, in fractional coordinates:
P1; a 8.002, b 8.003, c 21.516, α 87.4, β 87.4, γ 61.2
Zn 0.739 0.735 0.443
Zn 0.480 0.477 0.545
Zn 0.239 0.235 0.443
Zn 0.980 0.978 0.544
Fe 0.439 0.937 0.149
Fe 0.133 0.632 0.839
Fe 0.938 0.938 0.149
Fe 0.633 0.633 0.839
Ni 0.633 0.132 0.839
Ni 0.439 0.437 0.149
Ni 0.133 0.132 0.839
Ni 0.939 0.437 0.149
I 0.263 0.270 0.220
I 0.608 0.116 0.075
I 0.428 0.925 0.379
I 0.298 0.288 0.910
I 0.467 0.977 0.767
I 0.477 0.466 0.766
I 0.107 0.116 0.076
I 0.658 0.155 0.608
I 0.667 0.665 0.557
I 0.428 0.425 0.431
I 0.290 0.798 0.913
I 0.269 0.758 0.224
I 0.771 0.758 0.222
I 0.116 0.604 0.078
I 0.927 0.423 0.380
I 0.789 0.799 0.913
I 0.975 0.465 0.765
I 0.969 0.977 0.768
I 0.616 0.604 0.078
I 0.158 0.657 0.608
I 0.167 0.165 0.557
I 0.929 0.924 0.430
I 0.799 0.287 0.910
I 0.761 0.270 0.221
Zn has 4 I at 2.59–2.62 Å; Fe has 6 I at 2.79–2.86 Å; Ni has 6 I at 2.75–2.80 Å.
By those neighbours, the Zn polyhedra share corners with one another and form sheets; the Fe polyhedra share edges with one another and form chains; the Ni polyhedra share edges with one another and form chains. All the bonds between cations and anions together form sheets.

A calculation below may use another cell or other axes, or relax the structure again.

## Native point defects in polymorph F3 of ZnFeNiI₆

### The set-up

The host is state F3-15, which belongs to polymorph F3. Its space group is P1, with 36 atoms in its smallest cell. Only one of the polymorph's orderings was used, and it stands for orderings with 76% of the weight at 300 K.

Each defect is put in a supercell of 108 atoms, whose edges are 13.78, 14.02 and 21.52 Å and whose angles are 88.5°, 87.0° and 60.6°. A defect lies 13.78 Å from its nearest image. The supercell's vectors are the rows (−1, −1, 0), (−2, 1, 0) and (0, 0, −1) in the small cell's. The cell is held at the perfect crystal's size and shape, as suits a dilute defect, and all the atoms move, with no symmetry imposed.

The energies are from VASP in r²SCAN+rVV10, with plane waves to 330 eV and lighter PAW datasets than the crystal's own relaxation had, as is usual for supercells. The supercell has one k-point, (0.188, 0.395, 0.500), chosen so that the waves of the shortest lattice vectors are small there, which is meant to average a defect level's dispersion. A second point, (0.105, −0.230, 0.500), is used to measure the error of that choice. VASP's output for the small cell, with these settings, ended as follows.

```
       N       E                     dE             d eps       ncg     rms          rms(c)
...
DAV:  62    -0.731243012213E+03    0.24350E-03   -0.25180E-05  5570   0.433E-02    0.187E-01
DAV:  63    -0.731243364566E+03   -0.35235E-03   -0.45665E-05  6280   0.616E-02    0.181E-01
DAV:  64    -0.731242946830E+03    0.41774E-03   -0.76508E-05  6850   0.723E-02    0.193E-01
DAV:  65    -0.731242609089E+03    0.33774E-03   -0.15200E-04  8160   0.553E-02    0.214E-01
DAV:  66    -0.731242761454E+03   -0.15237E-03   -0.37343E-05  6190   0.274E-02    0.210E-01
DAV:  67    -0.731242524534E+03    0.23692E-03   -0.20557E-05  5500   0.449E-02    0.202E-01
DAV:  68    -0.731242263176E+03    0.26136E-03   -0.97099E-05  7140   0.437E-02    0.207E-01
DAV:  69    -0.731242249445E+03    0.13731E-04   -0.29838E-05  5920   0.164E-02
   1 F= -.73124225E+03 E0= -.73124225E+03  d E =-.366681E-17  mag=    24.0000

  free  energy   TOTEN  =      -731.24224944 eV
  energy  without entropy=     -731.24224944  energy(sigma->0) =     -731.24224944
```

The perfect supercell's runs took 92 min of wall time on 60 CPU cores. VASP's last iterations for it, and its energy in eV, were these.

```
       N       E                     dE             d eps       ncg     rms          rms(c)
...
DAV:   2    -0.219388322312E+04    0.22856E-01   -0.51501E-01  2130   0.188E+00    0.211E+00
DAV:   3    -0.219382436671E+04    0.58856E-01   -0.63559E-02  2415   0.617E-01    0.132E+00
DAV:   4    -0.219378089827E+04    0.43468E-01   -0.17366E-01  2205   0.807E-01    0.763E-01
DAV:   5    -0.219378774718E+04   -0.68489E-02   -0.79004E-02  2295   0.441E-01    0.614E-01
DAV:   6    -0.219378728305E+04    0.46413E-03   -0.37995E-03  2340   0.200E-01    0.403E-01
DAV:   7    -0.219378734888E+04   -0.65825E-04   -0.20364E-03  2280   0.148E-01
   1 F= -.21937873E+04 E0= -.21937873E+04  d E =-.871735E-14  mag=    72.0000

  free  energy   TOTEN  =     -2193.78734888 eV
  energy  without entropy=    -2193.78734888  energy(sigma->0) =    -2193.78734888
```

With the second sampling of k, which measures the error of the first, it gave this.

```
   1 F= -.21938189E+04 E0= -.21938189E+04  d E =-.192158E-19  mag=    72.0000
```

Its levels round the gap, in eV, were these.

```
 spin component 1
 k-point     1 :       0.1880    0.3950    0.5000
  band No.  band energies     occupation
    463       2.2997      1.00000
    464       2.3067      1.00000
    465       2.3357      1.00000
    466       2.3413      1.00000
    467       2.4380      1.00000
    468       2.5025      1.00000
    469       5.8622      0.00000
    470       5.9615      0.00000
    471       6.0055      0.00000
    472       6.0695      0.00000
    473       6.1223      0.00000
    474       6.1404      0.00000
 spin component 2
 k-point     1 :       0.1880    0.3950    0.5000
  band No.  band energies     occupation
    391       2.1805      1.00000
    392       2.2467      1.00000
    393       2.2542      1.00000
    394       2.2810      1.00000
    395       2.2902      1.00000
    396       2.2949      1.00000
    397       4.1826      0.00000
    398       4.1876      0.00000
    399       4.2156      0.00000
    400       4.2333      0.00000
    401       4.2551      0.00000
    402       4.2581      0.00000
```

It printed this electrostatic potential at each atom, as an electron's energy in eV. Its atoms are Fe 1 to 12, Ni 13 to 24, Zn 25 to 36 and I 37 to 108.

```
       1 -51.9363       2 -51.9396       3 -51.9173       4 -51.9417       5 -51.9298
       6 -51.9374       7 -51.9130       8 -51.9146       9 -51.9337      10 -51.9386
      11 -51.9152      12 -51.9271      13 -94.5011      14 -94.5187      15 -94.5219
      16 -94.5327      17 -94.5242      18 -94.5208      19 -94.5513      20 -94.5368
      21 -94.4936      22 -94.5227      23 -94.5430      24 -94.5367      25 -41.6449
      26 -41.6174      27 -41.6232      28 -41.6265      29 -41.6351      30 -41.6317
      31 -41.6426      32 -41.6248      33 -41.6329      34 -41.6244      35 -41.6350
      36 -41.6196      37 -97.4865      38 -97.4924      39 -97.4763      40 -97.4880
      41 -97.4512      42 -97.4424      43 -97.5137      44 -97.4478      45 -97.5263
      46 -97.5073      47 -97.5530      48 -97.4795      49 -97.4985      50 -97.4677
      51 -97.4701      52 -97.4582      53 -97.5408      54 -97.4834      55 -97.4933
      56 -97.4482      57 -97.5244      58 -97.5176      59 -97.4686      60 -97.4552
      61 -97.4873      62 -97.4917      63 -97.4686      64 -97.5011      65 -97.4545
      66 -97.4997      67 -97.5184      68 -97.4473      69 -97.5269      70 -97.5189
      71 -97.4959      72 -97.4777      73 -97.5028      74 -97.4760      75 -97.4645
      76 -97.5087      77 -97.4835      78 -97.4900      79 -97.4937      80 -97.4563
      81 -97.5269      82 -97.5129      83 -97.4773      84 -97.4562      85 -97.4876
      86 -97.4887      87 -97.4748      88 -97.4904      89 -97.4601      90 -97.4731
      91 -97.5170      92 -97.4488      93 -97.5243      94 -97.5152      95 -97.5254
      96 -97.4774      97 -97.5047      98 -97.4756      99 -97.4618     100 -97.5051
     101 -97.4941     102 -97.4850     103 -97.4906     104 -97.4510     105 -97.5243
     106 -97.5119     107 -97.4562     108 -97.4606
```

With these settings the largest force in the small cell was 0.188 eV/Å, so its atoms were relaxed again, which left 0.016 eV/Å on a 4×4×1 mesh. All the work on the small cell took 46 min of wall time on 60 CPU cores. The perfect supercell's energy is −2193.7874 eV, or −20.3128 eV per atom, against −731.2422/36 = −20.3123 from the small cell on that mesh. Defects are compared with the perfect supercell, and the second sampling shows how much of that difference cancels. The ions' moments start parallel. A Hubbard term is added, with U − J = 2.2 eV on the d shell of Fe (fitted so that the shell has HSE06's moment) and 2.3 eV on the d shell of Ni (fitted so that the shell has HSE06's moment), in the crystal and in every phase that holds those elements.

A defect's formation energy is

E_f = E_defect − E_perfect + E_corr − Σ n_i μ_i + q (E_v + E_F),

where n_i atoms of element i are added from a reservoir at the chemical potential μ_i, q is the defect's charge, E_v is the top of the valence band, E_F is the Fermi level above it, and E_corr removes what the charge owes to the cell's finite size. The sections that follow find each term.

### The band edges and the screening

These are the small cell's levels, in eV, at the k-points that hold the valence band's top and the conduction band's bottom.

```
 spin component 1
 k-point     1 :       0.0000    0.0000    0.0000
  band No.  band energies     occupation
    153       2.4266      1.00000
    154       2.4290      1.00000
    155       2.4798      1.00000
    156       2.4855      1.00000
    157       5.6521      0.00000
    158       5.7013      0.00000
    159       5.7083      0.00000

 spin component 2
 k-point     3 :       0.5000    0.0000    0.0000
  band No.  band energies     occupation
    130       2.2370      1.00000
    131       2.2405      1.00000
    132       2.2467      1.00000
    133       4.1037      0.00000
    134       4.1147      0.00000
    135       4.1565      0.00000
    136       4.1702      0.00000
```

In the small cell the valence band's top is at 2.486 eV and the conduction band's bottom at 4.104 eV, from the cell's mean electrostatic potential. That is a gap of 1.62 eV with the Hubbard term, against 0.64 eV with the fuller PAW datasets and cutoff of the crystal's own relaxation and no such term.

The edges aren't shifted to a hybrid functional's here, so E_v = 2.486 eV and the gap of 1.62 eV are those of r²SCAN+rVV10+U. The calculation of the optical properties, which has its error bar, gave this polymorph an HSE06 gap of 2.23 eV, 0.61 eV wider than the one used here. So a level's distance from an edge may be off by about that much, and the free carriers are probably overcounted.

A charged defect is screened by both the electrons and the relaxed ions, so its correction needs the static permittivity.

The tensor is the one that DFT gave for this polymorph's dielectric response, and its principal values are 4.4, 8.1 and 8.3.

| Static permittivity | x | y | z |
|---|---|---|---|
| x | 8.25 | 0.11 | 0.00 |
| y | 0.11 | 8.23 | 0.00 |
| z | 0.00 | 0.00 | 4.39 |

### The chemical potentials

The potentials must add up to the crystal's energy, and mustn't be so high that another phase would grow instead. From the competing phases that the structure search had relaxed in its learned potential, those that bound this region were picked, with the pure elements, and calculated with the supercells' settings. Each takes the form that that potential puts lowest at 0 K, or a nearly equal one, so molecular elements are solids or lone molecules with no thermal energy. A U suits ions and not metals, so the pure metals that have one, and their alloys, may be far too high, the more so if they ran without moments. That shifts their Δμ and every value against the pure elements, but cancels under any condition that those phases don't bound. A phase whose cell had already been relaxed in DFT, for the crystal's stability, keeps that cell, and only its atoms move.

VASP's last line for each phase is this, with the cell that it's for.

```
Fe1Ni3          1 F= -.44137806E+02 E0= -.44132700E+02  d E =-.102117E-01  mag=     5.5569
Ni1I2           1 F= -.60562067E+02 E0= -.60562067E+02  d E =-.558016E-18  mag=     2.0000
Fe1I2           1 F= -.63113609E+02 E0= -.63113609E+02  d E =-.130779E-24  mag=     4.0000
Zn16I32         1 F= -.94801479E+03 E0= -.94801479E+03  d E =-.281187E-15
Fe1             1 F= -.12582199E+02 E0= -.12580310E+02  d E =-.377688E-02  mag=     2.8250
Ni8Fe1          1 F= -.95594972E+02 E0= -.95583115E+02  d E =-.237144E-01  mag=     9.2383
Ni1             1 F= -.10286354E+02 E0= -.10283862E+02  d E =-.498380E-02  mag=     0.7808
Zn2             1 F= -.17116649E+02 E0= -.17116188E+02  d E =-.922897E-03
I4              1 F= -.97364301E+02 E0= -.97364301E+02  d E =-.122608E-12
```

A phase's energy is its E0 over its atoms, and its formation energy is that less the pure elements' in the same proportions. For the crystal that is −20.3123 − (0.1111 × (−8.5581) + 0.1111 × (−12.5803) + 0.1111 × (−10.2839) + 0.6667 × (−24.3411)) = −0.594 eV per atom.

| Phase | Space group | Energy (eV/atom) | Formation energy (eV/atom) | In the learned potential | Source | Wall time |
|---|---|---|---|---|---|---|
| FeNi₃ | Pm-3m | −11.0332 | −0.175 | −0.099 | DFT | 6 min on 16 CPU cores, with the cell's relaxation |
| NiI₂ | R-3m | −20.1874 | −0.532 | −0.345 | DFT | 2 min on 16 CPU cores, with the cell held |
| FeI₂ | P-3m1 | −21.0379 | −0.617 | −0.416 | DFT | 11 min on 16 CPU cores, with the cell held |
| ZnI₂ | P4_2/nmc | −19.7503 | −0.670 | −0.744 | DFT | 10 min on 60 CPU cores, with the cell held |
| Fe | Im-3m | −12.5803 | 0.000 | 0.000 | DFT | 3 min on 16 CPU cores, with the cell's relaxation |
| FeNi₈ | I4/mmm | −10.6203 | −0.081 | −0.046 | DFT | 44 min on 16 CPU cores, with the cell's relaxation |
| Ni | Fm-3m | −10.2839 | 0.000 | 0.000 | DFT | 35 s on 16 CPU cores, with the cell held |
| Zn | P6_3/mmc | −8.5581 | 0.000 | 0.000 | DFT | 2 min on 16 CPU cores, with the cell's relaxation |
| I | Cmce | −24.3411 | 0.000 | 0.000 | DFT | 1 min on 16 CPU cores, with the cell held |
| ZnFeNiI₆ | P1 | −20.3123 | −0.594 |  | DFT |  |

With these settings the crystal lies 13 meV per atom above a mixture of NiI₂, FeI₂ and ZnI₂, so no chemical potentials make it stable. A choice has to be made, and the one made here is to raise every other phase by those 13 meV per atom. The crystal then just touches that mixture, and the potentials can move only as far as the mixture's own can. This describes a metastable crystal that is kept from splitting, and a potential can exceed its pure element's by that much.

Writing Δμ for a potential less the pure element's, the crystal requires 0.1111 Δμ(Zn) + 0.1111 Δμ(Fe) + 0.1111 Δμ(Ni) + 0.6667 Δμ(I) = −0.594 eV. The region's corners are these, in eV.

| Δμ(Zn) | Δμ(Fe) | Δμ(Ni) | Δμ(I) | Phases that it touches |
|---|---|---|---|---|
| −2.00 | −1.84 | −1.58 | 0.01 | NiI₂, FeI₂, ZnI₂, I |
| −0.51 | −0.35 | −0.10 | −0.73 | FeNi₃, NiI₂, FeI₂, ZnI₂ |

Two conditions are followed in full, each the mean of the corners at one extreme. I-rich, where the crystal touches NiI₂, FeI₂, ZnI₂ and I, has Δμ = −2.00 eV for Zn, −1.84 eV for Fe, −1.58 eV for Ni and 0.01 eV for I. I-poor, where the crystal touches FeNi₃, NiI₂, FeI₂ and ZnI₂, has Δμ = −0.51 eV for Zn, −0.35 eV for Fe, −0.10 eV for Ni and −0.73 eV for I.

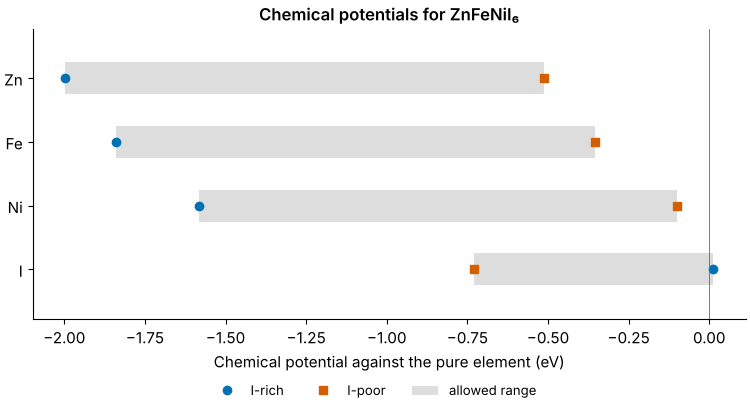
The range over which each element's chemical potential can vary, and its values under the two conditions that are used. The ranges aren't independent, since the potentials must add up to the crystal's own energy.

### Choosing each defect's site

The small cell has 36 distinct sites, and the widest corners of the atoms' Voronoi cells give 8 distinct voids. Its vectors are (8.002, −0.032, 0.003), (3.886, 6.997, 0.001) and (0.974, 0.576, 21.487) Å.

| Site | Fractional coordinates | In the small cell | Nearest atom (Å) |
|---|---|---|---|
| Zn1 | 0.739 0.735 0.443 | 1 |  |
| Zn2 | 0.480 0.477 0.545 | 1 |  |
| Zn3 | 0.239 0.235 0.443 | 1 |  |
| Zn4 | 0.980 0.978 0.544 | 1 |  |
| Fe1 | 0.439 0.937 0.149 | 1 |  |
| Fe2 | 0.133 0.632 0.839 | 1 |  |
| Fe3 | 0.938 0.938 0.149 | 1 |  |
| Fe4 | 0.633 0.633 0.839 | 1 |  |
| Ni1 | 0.633 0.132 0.839 | 1 |  |
| Ni2 | 0.439 0.437 0.149 | 1 |  |
| Ni3 | 0.133 0.132 0.839 | 1 |  |
| Ni4 | 0.939 0.437 0.149 | 1 |  |
| I1 | 0.263 0.270 0.220 | 1 |  |
| I2 | 0.608 0.116 0.075 | 1 |  |
| I3 | 0.428 0.925 0.379 | 1 |  |
| I4 | 0.298 0.288 0.910 | 1 |  |
| I5 | 0.467 0.977 0.767 | 1 |  |
| I6 | 0.477 0.466 0.766 | 1 |  |
| I7 | 0.107 0.116 0.076 | 1 |  |
| I8 | 0.658 0.155 0.608 | 1 |  |
| I9 | 0.667 0.665 0.557 | 1 |  |
| I10 | 0.428 0.425 0.431 | 1 |  |
| I11 | 0.290 0.798 0.913 | 1 |  |
| I12 | 0.269 0.758 0.224 | 1 |  |
| I13 | 0.771 0.758 0.222 | 1 |  |
| I14 | 0.116 0.604 0.078 | 1 |  |
| I15 | 0.927 0.423 0.380 | 1 |  |
| I16 | 0.789 0.799 0.913 | 1 |  |
| I17 | 0.975 0.465 0.765 | 1 |  |
| I18 | 0.969 0.977 0.768 | 1 |  |
| I19 | 0.616 0.604 0.078 | 1 |  |
| I20 | 0.158 0.657 0.608 | 1 |  |
| I21 | 0.167 0.165 0.557 | 1 |  |
| I22 | 0.929 0.924 0.430 | 1 |  |
| I23 | 0.799 0.287 0.910 | 1 |  |
| I24 | 0.761 0.270 0.221 | 1 |  |
| void 1 | 0.360 0.857 0.653 | 1 | 2.98 |
| void 2 | 0.774 0.780 0.672 | 1 | 2.97 |
| void 3 | 0.055 0.058 0.316 | 1 | 2.97 |
| void 4 | 0.636 0.133 0.335 | 1 | 2.97 |
| void 5 | 0.858 0.355 0.652 | 1 | 2.96 |
| void 6 | 0.134 0.630 0.336 | 1 | 2.95 |
| void 7 | 0.282 0.276 0.670 | 1 | 2.95 |
| void 8 | 0.562 0.555 0.318 | 1 | 2.95 |

Every vacancy, interstitial and antisite was first relaxed, shaken and neutral, in the potential PET-MAD, with the far atoms held, and the lowest site of each kind went on to DFT. Cations and anions were put on one another's sites only where their electronegativities are close. Such a potential knows no charge states, so a charged defect may prefer another site. The table gives the energy that it returned for each, in eV, with a star where the relaxation hadn't ended. The perfect supercell's was −336.649.

| Defect | Sites | Chosen |
|---|---|---|
| Zn vacancy | Zn1 −332.801; Zn2 −332.803; Zn3 −332.796; Zn4 −332.792 | Zn2 |
| Zn interstitial | void 1 −337.370; void 2 −337.292; void 3 −337.303; void 4 −337.392; void 5 −336.967*; void 6 −336.987*; void 7 −336.819; void 8 −336.832 | void 4 |
| Zn-on-Fe antisite | Fe1 −331.418; Fe2 −331.403; Fe3 −331.418; Fe4 −331.405 | Fe3 |
| Zn-on-Ni antisite | Ni1 −333.356; Ni2 −333.355; Ni3 −333.355; Ni4 −333.356 | Ni1 |
| Fe vacancy | Fe1 −328.673; Fe2 −328.685; Fe3 −328.682; Fe4 −328.695 | Fe4 |
| Fe interstitial | void 1 −341.871; void 2 −341.873; void 3 −341.893; void 4 −341.892; void 5 −340.814; void 6 −340.827; void 7 −341.041; void 8 −341.067 | void 3 |
| Fe-on-Zn antisite | Zn1 −340.067; Zn2 −340.041; Zn3 −340.054; Zn4 −340.043 | Zn1 |
| Fe-on-Ni antisite | Ni1 −338.562; Ni2 −338.569; Ni3 −338.562; Ni4 −338.571 | Ni4 |
| Ni vacancy | Ni1 −330.658; Ni2 −330.625; Ni3 −330.652; Ni4 −330.635 | Ni1 |
| Ni interstitial | void 1 −341.393; void 2 −341.185; void 3 −341.198; void 4 −341.418; void 5 −340.379*; void 6 −340.401*; void 7 −341.915*; void 8 −341.920* | void 8 |
| Ni-on-Zn antisite | Zn1 −339.300; Zn2 −339.293; Zn3 −339.292; Zn4 −339.287 | Zn1 |
| Ni-on-Fe antisite | Fe1 −334.587; Fe2 −334.591; Fe3 −334.587; Fe4 −334.591 | Fe2 |
| I vacancy | I1 −333.642; I2 −333.249; I3 −332.820; I4 −333.611; I5 −333.668; I6 −333.276; I7 −333.242; I8 −332.834; I9 −332.863; I10 −332.853; I11 −333.241; I12 −333.286; I13 −333.269; I14 −333.625; I15 −332.829; I16 −333.239; I17 −333.291; I18 −333.629; I19 −333.612; I20 −332.818; I21 −332.865; I22 −332.842; I23 −333.618; I24 −333.678 | I24 |
| I interstitial | void 1 −337.297; void 2 −336.944; void 3 −336.910; void 4 −337.263; void 5 −336.958; void 6 −336.933; void 7 −337.217; void 8 −337.182 | void 1 |

Together these 92 relaxations took 3 min of wall time on 60 CPU cores.

As a check on that choice, the same relaxations were made in PET-OMat. The two potentials move the perfect crystal's atoms from DFT's places by 0.16 and 0.02 Å (root mean square). Where the second prefers another site, that one went to DFT too, and the lower energy counts.

| Defect | Sites |
|---|---|
| Zn vacancy | Zn1 −312.090; Zn2 −312.091; Zn3 −312.080; Zn4 −312.085 |
| Zn interstitial | void 1 −316.087; void 2 −315.998; void 3 −316.001; void 4 −316.090; void 5 −315.975; void 6 −315.972; void 7 −315.885; void 8 −315.885 |
| Zn-on-Fe antisite | Fe1 −309.592; Fe2 −309.593; Fe3 −309.593; Fe4 −309.594 |
| Zn-on-Ni antisite | Ni1 −312.266; Ni2 −312.257; Ni3 −312.260; Ni4 −312.263 |
| Fe vacancy | Fe1 −307.267; Fe2 −307.279; Fe3 −307.266; Fe4 −307.274 |
| Fe interstitial | void 1 −321.615; void 2 −321.786; void 3 −321.786; void 4 −321.643; void 5 −321.614; void 6 −321.630; void 7 −321.755; void 8 −321.752 |
| Fe-on-Zn antisite | Zn1 −321.326; Zn2 −321.319; Zn3 −321.326; Zn4 −321.319 |
| Fe-on-Ni antisite | Ni1 −318.260; Ni2 −318.257; Ni3 −318.257; Ni4 −318.260 |
| Ni vacancy | Ni1 −310.231; Ni2 −310.204; Ni3 −310.220; Ni4 −310.211 |
| Ni interstitial | void 1 −319.184; void 2 −319.351; void 3 −319.346; void 4 −319.206; void 5 −319.173; void 6 −319.188; void 7 −319.274; void 8 −319.274 |
| Ni-on-Zn antisite | Zn1 −318.314; Zn2 −318.309; Zn3 −318.314; Zn4 −318.313 |
| Ni-on-Fe antisite | Fe1 −312.978; Fe2 −312.979; Fe3 −312.984; Fe4 −312.985 |
| I vacancy | I1 −313.159; I2 −313.251; I3 −312.550; I4 −313.120; I5 −313.133; I6 −313.253; I7 −313.210; I8 −312.545; I9 −312.499; I10 −312.496; I11 −313.245; I12 −313.237; I13 −313.255; I14 −313.145; I15 −312.557; I16 −313.204; I17 −313.238; I18 −313.139; I19 −313.121; I20 −312.546; I21 −312.497; I22 −312.496; I23 −313.146; I24 −313.151 |
| I interstitial | void 1 −315.614; void 2 −315.252; void 3 −315.243; void 4 −315.606; void 5 −315.357; void 6 −315.345; void 7 −315.540; void 8 −315.539 |

Together these 92 relaxations took 1 min of wall time on 60 CPU cores.

### How a charged supercell is read

A charged supercell has a neutralising background, and its charge meets its own images. The correction is that of Kumagai and Oba: the energy of a point charge's lattice in the permittivity above is taken away, and so is q times the constant by which the potential at the far atoms differs from that point charge's. The scatter about that constant, to which strain, shifted layers and any carrier held far from the defect also add, goes into the error bar. One thing is added to their method. A host atom whose potential misses the far atoms' median by over 1.5 V, and five times their median miss, has usually changed its charge or its bonds. So it and its nearest neighbours aren't counted among the far atoms.

Each defect's orbitals are measured from the perfect supercell's highest filled level, 2.502 eV, after aligning the two cells' mean potentials. Those well inside its gap, which ends at 1.68 eV on this scale, are listed, with the last filled and first empty ones. That highest level isn't E_v, since the supercell's one k-point misses the true band edges. In the same functional those lie at −0.02 and 1.60 eV on this scale. Atoms are numbered as in each supercell.

An orbital spans 1/Σw² atoms, where w are its shares in the atoms' spheres. The perfect supercell's highest filled and lowest empty orbitals span 59.1 and 9. A carrier counts as gone to a band if its orbital spans over 40% as many atoms as that band's, and lies no more than 0.35 eV into the gap from it. If the orbital closely resembles the band's own, twice that depth is allowed. An orbital that spans at most 12 atoms, and is centred within 3.2 Å of the defect, always counts as the defect's own. So does one that is mostly on a single ion, or whose band's edge is itself a level of single ions.

### The defects, one by one

Each energy's error bar adds these in quadrature, in this order: its change with the second sampling of k, the charge times the scatter of the far atoms' potentials, and the energy that the optimiser still expected to gain, or that of the last three steps where a large force was left. The sum goes up to the next 0.01 eV, unless it's within 0.003 eV of the one below, and is never under 0.01 eV. In VASP's lines F is the free energy and E0 the energy without smearing, which is the one used, and the count of steps starts again whenever the program did. Each defect's first charges were guessed from its ions' nominal charges or valence electrons, and go up to three steps towards neutral or just past it. The cheaper defects at least got a further charge where the last was stable and wouldn't repel another carrier, or lost a carrier to a band, and some a second start where two charges had relaxed to different structures. A transition level's error bar is found in the same way, from the difference of its two states' changes with k and from their other parts, over the change of charge.

The nominal charges, +2 for Zn, +2 for Fe, +2 for Ni and −1 for I, balance the formula and choose the charges and dopants that are tried. They needn't be the ions' real ones.

#### The Zn vacancy, on site Zn2

##### Charge +1

VASP printed this energy after each step of the relaxation, in eV, and then these last iterations.

```
   1 F= -.21833268E+04 E0= -.21833227E+04  d E =-.829724E-02  mag=    69.0000
   1 F= -.21839763E+04 E0= -.21839717E+04  d E =-.218398E+04  mag=    69.0000
   2 F= -.21841176E+04 E0= -.21841129E+04  d E =-.218412E+04  mag=    69.0000
   3 F= -.21841267E+04 E0= -.21841222E+04  d E =-.218413E+04  mag=    69.0000
   4 F= -.21841566E+04 E0= -.21841521E+04  d E =-.218416E+04  mag=    69.0000
   5 F= -.21841733E+04 E0= -.21841692E+04  d E =-.218417E+04  mag=    69.0000
   6 F= -.21841542E+04 E0= -.21841504E+04  d E =-.218415E+04  mag=    69.0000
   7 F= -.21841408E+04 E0= -.21841368E+04  d E =-.218414E+04  mag=    69.0000
   8 F= -.21841417E+04 E0= -.21841378E+04  d E =-.218414E+04  mag=    69.0000
   9 F= -.21841944E+04 E0= -.21841902E+04  d E =-.218419E+04  mag=    69.0000
  10 F= -.21841892E+04 E0= -.21841850E+04  d E =-.218419E+04  mag=    69.0000
  11 F= -.21841422E+04 E0= -.21841379E+04  d E =-.218414E+04  mag=    69.0000
  12 F= -.21836751E+04 E0= -.21836706E+04  d E =-.218368E+04  mag=    69.0000
  13 F= -.21841031E+04 E0= -.21840988E+04  d E =-.218410E+04  mag=    69.0000
  14 F= -.21841639E+04 E0= -.21841597E+04  d E =-.218416E+04  mag=    69.0000
  15 F= -.21841593E+04 E0= -.21841553E+04  d E =-.218416E+04  mag=    69.0000
  16 F= -.21840828E+04 E0= -.21840792E+04  d E =-.218408E+04  mag=    69.0000
   1 F= -.21841789E+04 E0= -.21841748E+04  d E =-.819663E-02  mag=    69.0000
   1 F= -.21842066E+04 E0= -.21842026E+04  d E =-.795196E-02  mag=    69.0000

       N       E                     dE             d eps       ncg     rms          rms(c)
DAV:   1    -0.218420662286E+04   -0.21842E+04   -0.50792E-03  1140   0.915E-02    0.181E-01
DAV:   2    -0.218420657124E+04    0.51624E-04   -0.39085E-04  1050   0.434E-02    0.162E-01
DAV:   3    -0.218420656558E+04    0.56591E-05   -0.92836E-05  1050   0.175E-02
   1 F= -.21842066E+04 E0= -.21842026E+04  d E =-.795196E-02  mag=    69.0000

  free  energy   TOTEN  =     -2184.20656558 eV
  energy  without entropy=    -2184.19861362  energy(sigma->0) =    -2184.20258960
```

It has 3 holes more than the nominal charges would give. It started from the perfect crystal's positions, with the bonds round one or two ions bent to hold the extra charge, slightly shaken. In 19 steps F fell by 0.88 eV, E0 ended at −2184.2026 eV, and the largest force ended at 0.132 eV/Å. The cell's moment is 69.00 μB, against 72.00 without the defect. The relaxation and the second sampling of k took 296 min of wall time on 60 CPU cores.

Its atoms are Fe 1 to 12, Ni 13 to 24, Zn 25 to 35 and I 36 to 107. These are the relaxed atoms nearest to the defect, and any others that moved far, with the moments that VASP found in their spheres.

| Atom | From the defect (Å) | Offset x, y, z (Å) | Moved (Å) | Moment (μB) |
|---|---|---|---|---|
| I91 | 2.19 | 0.39 −1.81 1.17 | 0.50 | −0.30 |
| I92 | 2.39 | 2.03 1.16 0.47 | 0.28 | −0.32 |
| I103 | 2.59 | −1.81 1.22 1.40 | 0.09 | −0.13 |
| I93 | 2.60 | −0.84 −0.34 −2.43 | 0.14 | −0.30 |
| Zn33 | 3.85 | 2.90 1.65 −1.92 | 0.22 | 0.00 |
| Zn32 | 3.93 | −2.03 3.37 0.08 | 0.17 | 0.00 |
| Zn28 | 3.99 | 2.05 −3.42 0.01 | 0.10 | 0.00 |
| Zn34 | 4.05 | −2.98 −1.73 −2.13 | 0.02 | 0.00 |
| I104 | 4.33 | −3.71 −2.21 0.34 | 0.03 | −0.01 |
| I81 | 4.63 | −2.70 2.86 −2.44 | 0.23 | −0.12 |
| I57 | 4.66 | 1.18 −3.78 −2.45 | 0.23 | −0.06 |
| I98 | 4.67 | 3.17 −0.50 −3.40 | 0.05 | 0.00 |
| I86 | 4.67 | 1.16 2.98 −3.40 | 0.08 | 0.00 |
| I89 | 4.76 | 0.17 0.04 4.76 | 0.03 | 0.11 |

VASP's levels round the last filled one were these, in eV.

```
 spin component 1
 k-point     1 :       0.1880    0.3950    0.5000
  band No.  band energies     occupation
    455       2.2300      1.00000
    456       2.2536      1.00000
    457       2.2647      1.00000
    458       2.3267      1.00000
    459       2.3744      0.99981
    460       2.4128      0.79912
    461       2.4365      0.20107
    462       2.5913      0.00000
    463       2.8208      0.00000
    464       5.8572      0.00000
    465       5.9475      0.00000
    466       5.9800      0.00000
 spin component 2
 k-point     1 :       0.1880    0.3950    0.5000
  band No.  band energies     occupation
    386       2.1286      1.00000
    387       2.1373      1.00000
    388       2.1546      1.00000
    389       2.1972      1.00000
    390       2.2338      1.00000
    391       2.2989      1.00000
    392       4.0569      0.00000
    393       4.0711      0.00000
    394       4.0819      0.00000
    395       4.1153      0.00000
    396       4.1263      0.00000
    397       4.1396      0.00000
```

The mean potential at the atoms differs from the perfect cell's so that +0.070 eV is added to each, and the perfect cell's highest filled level, 2.502 eV, is taken away. The shares are from VASP's projections on the atoms.

| Spin | Band | Level (eV) | Filling | Atoms spanned | Largest shares |
|---|---|---|---|---|---|
| up | 460 | −0.02 | 0.80 | 7.3 | I103 32%, I92 15%, I93 7% |
| up | 461 | 0.00 | 0.20 | 61.6 | I75 3% |
| up | 462 | 0.16 | 0.00 | 5.3 | I93 38%, I81 15%, I103 11% |
| up | 463 | 0.39 | 0.00 | 3.6 | I92 37%, I91 37%, I80 3% |
| down | 391 | −0.13 | 1.00 | 19.5 | I103 14%, I104 10%, I44 7% |
| down | 392 | 1.63 | 0.00 | 6.2 | Ni14 29%, Ni22 22%, Ni18 14% |

Some of these orbitals are only partly filled, so a further distortion or another spin state could lower the energy.

VASP's potentials at the atoms were these, in eV.

```
       1 -52.0582       2 -52.0578       3 -52.0595       4 -52.0385       5 -52.0848
       6 -52.1000       7 -52.0955       8 -52.0858       9 -52.0766      10 -52.0118
      11 -52.0966      12 -51.9904      13 -94.5645      14 -94.6856      15 -94.6334
      16 -94.6037      17 -94.6650      18 -94.6254      19 -94.5838      20 -94.5767
      21 -94.6458      22 -94.6667      23 -94.6921      24 -94.6357      25 -41.6177
      26 -41.5739      27 -41.5810      28 -41.5963      29 -41.6498      30 -41.5938
      31 -41.5710      32 -41.4841      33 -41.5874      34 -41.5149      35 -41.5337
      36 -97.6185      37 -97.6579      38 -97.4395      39 -97.5756      40 -97.6021
      41 -97.5595      42 -97.6822      43 -97.3942      44 -97.5012      45 -97.5178
      46 -97.6602      47 -97.7067      48 -97.6220      49 -97.6152      50 -97.4680
      51 -97.6807      52 -97.5468      53 -97.6145      54 -97.5981      55 -97.4159
      56 -97.4760      57 -97.6444      58 -97.5586      59 -97.6013      60 -97.5966
      61 -97.6642      62 -97.4641      63 -97.6098      64 -97.5727      65 -97.6350
      66 -97.5745      67 -97.4662      68 -97.5055      69 -97.4771      70 -97.6089
      71 -97.5694      72 -97.6050      73 -97.5887      74 -97.4239      75 -97.5193
      76 -97.6989      77 -97.5683      78 -97.5851      79 -97.4567      80 -97.4790
      81 -97.8588      82 -97.6187      83 -97.5813      84 -97.5895      85 -97.6227
      86 -97.4035      87 -97.6118      88 -97.5576      89 -97.6125      90 -97.5421
      91 -97.5322      92 -97.6607      93 -97.5267      94 -97.5738      95 -97.6957
      96 -97.5846      97 -97.5933      98 -97.4375      99 -97.6375     100 -97.6014
     101 -97.6199     102 -97.6124     103 -96.8830     104 -97.3980     105 -97.4446
     106 -97.5918     107 -97.6008
```

The point-charge model gives +0.142 eV for the images. Beyond 6.89 Å the 68 far atoms' potentials differ from the model's by +0.239 V, with a scatter of 0.136 V. So E_corr = 0.142 − (+1)(0.239) = −0.097 eV.

E_defect − E_perfect = −2184.2026 − (−2193.7874) = 9.585 eV.

With the second sampling of k the same atoms gave this.

```
   1 F= -.21841203E+04 E0= -.21841159E+04  d E =-.870093E-02  mag=    69.0000
```

There the difference is −2184.1159 − (−2193.8189) = 9.703 eV. The error bar is √(0.118² + 0.136² + 0.029²), which is rounded to 0.18 eV.

Against the pure elements, with E_F = 0, E_f = 9.585 + (−0.097) + (−8.558) + (+1)(2.486) = 3.42 ± 0.18 eV. It becomes 3.42 + (−2.00) = 1.42 eV when I-rich and 3.42 + (−0.51) = 2.90 eV when I-poor.

##### Charge 0

VASP printed this energy after each step of the relaxation, in eV, and then these last iterations.

```
   1 F= -.21811446E+04 E0= -.21811411E+04  d E =-.703720E-02  mag=    70.0077
   1 F= -.21816685E+04 E0= -.21816672E+04  d E =-.218167E+04  mag=    71.9102
   2 F= -.21817796E+04 E0= -.21817790E+04  d E =-.218178E+04  mag=    71.9722
   3 F= -.21818270E+04 E0= -.21818268E+04  d E =-.218183E+04  mag=    71.9939
   4 F= -.21818376E+04 E0= -.21818376E+04  d E =-.218184E+04  mag=    71.9987
   5 F= -.21818340E+04 E0= -.21818340E+04  d E =-.218183E+04  mag=    71.9997
   6 F= -.21818579E+04 E0= -.21818579E+04  d E =-.218186E+04  mag=    71.9980
   7 F= -.21818641E+04 E0= -.21818641E+04  d E =-.218186E+04  mag=    71.9992
   8 F= -.21818736E+04 E0= -.21818736E+04  d E =-.218187E+04  mag=    71.9992
   9 F= -.21818799E+04 E0= -.21818798E+04  d E =-.218188E+04  mag=    71.9971
  10 F= -.21818814E+04 E0= -.21818813E+04  d E =-.218188E+04  mag=    71.9987
  11 F= -.21818868E+04 E0= -.21818868E+04  d E =-.218189E+04  mag=    71.9988
   1 F= -.21818898E+04 E0= -.21818897E+04  d E =-.174332E-03  mag=    71.9966
   1 F= -.21818746E+04 E0= -.21818745E+04  d E =-.150722E-03  mag=    71.9571
   1 F= -.21818179E+04 E0= -.21818179E+04  d E =-.771931E-04  mag=    70.0000
   1 F= -.21818215E+04 E0= -.21818215E+04  d E =-.294803E-06  mag=    70.0000
   1 F= -.21818120E+04 E0= -.21818120E+04  d E =-.300811E-04  mag=    70.0000
   1 F= -.21818231E+04 E0= -.21818231E+04  d E =-.218182E+04  mag=    70.0000
   2 F= -.21818226E+04 E0= -.21818225E+04  d E =-.218182E+04  mag=    70.0000
   3 F= -.21818219E+04 E0= -.21818218E+04  d E =-.218182E+04  mag=    70.0000
   4 F= -.21818077E+04 E0= -.21818077E+04  d E =-.218181E+04  mag=    70.0000
   5 F= -.21817704E+04 E0= -.21817704E+04  d E =-.218177E+04  mag=    70.0000
   6 F= -.21818107E+04 E0= -.21818107E+04  d E =-.218181E+04  mag=    70.0000
   7 F= -.21818088E+04 E0= -.21818088E+04  d E =-.218181E+04  mag=    70.0000
   8 F= -.21818233E+04 E0= -.21818233E+04  d E =-.218182E+04  mag=    70.0000
   9 F= -.21818058E+04 E0= -.21818058E+04  d E =-.218181E+04  mag=    70.0000
  10 F= -.21818252E+04 E0= -.21818252E+04  d E =-.218183E+04  mag=    70.0000
  11 F= -.21817719E+04 E0= -.21817719E+04  d E =-.218177E+04  mag=    70.0000
  12 F= -.21818317E+04 E0= -.21818317E+04  d E =-.218183E+04  mag=    70.0000
  13 F= -.21818319E+04 E0= -.21818319E+04  d E =-.218183E+04  mag=    70.0000
  14 F= -.21818305E+04 E0= -.21818305E+04  d E =-.218183E+04  mag=    70.0000
  15 F= -.21818298E+04 E0= -.21818298E+04  d E =-.218183E+04  mag=    70.0000
  16 F= -.21818303E+04 E0= -.21818303E+04  d E =-.218183E+04  mag=    70.0000
  17 F= -.21818250E+04 E0= -.21818250E+04  d E =-.218183E+04  mag=    70.0000
  18 F= -.21818281E+04 E0= -.21818281E+04  d E =-.218183E+04  mag=    70.0000
  19 F= -.21817618E+04 E0= -.21817618E+04  d E =-.218176E+04  mag=    70.0000
   1 F= -.21818295E+04 E0= -.21818295E+04  d E =-.467192E-04  mag=    70.0000

       N       E                     dE             d eps       ncg     rms          rms(c)
DAV:   1    -0.218182954472E+04   -0.21818E+04   -0.70831E-04  1140   0.428E-02    0.596E-02
DAV:   2    -0.218182953432E+04    0.10406E-04   -0.11341E-04  1050   0.240E-02    0.522E-02
DAV:   3    -0.218182953988E+04   -0.55635E-05   -0.30540E-05  1050   0.111E-02
   1 F= -.21818295E+04 E0= -.21818295E+04  d E =-.467192E-04  mag=    70.0000

  free  energy   TOTEN  =     -2181.82953988 eV
  energy  without entropy=    -2181.82949316  energy(sigma->0) =    -2181.82951652
```

It has 2 holes more than the nominal charges would give. It started from PET-MAD's structure, with the bonds round one or two ions bent to hold the extra charge, slightly shaken. In 37 steps F fell by 0.68 eV, E0 ended at −2181.8295 eV, and the largest force ended at 0.046 eV/Å. The cell's moment is 70.00 μB, against 72.00 without the defect. The last 21 of those steps, a run of their own, and the second sampling of k took 151 min of wall time on 60 CPU cores.

Its atoms are Fe 1 to 12, Ni 13 to 24, Zn 25 to 35 and I 36 to 107. These are the relaxed atoms nearest to the defect, and any others that moved far, with the moments that VASP found in their spheres.

| Atom | From the defect (Å) | Offset x, y, z (Å) | Moved (Å) | Moment (μB) |
|---|---|---|---|---|
| I91 | 2.18 | 0.46 −1.75 1.21 | 0.57 | −0.30 |
| I92 | 2.47 | 2.11 1.17 0.54 | 0.27 | −0.30 |
| I93 | 2.50 | −0.86 −0.34 −2.33 | 0.20 | −0.26 |
| I103 | 2.62 | −1.85 1.22 1.40 | 0.08 | −0.12 |
| Zn33 | 3.82 | 2.88 1.64 −1.89 | 0.25 | 0.00 |
| Zn32 | 3.95 | −2.04 3.37 0.08 | 0.16 | 0.00 |
| Zn28 | 3.97 | 2.08 −3.38 0.00 | 0.14 | 0.00 |
| Zn34 | 4.03 | −2.99 −1.73 −2.07 | 0.05 | 0.00 |
| I104 | 4.33 | −3.72 −2.19 0.41 | 0.07 | 0.00 |
| I86 | 4.65 | 1.15 2.99 −3.37 | 0.11 | 0.00 |
| I98 | 4.66 | 3.17 −0.50 −3.39 | 0.07 | 0.00 |
| I57 | 4.69 | 1.22 −3.82 −2.43 | 0.18 | −0.04 |
| I81 | 4.70 | −2.77 2.93 −2.41 | 0.14 | −0.08 |
| I89 | 4.76 | 0.16 0.03 4.76 | 0.02 | 0.12 |

VASP's levels round the last filled one were these, in eV.

```
 spin component 1
 k-point     1 :       0.1880    0.3950    0.5000
  band No.  band energies     occupation
    456       2.2654      1.00000
    457       2.2760      1.00000
    458       2.3126      1.00000
    459       2.3526      1.00000
    460       2.3963      1.00000
    461       2.4561      0.99954
    462       2.5498      0.00046
    463       2.8282      0.00000
    464       5.8500      0.00000
    465       5.9418      0.00000
    466       5.9739      0.00000
    467       6.0361      0.00000
 spin component 2
 k-point     1 :       0.1880    0.3950    0.5000
  band No.  band energies     occupation
    386       2.1617      1.00000
    387       2.1733      1.00000
    388       2.1910      1.00000
    389       2.2087      1.00000
    390       2.2323      1.00000
    391       2.2657      1.00000
    392       4.0895      0.00000
    393       4.1150      0.00000
    394       4.1235      0.00000
    395       4.1620      0.00000
    396       4.1819      0.00000
    397       4.2040      0.00000
```

The mean potential at the atoms differs from the perfect cell's so that +0.049 eV is added to each, and the perfect cell's highest filled level, 2.502 eV, is taken away. The shares are from VASP's projections on the atoms.

| Spin | Band | Level (eV) | Filling | Atoms spanned | Largest shares |
|---|---|---|---|---|---|
| up | 461 | 0.00 | 1.00 | 52.2 | I90 4%, I42 3%, I96 3% |
| up | 462 | 0.10 | 0.00 | 5.7 | I93 35%, I103 17%, I81 12% |
| up | 463 | 0.38 | 0.00 | 3.3 | I92 40%, I91 38%, I67 3% |
| down | 391 | −0.19 | 1.00 | 24.1 | I103 14%, I104 6%, I44 4% |
| down | 392 | 1.64 | 0.00 | 4.7 | Ni18 37%, Ni14 19%, Ni22 18% |

E_defect − E_perfect = −2181.8295 − (−2193.7874) = 11.958 eV.

With the second sampling of k the same atoms gave this.

```
   1 F= -.21818362E+04 E0= -.21818362E+04  d E =-.220359E-07  mag=    70.0000
```

There the difference is −2181.8362 − (−2193.8189) = 11.983 eV. The error bar is √(0.025² + 0.008²), which is rounded to 0.03 eV.

Against the pure elements, with E_F = 0, E_f = 11.958 + (−8.558) = 3.40 ± 0.03 eV. It becomes 3.40 + (−2.00) = 1.40 eV when I-rich and 3.40 + (−0.51) = 2.89 eV when I-poor.

##### Charge −1

VASP printed this energy after each step of the relaxation, in eV, and then these last iterations.

```
   1 F= -.21786759E+04 E0= -.21786759E+04  d E =-.692078E-06  mag=    70.9900
   1 F= -.21791130E+04 E0= -.21791130E+04  d E =-.217911E+04  mag=    72.9991
   2 F= -.21791636E+04 E0= -.21791636E+04  d E =-.217916E+04  mag=    73.0023
   3 F= -.21791175E+04 E0= -.21791175E+04  d E =-.217912E+04  mag=    72.9994
   4 F= -.21791639E+04 E0= -.21791639E+04  d E =-.217916E+04  mag=    72.9987
   5 F= -.21791622E+04 E0= -.21791622E+04  d E =-.217916E+04  mag=    72.9989
   6 F= -.21791951E+04 E0= -.21791951E+04  d E =-.217920E+04  mag=    73.0002
   7 F= -.21792078E+04 E0= -.21792078E+04  d E =-.217921E+04  mag=    73.0000
   8 F= -.21792100E+04 E0= -.21792100E+04  d E =-.217921E+04  mag=    73.0006
   1 F= -.21792138E+04 E0= -.21792138E+04  d E =-.125678E-07  mag=    73.0000
   1 F= -.21791827E+04 E0= -.21791827E+04  d E =-.673520E-08  mag=    71.0029
   1 F= -.21791972E+04 E0= -.21791972E+04  d E =-.217920E+04  mag=    71.0000
   2 F= -.21792041E+04 E0= -.21792041E+04  d E =-.217920E+04  mag=    71.0000
   1 F= -.21792094E+04 E0= -.21792094E+04  d E =-.378932E-08  mag=    71.0000

       N       E                     dE             d eps       ncg     rms          rms(c)
...
DAV:   2    -0.217931133461E+04    0.41514E-01   -0.42566E-01  2265   0.165E+00    0.197E+00
DAV:   3    -0.217924858685E+04    0.62748E-01   -0.73294E-02  2415   0.533E-01    0.117E+00
DAV:   4    -0.217920756745E+04    0.41019E-01   -0.14892E-01  2130   0.623E-01    0.651E-01
DAV:   5    -0.217920997216E+04   -0.24047E-02   -0.65295E-02  2430   0.376E-01    0.540E-01
DAV:   6    -0.217920946648E+04    0.50568E-03   -0.43166E-03  2205   0.154E-01    0.391E-01
DAV:   7    -0.217920943171E+04    0.34778E-04   -0.14010E-03  1995   0.756E-02
   1 F= -.21792094E+04 E0= -.21792094E+04  d E =-.378932E-08  mag=    71.0000

  free  energy   TOTEN  =     -2179.20943171 eV
  energy  without entropy=    -2179.20943170  energy(sigma->0) =    -2179.20943170
```

It has 1 hole more than the nominal charges would give. It started from the perfect crystal's positions, with the bonds round one or two ions bent to hold the extra charge, slightly shaken. In 14 steps F fell by 0.53 eV, E0 ended at −2179.2094 eV, and the largest force ended at 0.040 eV/Å. The cell's moment is 71.00 μB, against 72.00 without the defect. The last 4 of those steps, a run of their own, and the second sampling of k took 88 min of wall time on 60 CPU cores.

Its atoms are Fe 1 to 12, Ni 13 to 24, Zn 25 to 35 and I 36 to 107. These are the relaxed atoms nearest to the defect, and any others that moved far, with the moments that VASP found in their spheres.

| Atom | From the defect (Å) | Offset x, y, z (Å) | Moved (Å) | Moment (μB) |
|---|---|---|---|---|
| I91 | 2.46 | 0.17 −2.07 1.31 | 0.17 | −0.14 |
| I92 | 2.50 | 2.14 1.24 0.40 | 0.13 | −0.13 |
| I93 | 2.55 | −0.72 −0.42 −2.41 | 0.06 | −0.12 |
| I103 | 2.56 | −1.79 1.19 1.40 | 0.12 | −0.09 |
| Zn32 | 3.88 | −1.99 3.33 0.07 | 0.21 | 0.00 |
| Zn28 | 3.90 | 1.95 −3.37 0.06 | 0.19 | 0.00 |
| Zn33 | 3.92 | 2.95 1.72 −1.93 | 0.18 | 0.00 |
| Zn34 | 3.96 | −2.87 −1.68 −2.14 | 0.14 | 0.00 |
| I104 | 4.32 | −3.71 −2.18 0.29 | 0.05 | 0.00 |
| I98 | 4.70 | 3.19 −0.47 −3.42 | 0.05 | 0.00 |
| I86 | 4.71 | 1.16 3.01 −3.43 | 0.05 | 0.00 |
| I81 | 4.75 | −2.75 3.02 −2.43 | 0.08 | −0.02 |
| I89 | 4.75 | 0.15 0.02 4.75 | 0.01 | 0.12 |
| I57 | 4.78 | 1.30 −3.90 −2.43 | 0.07 | −0.02 |

VASP's levels round the last filled one were these, in eV.

```
 spin component 1
 k-point     1 :       0.1880    0.3950    0.5000
  band No.  band energies     occupation
    457       2.3405      1.00000
    458       2.3958      1.00000
    459       2.4658      1.00000
    460       2.5714      1.00000
    461       2.6940      1.00000
    462       2.7452      1.00000
    463       2.8997      0.00000
    464       5.7825      0.00000
    465       5.8608      0.00000
    466       5.9144      0.00000
    467       5.9580      0.00000
    468       6.0039      0.00000
 spin component 2
 k-point     1 :       0.1880    0.3950    0.5000
  band No.  band energies     occupation
    386       2.3126      1.00000
    387       2.3789      1.00000
    388       2.4288      1.00000
    389       2.5100      1.00000
    390       2.6138      1.00000
    391       2.6398      1.00000
    392       3.9671      0.00000
    393       3.9715      0.00000
    394       3.9926      0.00000
    395       4.0230      0.00000
    396       4.0347      0.00000
    397       4.0418      0.00000
```

The mean potential at the atoms differs from the perfect cell's so that +0.054 eV is added to each, and the perfect cell's highest filled level, 2.502 eV, is taken away. The shares are from VASP's projections on the atoms.

| Spin | Band | Level (eV) | Filling | Atoms spanned | Largest shares |
|---|---|---|---|---|---|
| up | 460 | 0.12 | 1.00 | 4.3 | I93 39%, I103 21%, I91 17% |
| up | 461 | 0.25 | 1.00 | 4.8 | I92 38%, I103 21%, I93 9% |
| up | 462 | 0.30 | 1.00 | 5.9 | I93 29%, I92 25%, I91 10% |
| up | 463 | 0.45 | 0.00 | 7.5 | I91 21%, I92 19%, I93 17% |
| down | 390 | 0.17 | 1.00 | 9.3 | I92 20%, I93 18%, I103 13% |
| down | 391 | 0.19 | 1.00 | 6.6 | I92 32%, I103 16%, I93 12% |
| down | 392 | 1.52 | 0.00 | 6.5 | Ni16 27%, Ni24 25%, Ni20 10% |
| down | 393 | 1.52 | 0.00 | 12.1 | Ni20 15%, Ni16 14%, Ni24 12% |
| down | 394 | 1.55 | 0.00 | 7.7 | Ni14 25%, Ni18 16%, Ni22 15% |
| down | 395 | 1.58 | 0.00 | 8.4 | Ni15 22%, Ni23 18%, Ni19 15% |

VASP's potentials at the atoms were these, in eV.

```
       1 -52.1586       2 -52.1420       3 -52.1469       4 -52.1256       5 -52.1569
       6 -52.1219       7 -52.1672       8 -52.1340       9 -52.1653      10 -52.0944
      11 -52.1576      12 -52.1077      13 -94.7191      14 -94.7641      15 -94.7298
      16 -94.7834      17 -94.7330      18 -94.7196      19 -94.7067      20 -94.7438
      21 -94.7052      22 -94.7130      23 -94.7181      24 -94.7754      25 -41.5078
      26 -41.4890      27 -41.4864      28 -41.3209      29 -41.4874      30 -41.4757
      31 -41.4926      32 -41.2950      33 -41.2434      34 -41.2051      35 -41.4002
      36 -97.7179      37 -97.7492      38 -97.2751      39 -97.6979      40 -97.6492
      41 -97.6824      42 -97.7667      43 -97.2567      44 -97.3974      45 -97.3849
      46 -97.7266      47 -97.7239      48 -97.7379      49 -97.7234      50 -97.3682
      51 -97.7111      52 -97.6514      53 -97.6787      54 -97.7400      55 -97.2838
      56 -97.3507      57 -97.3657      58 -97.6983      59 -97.7128      60 -97.7109
      61 -97.6729      62 -97.3664      63 -97.7069      64 -97.7082      65 -97.6455
      66 -97.7897      67 -97.2956      68 -97.3542      69 -97.3909      70 -97.6879
      71 -97.7092      72 -97.6941      73 -97.7058      74 -97.2571      75 -97.6724
      76 -97.6420      77 -97.6568      78 -97.7120      79 -97.2943      80 -97.3615
      81 -97.3643      82 -97.7356      83 -97.6888      84 -97.6678      85 -97.7358
      86 -97.2442      87 -97.6998      88 -97.6535      89 -97.6286      90 -97.7484
      91 -96.7513      92 -96.6355      93 -96.5604      94 -97.6963      95 -97.6305
      96 -97.7716      97 -97.7334      98 -97.2450      99 -97.7148     100 -97.6751
     101 -97.6753     102 -97.7237     103 -96.5748     104 -97.1752     105 -97.2829
     106 -97.6876     107 -97.6599
```

The point-charge model gives +0.142 eV for the images. Beyond 6.89 Å the 68 far atoms' potentials differ from the model's by +0.055 V, with a scatter of 0.051 V. So E_corr = 0.142 − (−1)(0.055) = +0.197 eV.

E_defect − E_perfect = −2179.2094 − (−2193.7874) = 14.578 eV.

With the second sampling of k the same atoms gave this.

```
   1 F= -.21792042E+04 E0= -.21792042E+04  d E =-.272450E-08  mag=    71.0000
```

There the difference is −2179.2042 − (−2193.8189) = 14.615 eV. The error bar is √(0.037² + 0.051² + 0.001²), which is rounded to 0.07 eV.

Against the pure elements, with E_F = 0, E_f = 14.578 + (0.197) + (−8.558) + (−1)(2.486) = 3.73 ± 0.07 eV. It becomes 3.73 + (−2.00) = 1.73 eV when I-rich and 3.73 + (−0.51) = 3.22 eV when I-poor.

##### Charge −2

VASP printed this energy after each step of the relaxation, in eV, and then these last iterations.

```
   1 F= -.21757399E+04 E0= -.21757399E+04  d E =-.133855E-22  mag=    72.0000
   1 F= -.21760533E+04 E0= -.21760533E+04  d E =-.217605E+04  mag=    72.0000
   2 F= -.21761001E+04 E0= -.21761001E+04  d E =-.217610E+04  mag=    72.0000
   3 F= -.21761461E+04 E0= -.21761461E+04  d E =-.217615E+04  mag=    72.0000
   4 F= -.21761439E+04 E0= -.21761439E+04  d E =-.217614E+04  mag=    72.0000
   5 F= -.21761593E+04 E0= -.21761593E+04  d E =-.217616E+04  mag=    72.0000
   6 F= -.21761647E+04 E0= -.21761647E+04  d E =-.217616E+04  mag=    72.0000
   7 F= -.21761684E+04 E0= -.21761684E+04  d E =-.217617E+04  mag=    72.0000
   1 F= -.21761720E+04 E0= -.21761720E+04  d E =-.956106E-22  mag=    72.0000
   1 F= -.21758253E+04 E0= -.21758253E+04  d E =-.699665E-15  mag=    72.0000
   1 F= -.21761740E+04 E0= -.21761740E+04  d E =-.902950E-17  mag=    72.0000

       N       E                     dE             d eps       ncg     rms          rms(c)
...
DAV:  29    -0.217617199742E+04   -0.35426E-03   -0.86475E-04  1725   0.700E-02    0.166E-01
DAV:  30    -0.217617222059E+04   -0.22317E-03   -0.88825E-05  1125   0.519E-02    0.152E-01
DAV:  31    -0.217617267446E+04   -0.45387E-03   -0.24770E-04  1200   0.754E-02    0.125E-01
DAV:  32    -0.217617320947E+04   -0.53501E-03   -0.34110E-04  1425   0.860E-02    0.103E-01
DAV:  33    -0.217617379011E+04   -0.58064E-03   -0.85101E-04  1485   0.751E-02    0.968E-02
DAV:  34    -0.217617397054E+04   -0.18043E-03   -0.26344E-04  1320   0.385E-02
   1 F= -.21761740E+04 E0= -.21761740E+04  d E =-.902950E-17  mag=    72.0000

  free  energy   TOTEN  =     -2176.17397054 eV
  energy  without entropy=    -2176.17397054  energy(sigma->0) =    -2176.17397054
```

At this charge every ion could keep its nominal one. It started from the perfect crystal's positions, slightly shaken. In 11 steps F fell by 0.43 eV, E0 ended at −2176.1740 eV, and the largest force ended at 0.051 eV/Å. The cell's moment is 72.00 μB, against 72.00 without the defect. The relaxation took 175 min of wall time on 60 CPU cores.

Its atoms are Fe 1 to 12, Ni 13 to 24, Zn 25 to 35 and I 36 to 107. These are the relaxed atoms nearest to the defect, and any others that moved far, with the moments that VASP found in their spheres.

| Atom | From the defect (Å) | Offset x, y, z (Å) | Moved (Å) | Moment (μB) |
|---|---|---|---|---|
| I92 | 2.55 | 2.18 1.27 0.41 | 0.09 | 0.00 |
| I91 | 2.65 | 0.15 −2.23 1.42 | 0.10 | 0.01 |
| I103 | 2.66 | −1.85 1.23 1.46 | 0.12 | 0.02 |
| I93 | 2.70 | −0.70 −0.42 −2.58 | 0.14 | 0.00 |
| Zn33 | 3.87 | 2.90 1.69 −1.92 | 0.20 | 0.00 |
| Zn32 | 3.88 | −1.99 3.32 0.09 | 0.22 | 0.00 |
| Zn34 | 3.90 | −2.80 −1.65 −2.16 | 0.21 | 0.00 |
| Zn28 | 3.91 | 1.93 −3.40 0.11 | 0.21 | 0.00 |
| I104 | 4.30 | −3.70 −2.17 0.26 | 0.08 | 0.00 |
| I89 | 4.73 | 0.13 0.01 4.72 | 0.03 | 0.13 |
| I98 | 4.73 | 3.19 −0.49 −3.45 | 0.03 | 0.00 |
| I86 | 4.75 | 1.17 3.03 −3.47 | 0.04 | 0.01 |
| I81 | 4.79 | −2.78 3.07 −2.41 | 0.05 | 0.00 |
| I57 | 4.81 | 1.34 −3.95 −2.40 | 0.06 | 0.00 |

VASP's levels round the last filled one were these, in eV.

```
 spin component 1
 k-point     1 :       0.1880    0.3950    0.5000
  band No.  band energies     occupation
    458       2.7706      1.00000
    459       2.8488      1.00000
    460       2.9024      1.00000
    461       3.0978      1.00000
    462       3.1569      1.00000
    463       3.2297      1.00000
    464       5.6393      0.00000
    465       5.7143      0.00000
    466       5.7856      0.00000
    467       5.8072      0.00000
    468       5.8987      0.00000
    469       5.9879      0.00000
 spin component 2
 k-point     1 :       0.1880    0.3950    0.5000
  band No.  band energies     occupation
    386       2.7597      1.00000
    387       2.8362      1.00000
    388       2.8900      1.00000
    389       3.0980      1.00000
    390       3.1561      1.00000
    391       3.2261      1.00000
    392       3.8061      0.00000
    393       3.8090      0.00000
    394       3.8178      0.00000
    395       3.8739      0.00000
    396       3.8784      0.00000
    397       3.8998      0.00000
```

The mean potential at the atoms differs from the perfect cell's so that +0.061 eV is added to each, and the perfect cell's highest filled level, 2.502 eV, is taken away. The shares are from VASP's projections on the atoms.

| Spin | Band | Level (eV) | Filling | Atoms spanned | Largest shares |
|---|---|---|---|---|---|
| up | 458 | 0.33 | 1.00 | 5 | I91 34%, I103 27%, I104 6% |
| up | 459 | 0.41 | 1.00 | 7.1 | I103 30%, I91 16%, I92 11% |
| up | 460 | 0.46 | 1.00 | 3.4 | I93 47%, I91 25%, I103 10% |
| up | 461 | 0.66 | 1.00 | 3.7 | I93 48%, I92 17%, I81 7% |
| up | 462 | 0.72 | 1.00 | 3.6 | I92 49%, I103 17%, I93 9% |
| up | 463 | 0.79 | 1.00 | 5 | I92 37%, I91 22%, I103 8% |
| up | 464 | 3.20 | 0.00 | 31.1 | Fe3 7%, Fe7 7%, Fe11 7% |
| down | 386 | 0.32 | 1.00 | 4.8 | I91 34%, I103 29%, I104 8% |
| down | 387 | 0.40 | 1.00 | 7.2 | I103 29%, I91 17%, I92 11% |
| down | 388 | 0.45 | 1.00 | 3 | I93 52%, I91 23%, I103 9% |
| down | 389 | 0.66 | 1.00 | 3.6 | I93 49%, I92 16%, I81 7% |
| down | 390 | 0.72 | 1.00 | 3.6 | I92 49%, I103 17%, I93 9% |
| down | 391 | 0.79 | 1.00 | 4.9 | I92 38%, I91 22%, I93 7% |
| down | 392 | 1.37 | 0.00 | 9.2 | Ni16 15%, Ni18 14%, Ni24 14% |
| down | 393 | 1.37 | 0.00 | 9.8 | Ni16 16%, Ni18 13%, Ni20 13% |
| down | 394 | 1.38 | 0.00 | 9.8 | Ni14 15%, Ni20 14%, Ni24 14% |
| down | 395 | 1.43 | 0.00 | 8.9 | Ni14 18%, Ni20 17%, Ni18 13% |
| down | 396 | 1.44 | 0.00 | 8.6 | Ni16 23%, Ni24 16%, Ni18 11% |
| down | 397 | 1.46 | 0.00 | 13.1 | Ni17 17%, Ni13 14%, Ni21 8% |

VASP's potentials at the atoms were these, in eV.

```
       1 -52.3522       2 -52.2772       3 -52.3324       4 -52.2532       5 -52.3523
       6 -52.2659       7 -52.3321       8 -52.2547       9 -52.3454      10 -52.2460
      11 -52.3301      12 -52.2466      13 -94.8326      14 -94.9240      15 -94.8119
      16 -94.9318      17 -94.8552      18 -94.9231      19 -94.8086      20 -94.9265
      21 -94.8155      22 -94.9069      23 -94.7700      24 -94.9257      25 -41.2887
      26 -41.2595      27 -41.2918      28 -40.9403      29 -41.2942      30 -41.2710
      31 -41.3003      32 -40.9481      33 -40.8712      34 -40.8804      35 -41.1902
      36 -97.8871      37 -97.9429      38 -97.0410      39 -97.8426      40 -97.7466
      41 -97.8331      42 -97.9651      43 -96.9773      44 -97.1388      45 -97.1997
      46 -97.8583      47 -97.9038      48 -97.9190      49 -97.8996      50 -97.2012
      51 -97.8709      52 -97.8044      53 -97.7610      54 -97.9176      55 -97.0869
      56 -97.0430      57 -97.0643      58 -97.8291      59 -97.8681      60 -97.8952
      61 -97.9348      62 -97.2011      63 -97.8391      64 -97.7805      65 -97.8308
      66 -97.9496      67 -97.0800      68 -97.1512      69 -97.2076      70 -97.8647
      71 -97.9015      72 -97.9042      73 -97.8999      74 -97.0397      75 -97.8685
      76 -97.7805      77 -97.7776      78 -97.9153      79 -97.0183      80 -97.0582
      81 -97.0650      82 -97.8220      83 -97.8606      84 -97.8573      85 -97.9342
      86 -97.0328      87 -97.8221      88 -97.7650      89 -97.7669      90 -97.9572
      91 -95.9425      92 -95.7983      93 -95.8312      94 -97.8541      95 -97.8769
      96 -97.9123      97 -97.8961      98 -97.0127      99 -97.8842     100 -97.7994
     101 -97.8056     102 -97.9165     103 -95.9764     104 -96.9605     105 -97.0143
     106 -97.8116     107 -97.8377
```

The point-charge model gives +0.570 eV for the images. Beyond 6.89 Å the 68 far atoms' potentials differ from the model's by +0.054 V, with a scatter of 0.092 V. So E_corr = 0.570 − (−2)(0.054) = +0.678 eV.

E_defect − E_perfect = −2176.1740 − (−2193.7874) = 17.613 eV.

The error bar lacks the part for the sampling of k, which wasn't measured. The error bar is √(0.000² + 0.185² + 0.002²), which is rounded to 0.19 eV.

Against the pure elements, with E_F = 0, E_f = 17.613 + (0.678) + (−8.558) + (−2)(2.486) = 4.76 ± 0.19 eV. It becomes 4.76 + (−2.00) = 2.76 eV when I-rich and 4.76 + (−0.51) = 4.25 eV when I-poor.

##### Its transition levels

Its lowest states cross where E_F = (3.73 − (3.40))/1 = 0.33 eV, from 0 to −1 and E_F = (4.76 − (3.73))/1 = 1.03 eV, from −1 to −2.

#### The Zn interstitial, from void 4

##### Charge +2

VASP printed this energy after each step of the relaxation, in eV, and then these last iterations.

```
   1 F= -.22079449E+04 E0= -.22079449E+04  d E =-.295383E-17  mag=    72.0000
   1 F= -.22083311E+04 E0= -.22083311E+04  d E =-.220833E+04  mag=    72.0000
   2 F= -.22084031E+04 E0= -.22084031E+04  d E =-.220840E+04  mag=    72.0000
   3 F= -.22085079E+04 E0= -.22085079E+04  d E =-.220851E+04  mag=    72.0000
   4 F= -.22085276E+04 E0= -.22085276E+04  d E =-.220853E+04  mag=    72.0000
   5 F= -.22085376E+04 E0= -.22085376E+04  d E =-.220854E+04  mag=    72.0000
   6 F= -.22085396E+04 E0= -.22085396E+04  d E =-.220854E+04  mag=    72.0000
   7 F= -.22085463E+04 E0= -.22085463E+04  d E =-.220855E+04  mag=    72.0000
   8 F= -.22085422E+04 E0= -.22085422E+04  d E =-.220854E+04  mag=    72.0000
   9 F= -.22085552E+04 E0= -.22085552E+04  d E =-.220856E+04  mag=    72.0000
  10 F= -.22085494E+04 E0= -.22085494E+04  d E =-.220855E+04  mag=    72.0000
  11 F= -.22085581E+04 E0= -.22085581E+04  d E =-.220856E+04  mag=    72.0000
  12 F= -.22085417E+04 E0= -.22085417E+04  d E =-.220854E+04  mag=    72.0000
  13 F= -.22085579E+04 E0= -.22085579E+04  d E =-.220856E+04  mag=    72.0000
  14 F= -.22085480E+04 E0= -.22085480E+04  d E =-.220855E+04  mag=    72.0000
  15 F= -.22085594E+04 E0= -.22085594E+04  d E =-.220856E+04  mag=    72.0000
  16 F= -.22085305E+04 E0= -.22085305E+04  d E =-.220853E+04  mag=    72.0000
   1 F= -.22085596E+04 E0= -.22085596E+04  d E =-.357390E-11  mag=    72.0000

       N       E                     dE             d eps       ncg     rms          rms(c)
DAV:   1    -0.220855958357E+04   -0.22086E+04   -0.53633E-04  1515   0.458E-02    0.547E-02
DAV:   2    -0.220855958041E+04    0.31511E-05   -0.53412E-05  1215   0.273E-02    0.481E-02
DAV:   3    -0.220855957741E+04    0.30008E-05   -0.14789E-05  1080   0.200E-02    0.472E-02
DAV:   4    -0.220855957780E+04   -0.38452E-06   -0.11900E-05  1080   0.120E-02
   1 F= -.22085596E+04 E0= -.22085596E+04  d E =-.357390E-11  mag=    72.0000

  free  energy   TOTEN  =     -2208.55957780 eV
  energy  without entropy=    -2208.55957780  energy(sigma->0) =    -2208.55957780
```

At this charge every ion could keep its nominal one. It started from PET-MAD's structure, slightly shaken. In 18 steps F fell by 0.61 eV, E0 ended at −2208.5596 eV, and the largest force ended at 0.073 eV/Å. The cell's moment is 72.00 μB, against 72.00 without the defect. The relaxation and the second sampling of k took 164 min of wall time on 60 CPU cores.

Its atoms are Fe 1 to 12, Ni 13 to 24, Zn 25 to 37 and I 38 to 109. These are the relaxed atoms nearest to the defect, and any others that moved far, with the moments that VASP found in their spheres.

| Atom | From the defect (Å) | Offset x, y, z (Å) | Moved (Å) | Moment (μB) |
|---|---|---|---|---|
| Zn37 (the defect's) | 0.00 | 0.00 0.00 0.00 |  | 0.01 |
| I40 | 2.59 | −1.46 −0.85 1.96 | 0.22 | 0.01 |
| I109 | 2.63 | 2.04 1.25 −1.09 | 0.48 | 0.08 |
| I50 | 2.68 | 0.28 −2.26 −1.41 | 0.11 | 0.07 |
| I86 | 2.71 | −1.81 1.39 −1.46 | 0.10 | 0.10 |
| Fe1 | 3.77 | −1.80 −1.07 −3.14 | 0.14 | 3.63 |
| Ni22 | 3.93 | 0.18 2.51 −3.02 | 0.09 | 1.55 |
| I95 | 3.96 | 0.45 2.65 2.90 | 0.09 | 0.00 |
| I59 | 3.96 | 2.53 −0.91 2.91 | 0.09 | 0.00 |
| Fe3 | 3.97 | 2.31 −1.08 −3.04 | 0.08 | 3.63 |
| Zn35 | 4.15 | −1.84 1.56 3.37 | 0.32 | 0.00 |
| Zn25 | 4.15 | 0.46 −2.37 3.38 | 0.32 | 0.00 |
| I49 | 4.54 | −3.69 −2.21 −1.47 | 0.03 | 0.11 |
| I87 | 4.57 | 0.26 0.18 −4.55 | 0.14 | 0.12 |

VASP's levels round the last filled one were these, in eV.

```
 spin component 1
 k-point     1 :       0.1880    0.3950    0.5000
  band No.  band energies     occupation
    468       2.5439      1.00000
    469       2.5572      1.00000
    470       2.6025      1.00000
    471       2.6134      1.00000
    472       2.6323      1.00000
    473       2.8161      1.00000
    474       4.7454      0.00000
    475       5.7228      0.00000
    476       5.7799      0.00000
    477       5.8467      0.00000
    478       6.0199      0.00000
    479       6.0562      0.00000
 spin component 2
 k-point     1 :       0.1880    0.3950    0.5000
  band No.  band energies     occupation
    396       2.3904      1.00000
    397       2.4318      1.00000
    398       2.4349      1.00000
    399       2.4989      1.00000
    400       2.5857      1.00000
    401       2.6075      1.00000
    402       3.5297      0.00000
    403       3.7452      0.00000
    404       3.8072      0.00000
    405       3.8496      0.00000
    406       3.8912      0.00000
    407       3.9632      0.00000
```

The mean potential at the atoms differs from the perfect cell's so that −0.018 eV is added to each, and the perfect cell's highest filled level, 2.502 eV, is taken away. The shares are from VASP's projections on the atoms.

| Spin | Band | Level (eV) | Filling | Atoms spanned | Largest shares |
|---|---|---|---|---|---|
| up | 472 | 0.11 | 1.00 | 25.3 | I67 6%, I43 6%, I102 6% |
| up | 473 | 0.30 | 1.00 | 31.1 | I66 4%, I103 4%, I90 4% |
| up | 474 | 2.22 | 0.00 | 5.3 | Zn37 39%, I40 13%, I109 12% |
| down | 401 | 0.09 | 1.00 | 18.2 | Fe12 10%, Fe4 9%, Fe10 9% |
| down | 402 | 1.01 | 0.00 | 4.1 | Ni24 45%, Ni20 15%, Ni16 11% |
| down | 403 | 1.22 | 0.00 | 4.4 | Ni22 36%, Ni20 27%, Ni24 14% |
| down | 404 | 1.29 | 0.00 | 4.9 | Ni16 31%, Ni20 27%, Ni24 13% |
| down | 405 | 1.33 | 0.00 | 2.8 | Ni22 58%, Ni18 7%, Ni20 6% |
| down | 406 | 1.37 | 0.00 | 5.2 | Ni20 32%, Ni22 25%, Ni24 10% |
| down | 407 | 1.44 | 0.00 | 4.6 | Ni24 33%, Ni16 30%, Ni20 14% |

VASP's potentials at the atoms were these, in eV.

```
       1 -52.3789       2 -51.5918       3 -52.3915       4 -51.5721       5 -52.2272
       6 -51.5879       7 -52.1380       8 -51.5724       9 -52.1826      10 -51.5863
      11 -52.1985      12 -51.5694      13 -94.1870      14 -94.7617      15 -94.1794
      16 -94.8743      17 -94.1933      18 -94.7852      19 -94.1768      20 -94.9741
      21 -94.1952      22 -95.0365      23 -94.1857      24 -94.9635      25 -41.7983
      26 -41.4493      27 -41.5123      28 -41.4896      29 -41.5235      30 -41.4079
      31 -41.5181      32 -41.4079      33 -41.5121      34 -41.4899      35 -41.7927
      36 -41.4520      37 -42.5495      38 -97.8561      39 -97.5714      40 -98.3978
      41 -97.1439      42 -97.1093      43 -97.1479      44 -97.8423      45 -97.2343
      46 -97.4920      47 -97.3972      48 -97.1761      49 -97.8019      50 -98.2111
      51 -97.7841      52 -97.5233      53 -97.1903      54 -97.1242      55 -97.1282
      56 -97.8142      57 -97.2680      58 -97.3765      59 -97.6048      60 -97.1251
      61 -97.7217      62 -97.7601      63 -97.6935      64 -97.4049      65 -97.1488
      66 -97.1007      67 -97.1431      68 -97.7755      69 -97.2346      70 -97.3385
      71 -97.3748      72 -97.1644      73 -97.7790      74 -97.8280      75 -97.7843
      76 -97.5270      77 -97.1829      78 -97.1314      79 -97.1219      80 -97.8508
      81 -97.2609      82 -97.3342      83 -97.3800      84 -97.1328      85 -97.7664
      86 -98.3187      87 -98.0079      88 -97.4013      89 -97.1540      90 -97.0991
      91 -97.1498      92 -97.8699      93 -97.2971      94 -97.3590      95 -97.6043
      96 -97.1613      97 -97.7826      98 -97.8240      99 -97.8059     100 -97.3885
     101 -97.1824     102 -97.1270     103 -97.1304     104 -97.8706     105 -97.2634
     106 -97.4899     107 -97.4089     108 -97.1286     109 -98.2393
```

The point-charge model gives +0.570 eV for the images. Beyond 6.89 Å the 64 far atoms' potentials differ from the model's by +0.039 V, with a scatter of 0.133 V. So E_corr = 0.570 − (+2)(0.039) = +0.491 eV.

E_defect − E_perfect = −2208.5596 − (−2193.7874) = −14.772 eV.

With the second sampling of k the same atoms gave this.

```
   1 F= -.22085261E+04 E0= -.22085261E+04  d E =-.114236E-15  mag=    72.0000
```

There the difference is −2208.5261 − (−2193.8189) = −14.707 eV. The error bar is √(0.065² + 0.265² + 0.006²), which is rounded to 0.28 eV.

Against the pure elements, with E_F = 0, E_f = −14.772 + (0.491) − (−8.558) + (+2)(2.486) = −0.75 ± 0.28 eV. It becomes −0.75 − (−2.00) = 1.25 eV when I-rich and −0.75 − (−0.51) = −0.24 eV when I-poor.

##### Charge +1

VASP printed this energy after each step of the relaxation, in eV, and then these last iterations.

```
   1 F= -.22045160E+04 E0= -.22045160E+04  d E =-.525014E-15  mag=    71.0002
   1 F= -.22047674E+04 E0= -.22047674E+04  d E =-.220477E+04  mag=    71.0000
   2 F= -.22048536E+04 E0= -.22048536E+04  d E =-.220485E+04  mag=    71.0000
   3 F= -.22048951E+04 E0= -.22048951E+04  d E =-.220490E+04  mag=    71.0000
   4 F= -.22049126E+04 E0= -.22049126E+04  d E =-.220491E+04  mag=    71.0000
   5 F= -.22049227E+04 E0= -.22049227E+04  d E =-.220492E+04  mag=    71.0000
   6 F= -.22049286E+04 E0= -.22049286E+04  d E =-.220493E+04  mag=    71.0000
   7 F= -.22049333E+04 E0= -.22049333E+04  d E =-.220493E+04  mag=    71.0000
   8 F= -.22049379E+04 E0= -.22049379E+04  d E =-.220494E+04  mag=    71.0000
   9 F= -.22049406E+04 E0= -.22049406E+04  d E =-.220494E+04  mag=    71.0000
   1 F= -.22049426E+04 E0= -.22049426E+04  d E =-.301501E-22  mag=    71.0000
   1 F= -.22049009E+04 E0= -.22049009E+04  d E =-.184256E-16  mag=    71.0000
   1 F= -.22049443E+04 E0= -.22049443E+04  d E =-.561302E-17  mag=    71.0000

       N       E                     dE             d eps       ncg     rms          rms(c)
...
DAV:  17    -0.220494703784E+04   -0.80256E-03   -0.95359E-03  2070   0.148E-01    0.478E-01
DAV:  18    -0.220494650323E+04    0.53461E-03   -0.21916E-04  1200   0.800E-02    0.451E-01
DAV:  19    -0.220494506592E+04    0.14373E-02   -0.10992E-03  1860   0.214E-01    0.234E-01
DAV:  20    -0.220494412765E+04    0.93827E-03   -0.29981E-03  2580   0.267E-01    0.123E-01
DAV:  21    -0.220494418312E+04   -0.55473E-04   -0.34681E-03  2580   0.172E-01    0.153E-01
DAV:  22    -0.220494431842E+04   -0.13529E-03   -0.16721E-03  2010   0.828E-02
   1 F= -.22049443E+04 E0= -.22049443E+04  d E =-.561302E-17  mag=    71.0000

  free  energy   TOTEN  =     -2204.94431842 eV
  energy  without entropy=    -2204.94431842  energy(sigma->0) =    -2204.94431842
```

It has 1 electron more than the nominal charges would give. It started from PET-MAD's structure, with the bonds round one or two ions bent to hold the extra charge, slightly shaken. In 13 steps F fell by 0.43 eV, E0 ended at −2204.9443 eV, and the largest force ended at 0.074 eV/Å. The cell's moment is 71.00 μB, against 72.00 without the defect. The relaxation and the second sampling of k took 75 min of wall time on 60 CPU cores.

Its atoms are Fe 1 to 12, Ni 13 to 24, Zn 25 to 37 and I 38 to 109. These are the relaxed atoms nearest to the defect, and any others that moved far, with the moments that VASP found in their spheres.

| Atom | From the defect (Å) | Offset x, y, z (Å) | Moved (Å) | Moment (μB) |
|---|---|---|---|---|
| Zn37 (the defect's) | 0.00 | 0.00 0.00 0.00 |  | −0.08 |
| I50 | 2.70 | 0.21 −2.32 −1.36 | 0.09 | 0.07 |
| I86 | 2.70 | −1.90 1.33 −1.38 | 0.10 | 0.09 |
| I109 | 2.71 | 2.07 1.26 −1.21 | 0.24 | 0.08 |
| I40 | 2.74 | −1.62 −0.95 1.99 | 0.15 | −0.02 |
| Fe1 | 3.76 | −1.89 −1.13 −3.04 | 0.10 | 3.62 |
| Ni22 | 3.86 | 0.10 2.46 −2.97 | 0.08 | 1.53 |
| Fe3 | 3.90 | 2.23 −1.13 −3.00 | 0.05 | 3.62 |
| I95 | 3.91 | 0.31 2.54 2.96 | 0.05 | 0.00 |
| I59 | 3.93 | 2.38 −0.99 2.97 | 0.06 | 0.00 |
| Zn35 | 4.15 | −1.97 1.38 3.39 | 0.20 | 0.00 |
| Zn25 | 4.16 | 0.24 −2.39 3.40 | 0.20 | 0.00 |
| I87 | 4.51 | 0.15 0.11 −4.50 | 0.13 | 0.12 |
| I49 | 4.63 | −3.78 −2.29 −1.38 | 0.04 | 0.12 |

VASP's levels round the last filled one were these, in eV.

```
 spin component 1
 k-point     1 :       0.1880    0.3950    0.5000
  band No.  band energies     occupation
    468       2.4248      1.00000
    469       2.4397      1.00000
    470       2.4651      1.00000
    471       2.4819      1.00000
    472       2.4980      1.00000
    473       2.6732      1.00000
    474       4.7506      0.00000
    475       5.8177      0.00000
    476       5.9305      0.00000
    477       5.9782      0.00000
    478       6.0375      0.00000
    479       6.0945      0.00000
 spin component 2
 k-point     1 :       0.1880    0.3950    0.5000
  band No.  band energies     occupation
    397       2.2874      1.00000
    398       2.3122      1.00000
    399       2.3468      1.00000
    400       2.4428      1.00000
    401       2.4668      1.00000
    402       3.6093      1.00000
    403       4.0295      0.00000
    404       4.0706      0.00000
    405       4.1284      0.00000
    406       4.1657      0.00000
    407       4.2308      0.00000
    408       4.3371      0.00000
```

The mean potential at the atoms differs from the perfect cell's so that −0.045 eV is added to each, and the perfect cell's highest filled level, 2.502 eV, is taken away. The shares are from VASP's projections on the atoms.

| Spin | Band | Level (eV) | Filling | Atoms spanned | Largest shares |
|---|---|---|---|---|---|
| up | 473 | 0.13 | 1.00 | 32.5 | I41 4%, I55 4%, I65 4% |
| up | 474 | 2.20 | 0.00 | 4.8 | Zn37 41%, I40 12%, I109 11% |
| down | 402 | 1.06 | 1.00 | 5.6 | Ni24 34%, Ni20 17%, Ni16 13% |
| down | 403 | 1.48 | 0.00 | 3.8 | Ni22 48%, Ni20 15%, Ni18 8% |
| down | 404 | 1.52 | 0.00 | 5.1 | Ni22 32%, Ni20 26%, Ni24 14% |

VASP's potentials at the atoms were these, in eV.

```
       1 -52.1180       2 -51.7350       3 -52.0805       4 -51.7190       5 -51.9681
       6 -51.7315       7 -51.9465       8 -51.7200       9 -51.9565      10 -51.7319
      11 -51.9183      12 -51.7160      13 -94.3346      14 -94.5613      15 -94.3190
      16 -94.1842      17 -94.3370      18 -94.5824      19 -94.3212      20 -94.1306
      21 -94.3387      22 -94.6516      23 -94.3205      24 -93.5532      25 -41.8469
      26 -41.5915      27 -41.6071      28 -41.6252      29 -41.6115      30 -41.5531
      31 -41.6173      32 -41.5558      33 -41.6075      34 -41.6188      35 -41.8355
      36 -41.5882      37 -42.0182      38 -97.4963      39 -97.5323      40 -98.2796
      41 -97.2775      42 -97.2575      43 -97.2972      44 -97.4471      45 -97.3890
      46 -97.6061      47 -97.5351      48 -97.2936      49 -97.5934      50 -97.9993
      51 -97.4134      52 -97.5668      53 -97.3192      54 -97.2771      55 -97.2814
      56 -97.5629      57 -97.4052      58 -97.5000      59 -97.6818      60 -97.2625
      61 -97.4740      62 -97.5101      63 -97.4945      64 -97.4575      65 -97.2795
      66 -97.2516      67 -97.2957      68 -97.4283      69 -97.3842      70 -97.4712
      71 -97.4990      72 -97.2912      73 -97.6158      74 -97.4289      75 -97.5262
      76 -97.5467      77 -97.3158      78 -97.2803      79 -97.2753      80 -97.5409
      81 -97.4150      82 -97.4773      83 -97.5050      84 -97.2641      85 -97.4691
      86 -98.0606      87 -97.7751      88 -97.4724      89 -97.2803      90 -97.2501
      91 -97.2992      92 -97.5759      93 -97.4444      94 -97.4740      95 -97.6768
      96 -97.2863      97 -97.6608      98 -97.4805      99 -97.5181     100 -97.4579
     101 -97.3102     102 -97.2788     103 -97.2768     104 -97.5167     105 -97.4085
     106 -97.5914     107 -97.5314     108 -97.2596     109 -97.9960
```

The point-charge model gives +0.142 eV for the images. Beyond 6.89 Å the 65 far atoms' potentials differ from the model's by +0.001 V, with a scatter of 0.050 V. So E_corr = 0.142 − (+1)(0.001) = +0.142 eV.

E_defect − E_perfect = −2204.9443 − (−2193.7874) = −11.157 eV.

With the second sampling of k the same atoms gave this.

```
   1 F= -.22049261E+04 E0= -.22049261E+04  d E =-.126774E-13  mag=    71.0000
```

There the difference is −2204.9261 − (−2193.8189) = −11.107 eV. The error bar is √(0.050² + 0.050² + 0.002²), which is rounded to 0.07 eV.

Against the pure elements, with E_F = 0, E_f = −11.157 + (0.142) − (−8.558) + (+1)(2.486) = 0.03 ± 0.07 eV. It becomes 0.03 − (−2.00) = 2.03 eV when I-rich and 0.03 − (−0.51) = 0.54 eV when I-poor.

##### Charge 0

VASP printed this energy after each step of the relaxation, in eV, and then these last iterations.

```
   1 F= -.22001035E+04 E0= -.22001025E+04  d E =-.196265E-02  mag=    69.9994
   1 F= -.22004957E+04 E0= -.22004919E+04  d E =-.220050E+04  mag=    70.0005
   2 F= -.22005908E+04 E0= -.22005871E+04  d E =-.220059E+04  mag=    69.9998
   3 F= -.22006411E+04 E0= -.22006380E+04  d E =-.220064E+04  mag=    69.9999
   4 F= -.22006704E+04 E0= -.22006684E+04  d E =-.220067E+04  mag=    70.0005
   5 F= -.22006958E+04 E0= -.22006945E+04  d E =-.220070E+04  mag=    70.0000
   6 F= -.22007046E+04 E0= -.22007034E+04  d E =-.220070E+04  mag=    70.0000
   7 F= -.22007248E+04 E0= -.22007240E+04  d E =-.220072E+04  mag=    69.9999
   8 F= -.22007381E+04 E0= -.22007375E+04  d E =-.220074E+04  mag=    69.9997
   9 F= -.22007517E+04 E0= -.22007514E+04  d E =-.220075E+04  mag=    69.9999
  10 F= -.22007545E+04 E0= -.22007542E+04  d E =-.220075E+04  mag=    70.0001
  11 F= -.22007552E+04 E0= -.22007550E+04  d E =-.220076E+04  mag=    69.9999
  12 F= -.22007570E+04 E0= -.22007567E+04  d E =-.220076E+04  mag=    70.0001
  13 F= -.22007592E+04 E0= -.22007589E+04  d E =-.220076E+04  mag=    70.0003
   1 F= -.22007637E+04 E0= -.22007635E+04  d E =-.498597E-03  mag=    70.0000

       N       E                     dE             d eps       ncg     rms          rms(c)
...
DAV:   8    -0.220076195564E+04   -0.46567E-03   -0.75814E-03  2655   0.253E-01    0.302E-01
DAV:   9    -0.220076220839E+04   -0.25276E-03   -0.88128E-04  1800   0.162E-01    0.318E-01
DAV:  10    -0.220076243731E+04   -0.22892E-03   -0.11559E-03  1920   0.259E-01    0.232E-01
DAV:  11    -0.220076308854E+04   -0.65123E-03   -0.20969E-03  2385   0.260E-01    0.135E-01
DAV:  12    -0.220076362550E+04   -0.53696E-03   -0.17029E-03  2415   0.113E-01    0.161E-01
DAV:  13    -0.220076373224E+04   -0.10674E-03   -0.29680E-04  1125   0.610E-02
   1 F= -.22007637E+04 E0= -.22007635E+04  d E =-.498597E-03  mag=    70.0000

  free  energy   TOTEN  =     -2200.76373224 eV
  energy  without entropy=    -2200.76323365  energy(sigma->0) =    -2200.76348294
```

It started from PET-MAD's structure, with the bonds round one or two ions bent to hold the extra charge, slightly shaken. In 15 steps F fell by 0.66 eV, E0 ended at −2200.7635 eV, and the largest force ended at 0.019 eV/Å. The cell's moment is 70.00 μB, against 72.00 without the defect. The relaxation took 173 min of wall time on 60 CPU cores.

Its atoms are Fe 1 to 12, Ni 13 to 24, Zn 25 to 37 and I 38 to 109. These are the relaxed atoms nearest to the defect, and any others that moved far, with the moments that VASP found in their spheres.

| Atom | From the defect (Å) | Offset x, y, z (Å) | Moved (Å) | Moment (μB) |
|---|---|---|---|---|
| Zn37 (the defect's) | 0.00 | 0.00 0.00 0.00 |  | −0.07 |
| I86 | 2.62 | −1.85 1.35 −1.26 | 0.11 | 0.06 |
| I50 | 2.64 | 0.27 −2.32 −1.22 | 0.13 | 0.06 |
| I109 | 2.70 | 2.14 1.23 −1.09 | 0.28 | 0.07 |
| I40 | 2.80 | −1.58 −0.92 2.11 | 0.16 | −0.01 |
| Fe1 | 3.64 | −1.85 −1.08 −2.94 | 0.10 | 3.62 |
| Fe3 | 3.83 | 2.27 −1.12 −2.88 | 0.08 | 3.62 |
| Ni22 | 3.83 | 0.15 2.50 −2.90 | 0.06 | 1.42 |
| I59 | 4.02 | 2.42 −0.95 3.07 | 0.06 | 0.00 |
| I95 | 4.03 | 0.35 2.58 3.07 | 0.06 | 0.00 |
| Zn35 | 4.22 | −1.93 1.40 3.48 | 0.19 | 0.00 |
| Zn25 | 4.22 | 0.27 −2.35 3.49 | 0.18 | 0.00 |
| I87 | 4.41 | 0.20 0.12 −4.40 | 0.14 | 0.10 |
| I49 | 4.54 | −3.74 −2.23 −1.29 | 0.04 | 0.11 |
| Ni20 | 5.75 | −4.07 2.59 −3.12 | 0.34 | 1.21 |

VASP's levels round the last filled one were these, in eV.

```
 spin component 1
 k-point     1 :       0.1880    0.3950    0.5000
  band No.  band energies     occupation
    468       2.4869      1.00000
    469       2.5172      1.00000
    470       2.5713      1.00000
    471       2.5827      1.00000
    472       2.6514      1.00000
    473       2.7990      1.00000
    474       5.0796      0.00000
    475       5.7662      0.00000
    476       5.8930      0.00000
    477       5.9177      0.00000
    478       5.9885      0.00000
    479       6.0268      0.00000
 spin component 2
 k-point     1 :       0.1880    0.3950    0.5000
  band No.  band energies     occupation
    398       2.3905      1.00000
    399       2.4372      1.00000
    400       2.4741      1.00000
    401       2.5505      1.00000
    402       3.8534      1.00000
    403       4.1671      0.99385
    404       4.2382      0.00572
    405       4.2496      0.00043
    406       4.2648      0.00001
    407       4.2835      0.00000
    408       4.3435      0.00000
    409       4.3913      0.00000
```

The mean potential at the atoms differs from the perfect cell's so that −0.082 eV is added to each, and the perfect cell's highest filled level, 2.502 eV, is taken away. The shares are from VASP's projections on the atoms.

| Spin | Band | Level (eV) | Filling | Atoms spanned | Largest shares |
|---|---|---|---|---|---|
| up | 473 | 0.21 | 1.00 | 19.2 | Ni20 13%, I99 11%, I85 8% |
| up | 474 | 2.50 | 0.00 | 4.9 | Zn37 41%, I109 11%, I40 10% |
| down | 402 | 1.27 | 1.00 | 5.1 | Ni24 33%, Ni16 22%, Ni20 17% |
| down | 403 | 1.58 | 0.99 | 4.4 | Ni20 39%, Ni22 21%, Ni16 18% |
| down | 404 | 1.65 | 0.01 | 4.9 | Ni16 33%, Ni24 29%, Ni22 5% |

The orbital that holds the electron, or part of it, spans 4.4 atoms and lies near the conduction band's edge, so the electron has gone to the band. From this start the defect doesn't localise that carrier, so this isn't counted as a charge state of its own. The carrier is taken as free, which leaves out any weaker binding.

##### Its transition levels

Its lowest states cross where E_F = (0.03 − (−0.75))/1 = 0.78 eV, from +2 to +1.

#### The Zn-on-Fe antisite, on site Fe3

##### Charge +1

VASP printed this energy after each step of the relaxation, in eV, and then these last iterations.

```
   1 F= -.21918348E+04 E0= -.21918315E+04  d E =-.652370E-02  mag=    67.0067
   1 F= -.21920164E+04 E0= -.21920132E+04  d E =-.219202E+04  mag=    67.0069
   2 F= -.21920515E+04 E0= -.21920483E+04  d E =-.219205E+04  mag=    67.0065
   3 F= -.21920579E+04 E0= -.21920547E+04  d E =-.219206E+04  mag=    67.0068
   4 F= -.21920698E+04 E0= -.21920666E+04  d E =-.219207E+04  mag=    67.0059
   5 F= -.21920572E+04 E0= -.21920540E+04  d E =-.219206E+04  mag=    67.0045
   6 F= -.21920729E+04 E0= -.21920696E+04  d E =-.219207E+04  mag=    67.0055
   7 F= -.21920492E+04 E0= -.21920460E+04  d E =-.219205E+04  mag=    67.0070
   8 F= -.21920783E+04 E0= -.21920751E+04  d E =-.219208E+04  mag=    67.0044
   9 F= -.21920780E+04 E0= -.21920746E+04  d E =-.219208E+04  mag=    67.0059
  10 F= -.21920764E+04 E0= -.21920732E+04  d E =-.219208E+04  mag=    67.0049
  11 F= -.21920724E+04 E0= -.21920691E+04  d E =-.219207E+04  mag=    67.0049
  12 F= -.21914152E+04 E0= -.21914116E+04  d E =-.219142E+04  mag=    67.0017
  13 F= -.21920516E+04 E0= -.21920482E+04  d E =-.219205E+04  mag=    67.0038
   1 F= -.21920786E+04 E0= -.21920748E+04  d E =-.768102E-02  mag=    67.0048

       N       E                     dE             d eps       ncg     rms          rms(c)
DAV:   1    -0.219207897302E+04   -0.21921E+04   -0.24415E-02  1260   0.122E-01    0.383E-01
DAV:   2    -0.219207870114E+04    0.27188E-03   -0.10567E-03  1140   0.701E-02    0.385E-01
DAV:   3    -0.219207860616E+04    0.94983E-04   -0.21622E-04  1050   0.325E-02
   1 F= -.21920786E+04 E0= -.21920748E+04  d E =-.768102E-02  mag=    67.0048

  free  energy   TOTEN  =     -2192.07860616 eV
  energy  without entropy=    -2192.07092514  energy(sigma->0) =    -2192.07476565
```

It started from the perfect crystal's positions, with the bonds round one or two ions bent to hold the extra charge, slightly shaken. In 15 steps F fell by 0.24 eV, E0 ended at −2192.0748 eV, and the largest force ended at 0.090 eV/Å. The cell's moment is 67.01 μB, against 72.00 without the defect. The relaxation and the second sampling of k took 191 min of wall time on 60 CPU cores.

Its atoms are Fe 1 to 11, Ni 12 to 23, Zn 24 to 36 and I 37 to 108. These are the relaxed atoms nearest to the defect, and any others that moved far, with the moments that VASP found in their spheres.

| Atom | From the defect (Å) | Offset x, y, z (Å) | Moved (Å) | Moment (μB) |
|---|---|---|---|---|
| Zn32 (the defect's) | 0.00 | 0.00 0.00 0.00 | 0.03 | 0.00 |
| I97 | 2.78 | −1.95 −1.17 1.60 | 0.01 | 0.07 |
| I91 | 2.81 | 1.99 1.21 −1.56 | 0.02 | 0.08 |
| I50 | 2.82 | 0.06 −2.34 −1.57 | 0.02 | 0.10 |
| I84 | 2.85 | −0.04 2.38 1.57 | 0.03 | 0.11 |
| I62 | 2.88 | −2.04 1.24 −1.61 | 0.02 | 0.09 |
| I48 | 2.88 | 2.04 −1.22 1.63 | 0.02 | 0.08 |
| Ni23 | 3.96 | −1.92 −3.46 0.01 | 0.02 | 1.53 |
| Fe9 | 3.98 | −3.98 0.03 0.03 | 0.01 | 3.62 |
| Fe1 | 4.01 | 4.01 −0.02 0.04 | 0.03 | 3.62 |
| Ni19 | 4.02 | 1.97 3.51 0.02 | 0.01 | 1.54 |
| Ni13 | 4.06 | 2.07 −3.49 0.01 | 0.01 | 1.54 |
| Ni17 | 4.07 | −2.05 3.52 0.00 | 0.02 | 1.55 |
| I103 | 4.83 | −3.94 −2.34 −1.55 | 0.01 | 0.12 |

VASP's levels round the last filled one were these, in eV.

```
 spin component 1
 k-point     1 :       0.1880    0.3950    0.5000
  band No.  band energies     occupation
    462       2.2279      1.00000
    463       2.2501      1.00000
    464       2.2685      1.00000
    465       2.3229      1.00000
    466       2.3465      0.99999
    467       2.3946      0.82368
    468       2.4205      0.18308
    469       5.2983      0.00000
    470       5.8977      0.00000
    471       5.9609      0.00000
    472       6.0368      0.00000
    473       6.0581      0.00000
 spin component 2
 k-point     1 :       0.1880    0.3950    0.5000
  band No.  band energies     occupation
    395       2.1514      1.00000
    396       2.1790      1.00000
    397       2.1983      1.00000
    398       2.2430      1.00000
    399       2.3007      1.00000
    400       2.3728      0.99324
    401       4.0685      0.00000
    402       4.0811      0.00000
    403       4.0996      0.00000
    404       4.1347      0.00000
    405       4.1423      0.00000
    406       4.1450      0.00000
```

The mean potential at the atoms differs from the perfect cell's so that +0.035 eV is added to each, and the perfect cell's highest filled level, 2.502 eV, is taken away. The shares are from VASP's projections on the atoms.

| Spin | Band | Level (eV) | Filling | Atoms spanned | Largest shares |
|---|---|---|---|---|---|
| up | 467 | −0.07 | 0.82 | 47.3 | I58 4%, I70 4%, I106 4% |
| up | 468 | −0.05 | 0.18 | 62.1 | I59 3% |
| down | 400 | −0.09 | 0.99 | 29.3 | I106 5%, I46 5%, I70 5% |
| down | 401 | 1.60 | 0.00 | 5.2 | Ni17 34%, Ni21 23%, Ni13 13% |

The orbital that holds the hole, or part of it, spans 47.3 atoms and lies near the valence band's edge, so the hole has gone to the band. From this start the defect doesn't localise that carrier, so this isn't counted as a charge state of its own. The carrier is taken as free, which leaves out any weaker binding.

##### Charge 0, from Fe4

VASP printed this energy after each step of the relaxation, in eV, and then these last iterations.

```
   1 F= -.21896433E+04 E0= -.21896433E+04  d E =-.974585E-21  mag=    68.0000
   1 F= -.21896631E+04 E0= -.21896631E+04  d E =-.218966E+04  mag=    68.0000
   2 F= -.21896732E+04 E0= -.21896732E+04  d E =-.218967E+04  mag=    68.0000
   3 F= -.21896706E+04 E0= -.21896706E+04  d E =-.218967E+04  mag=    68.0000
   4 F= -.21896687E+04 E0= -.21896687E+04  d E =-.218967E+04  mag=    68.0000
   5 F= -.21896727E+04 E0= -.21896727E+04  d E =-.218967E+04  mag=    68.0000
   6 F= -.21896735E+04 E0= -.21896735E+04  d E =-.218967E+04  mag=    68.0000
   7 F= -.21896702E+04 E0= -.21896702E+04  d E =-.218967E+04  mag=    68.0000
   8 F= -.21896551E+04 E0= -.21896551E+04  d E =-.218966E+04  mag=    68.0000
   9 F= -.21896699E+04 E0= -.21896699E+04  d E =-.218967E+04  mag=    68.0000
  10 F= -.21896434E+04 E0= -.21896434E+04  d E =-.218964E+04  mag=    68.0000
  11 F= -.21896799E+04 E0= -.21896799E+04  d E =-.218968E+04  mag=    68.0000
  12 F= -.21896783E+04 E0= -.21896783E+04  d E =-.218968E+04  mag=    68.0000
  13 F= -.21896402E+04 E0= -.21896402E+04  d E =-.218964E+04  mag=    68.0000
  14 F= -.21896748E+04 E0= -.21896748E+04  d E =-.218967E+04  mag=    68.0000
  15 F= -.21896775E+04 E0= -.21896775E+04  d E =-.218968E+04  mag=    68.0000
  16 F= -.21896761E+04 E0= -.21896761E+04  d E =-.218968E+04  mag=    68.0000
  17 F= -.21896680E+04 E0= -.21896680E+04  d E =-.218967E+04  mag=    68.0000
  18 F= -.21896782E+04 E0= -.21896782E+04  d E =-.218968E+04  mag=    68.0000
   1 F= -.21896788E+04 E0= -.21896788E+04  d E =-.781009E-20  mag=    68.0000

       N       E                     dE             d eps       ncg     rms          rms(c)
DAV:   1    -0.218967880406E+04   -0.21897E+04   -0.16371E-04   990   0.373E-02    0.351E-02
DAV:   2    -0.218967880896E+04   -0.49067E-05   -0.58109E-05  1005   0.175E-02    0.241E-02
DAV:   3    -0.218967881022E+04   -0.12612E-05   -0.12332E-05  1005   0.678E-03
   1 F= -.21896788E+04 E0= -.21896788E+04  d E =-.781009E-20  mag=    68.0000

  free  energy   TOTEN  =     -2189.67881022 eV
  energy  without entropy=    -2189.67881022  energy(sigma->0) =    -2189.67881022
```

At this charge every ion could keep its nominal one. It started from PET-OMat's structure, slightly shaken. In 20 steps F fell by 0.04 eV, E0 ended at −2189.6788 eV, and the largest force ended at 0.093 eV/Å. The cell's moment is 68.00 μB, against 72.00 without the defect. The relaxation and the second sampling of k took 192 min of wall time on 60 CPU cores.

Its atoms are Fe 1 to 11, Ni 12 to 23, Zn 24 to 36 and I 37 to 108. These are the relaxed atoms nearest to the defect, and any others that moved far, with the moments that VASP found in their spheres.

| Atom | From the defect (Å) | Offset x, y, z (Å) | Moved (Å) | Moment (μB) |
|---|---|---|---|---|
| Zn32 (the defect's) | 0.00 | 0.00 0.00 0.00 | 0.03 | 0.00 |
| I90 | 2.78 | −1.94 −1.20 −1.60 | 0.02 | 0.08 |
| I100 | 2.80 | 1.96 1.21 1.59 | 0.02 | 0.08 |
| I107 | 2.83 | 0.06 −2.37 1.55 | 0.01 | 0.11 |
| I89 | 2.84 | −0.04 2.36 −1.58 | 0.04 | 0.11 |
| I95 | 2.86 | −2.03 1.21 1.61 | 0.03 | 0.10 |
| I101 | 2.89 | 2.06 −1.21 −1.63 | 0.02 | 0.09 |
| Fe10 | 3.98 | −3.98 0.00 −0.01 | 0.03 | 3.62 |
| Ni20 | 3.99 | −1.93 −3.49 −0.02 | 0.01 | 1.54 |
| Fe2 | 3.99 | 3.99 −0.02 0.01 | 0.05 | 3.62 |
| Ni16 | 4.01 | 1.96 3.50 −0.01 | 0.02 | 1.54 |
| Ni18 | 4.06 | −2.04 3.51 0.00 | 0.02 | 1.54 |
| Ni14 | 4.08 | 2.08 −3.51 −0.01 | 0.01 | 1.54 |
| I88 | 4.84 | −3.93 −2.37 1.54 | 0.01 | 0.14 |

VASP's levels round the last filled one were these, in eV.

```
 spin component 1
 k-point     1 :       0.1880    0.3950    0.5000
  band No.  band energies     occupation
    463       2.2741      1.00000
    464       2.2870      1.00000
    465       2.2930      1.00000
    466       2.3028      1.00000
    467       2.4004      1.00000
    468       2.4673      1.00000
    469       5.3448      0.00000
    470       5.9012      0.00000
    471       5.9873      0.00000
    472       6.0479      0.00000
    473       6.0939      0.00000
    474       6.1390      0.00000
 spin component 2
 k-point     1 :       0.1880    0.3950    0.5000
  band No.  band energies     occupation
    395       2.1867      1.00000
    396       2.2032      1.00000
    397       2.2187      1.00000
    398       2.2299      1.00000
    399       2.2446      1.00000
    400       2.2921      1.00000
    401       4.1577      0.00000
    402       4.1628      0.00000
    403       4.1798      0.00000
    404       4.2117      0.00000
    405       4.2275      0.00000
    406       4.2338      0.00000
```

The mean potential at the atoms differs from the perfect cell's so that +0.012 eV is added to each, and the perfect cell's highest filled level, 2.502 eV, is taken away. The shares are from VASP's projections on the atoms.

| Spin | Band | Level (eV) | Filling | Atoms spanned | Largest shares |
|---|---|---|---|---|---|
| up | 468 | −0.02 | 1.00 | 57.3 | I50 3%, I98 3% |
| up | 469 | 2.85 | 0.00 | 4.4 | Zn32 45%, I90 7%, I100 7% |
| down | 400 | −0.20 | 1.00 | 43.1 | I46 4%, I58 4%, I70 4% |
| down | 401 | 1.67 | 0.00 | 12.4 | Ni14 16%, Ni18 14%, Ni16 9% |

E_defect − E_perfect = −2189.6788 − (−2193.7874) = 4.109 eV.

With the second sampling of k the same atoms gave this.

```
   1 F= -.21896411E+04 E0= -.21896411E+04  d E =-.440107E-19  mag=    68.0000
```

There the difference is −2189.6411 − (−2193.8189) = 4.178 eV. The error bar is √(0.069² + 0.007²), which is rounded to 0.07 eV.

Against the pure elements, with E_F = 0, E_f = 4.109 − (−8.558) + (−12.580) = 0.09 ± 0.07 eV. It becomes 0.09 − (−2.00) + (−1.84) = 0.25 eV when I-rich and 0.09 − (−0.51) + (−0.35) = 0.25 eV when I-poor.

##### Charge 0, another start

VASP printed this energy after each step of the relaxation, in eV, and then these last iterations.

```
   1 F= -.21890684E+04 E0= -.21890684E+04  d E =-.765813E-18  mag=    68.0000
   1 F= -.21895977E+04 E0= -.21895977E+04  d E =-.218960E+04  mag=    68.0000
   2 F= -.21896417E+04 E0= -.21896417E+04  d E =-.218964E+04  mag=    68.0000
   3 F= -.21896455E+04 E0= -.21896455E+04  d E =-.218965E+04  mag=    68.0000
   4 F= -.21896523E+04 E0= -.21896523E+04  d E =-.218965E+04  mag=    68.0000
   5 F= -.21896498E+04 E0= -.21896498E+04  d E =-.218965E+04  mag=    68.0000
   1 F= -.21896552E+04 E0= -.21896552E+04  d E =-.115472E-21  mag=    68.0000
   1 F= -.21894669E+04 E0= -.21894669E+04  d E =-.111730E-18  mag=    68.0000
   1 F= -.21896509E+04 E0= -.21896509E+04  d E =-.348720E-22  mag=    68.0000
   1 F= -.21896555E+04 E0= -.21896555E+04  d E =-.283775E-11  mag=    68.0000
   1 F= -.21894229E+04 E0= -.21894229E+04  d E =-.199665E-11  mag=    68.0000
   1 F= -.21896544E+04 E0= -.21896544E+04  d E =-.377891E-12  mag=    68.0000

       N       E                     dE             d eps       ncg     rms          rms(c)
...
DAV:  14    -0.218965123215E+04   -0.13119E-02   -0.21861E-02  2595   0.728E-01    0.541E-01
DAV:  15    -0.218965292006E+04   -0.16879E-02   -0.10413E-02  2535   0.348E-01    0.319E-01
DAV:  16    -0.218965360390E+04   -0.68384E-03   -0.25947E-03  2145   0.192E-01    0.180E-01
DAV:  17    -0.218965392467E+04   -0.32077E-03   -0.87347E-04  1665   0.888E-02    0.132E-01
DAV:  18    -0.218965416067E+04   -0.23600E-03   -0.27085E-04  1095   0.913E-02    0.959E-02
DAV:  19    -0.218965436083E+04   -0.20016E-03   -0.59233E-04  1425   0.825E-02
   1 F= -.21896544E+04 E0= -.21896544E+04  d E =-.377891E-12  mag=    68.0000

  free  energy   TOTEN  =     -2189.65436083 eV
  energy  without entropy=    -2189.65436083  energy(sigma->0) =    -2189.65436083
```

At this charge every ion could keep its nominal one. It started from PET-MAD's structure, slightly shaken. In 12 steps F fell by 0.59 eV, E0 ended at −2189.6544 eV, and the largest force ended at 0.069 eV/Å. The cell's moment is 68.00 μB, against 72.00 without the defect. The relaxation and the second sampling of k took 203 min of wall time on 60 CPU cores.

Its atoms are Fe 1 to 11, Ni 12 to 23, Zn 24 to 36 and I 37 to 108. These are the relaxed atoms nearest to the defect, and any others that moved far, with the moments that VASP found in their spheres.

| Atom | From the defect (Å) | Offset x, y, z (Å) | Moved (Å) | Moment (μB) |
|---|---|---|---|---|
| Zn32 (the defect's) | 0.00 | 0.00 0.00 0.00 | 0.02 | 0.00 |
| I97 | 2.79 | −1.96 −1.19 1.59 | 0.02 | 0.09 |
| I91 | 2.79 | 1.98 1.20 −1.56 | 0.02 | 0.08 |
| I50 | 2.85 | 0.05 −2.39 −1.56 | 0.02 | 0.11 |
| I62 | 2.85 | −2.02 1.22 −1.59 | 0.01 | 0.08 |
| I84 | 2.86 | −0.05 2.38 1.59 | 0.01 | 0.11 |
| I48 | 2.88 | 2.04 −1.23 1.63 | 0.02 | 0.09 |
| Fe9 | 4.00 | −4.00 0.01 0.02 | 0.02 | 3.63 |
| Ni23 | 4.00 | −1.94 −3.49 0.02 | 0.02 | 1.54 |
| Ni19 | 4.00 | 1.95 3.49 0.02 | 0.01 | 1.54 |
| Fe1 | 4.01 | 4.01 −0.01 0.02 | 0.02 | 3.62 |
| Ni17 | 4.06 | −2.05 3.51 0.00 | 0.01 | 1.54 |
| Ni13 | 4.07 | 2.06 −3.51 0.01 | 0.02 | 1.54 |
| I103 | 4.86 | −3.96 −2.35 −1.55 | 0.03 | 0.13 |

VASP's levels round the last filled one were these, in eV.

```
 spin component 1
 k-point     1 :       0.1880    0.3950    0.5000
  band No.  band energies     occupation
    463       2.2709      1.00000
    464       2.2844      1.00000
    465       2.2930      1.00000
    466       2.3087      1.00000
    467       2.4111      1.00000
    468       2.4721      1.00000
    469       5.3485      0.00000
    470       5.8941      0.00000
    471       5.9845      0.00000
    472       6.0242      0.00000
    473       6.0956      0.00000
    474       6.1415      0.00000
 spin component 2
 k-point     1 :       0.1880    0.3950    0.5000
  band No.  band energies     occupation
    395       2.1795      1.00000
    396       2.2081      1.00000
    397       2.2135      1.00000
    398       2.2238      1.00000
    399       2.2406      1.00000
    400       2.2929      1.00000
    401       4.1503      0.00000
    402       4.1579      0.00000
    403       4.1763      0.00000
    404       4.2044      0.00000
    405       4.2170      0.00000
    406       4.2251      0.00000
```

The mean potential at the atoms differs from the perfect cell's so that +0.012 eV is added to each, and the perfect cell's highest filled level, 2.502 eV, is taken away. The shares are from VASP's projections on the atoms.

| Spin | Band | Level (eV) | Filling | Atoms spanned | Largest shares |
|---|---|---|---|---|---|
| up | 468 | −0.02 | 1.00 | 56.5 | I62 4%, I96 3%, I79 3% |
| up | 469 | 2.86 | 0.00 | 4.4 | Zn32 45%, I91 7%, I97 7% |
| down | 400 | −0.20 | 1.00 | 40.3 | I70 4%, I58 4%, I106 4% |
| down | 401 | 1.66 | 0.00 | 6.6 | Ni15 26%, Ni23 25%, Ni14 9% |

E_defect − E_perfect = −2189.6544 − (−2193.7874) = 4.133 eV.

With the second sampling of k the same atoms gave this.

```
   1 F= -.21896395E+04 E0= -.21896395E+04  d E =-.508839E-19  mag=    68.0000
```

There the difference is −2189.6395 − (−2193.8189) = 4.179 eV. The error bar is √(0.046² + 0.007²), which is rounded to 0.05 eV.

Against the pure elements, with E_F = 0, E_f = 4.133 − (−8.558) + (−12.580) = 0.11 ± 0.05 eV. It becomes 0.11 − (−2.00) + (−1.84) = 0.27 eV when I-rich and 0.11 − (−0.51) + (−0.35) = 0.27 eV when I-poor. The first start shown for this charge has a formation energy lower by 0.024 eV, and that one counts.

##### Charge −1

VASP printed this energy after each step of the relaxation, in eV, and then these last iterations.

```
   1 F= -.21851364E+04 E0= -.21851321E+04  d E =-.851288E-02  mag=    66.9999
   1 F= -.21852853E+04 E0= -.21852806E+04  d E =-.933828E-02  mag=    67.0000
   1 F= -.21854229E+04 E0= -.21854219E+04  d E =-.208208E-02  mag=    67.0000
   1 F= -.21854426E+04 E0= -.21854412E+04  d E =-.262959E-02  mag=    66.9998
   1 F= -.21854347E+04 E0= -.21854335E+04  d E =-.243653E-02  mag=    67.0000

       N       E                     dE             d eps       ncg     rms          rms(c)
DAV:   1    -0.218543614700E+04   -0.21854E+04   -0.14959E-02  1305   0.363E-01    0.132E+00
DAV:   2    -0.218543510414E+04    0.10429E-02   -0.31876E-03  1230   0.102E-01    0.957E-01
DAV:   3    -0.218543472174E+04    0.38240E-03   -0.13412E-03  1080   0.688E-02
   1 F= -.21854347E+04 E0= -.21854335E+04  d E =-.243653E-02  mag=    67.0000

  free  energy   TOTEN  =     -2185.43472174 eV
  energy  without entropy=    -2185.43228521  energy(sigma->0) =    -2185.43350348
```

It started from the perfect crystal's positions, with the bonds round one or two ions bent to hold the extra charge, slightly shaken. In 5 steps F fell by 0.30 eV, E0 ended at −2185.4335 eV, and the largest force ended at 0.115 eV/Å. The cell's moment is 67.00 μB, against 72.00 without the defect. The relaxation took 390 min of wall time on 60 CPU cores.

Its atoms are Fe 1 to 11, Ni 12 to 23, Zn 24 to 36 and I 37 to 108. These are the relaxed atoms nearest to the defect, and any others that moved far, with the moments that VASP found in their spheres.

| Atom | From the defect (Å) | Offset x, y, z (Å) | Moved (Å) | Moment (μB) |
|---|---|---|---|---|
| Zn32 (the defect's) | 0.00 | 0.00 0.00 0.00 | 0.03 | 0.00 |
| I97 | 2.79 | −1.95 −1.19 1.60 | 0.02 | 0.08 |
| I91 | 2.80 | 1.98 1.22 −1.56 | 0.02 | 0.08 |
| I50 | 2.83 | 0.05 −2.37 −1.56 | 0.02 | 0.11 |
| I84 | 2.85 | −0.04 2.36 1.58 | 0.03 | 0.10 |
| I62 | 2.85 | −2.02 1.22 −1.60 | 0.02 | 0.09 |
| I48 | 2.89 | 2.05 −1.20 1.64 | 0.02 | 0.08 |
| Ni23 | 3.98 | −1.93 −3.48 0.01 | 0.01 | 1.54 |
| Fe9 | 3.99 | −3.99 0.03 0.00 | 0.02 | 3.62 |
| Fe1 | 4.02 | 4.02 0.00 0.01 | 0.01 | 3.62 |
| Ni19 | 4.02 | 1.96 3.51 0.02 | 0.01 | 1.53 |
| Ni13 | 4.07 | 2.08 −3.50 0.01 | 0.00 | 1.48 |
| Ni17 | 4.07 | −2.04 3.52 0.01 | 0.01 | 1.50 |
| I103 | 4.84 | −3.93 −2.36 −1.54 | 0.01 | 0.13 |

VASP's levels round the last filled one were these, in eV.

```
 spin component 1
 k-point     1 :       0.1880    0.3950    0.5000
  band No.  band energies     occupation
    463       2.3692      1.00000
    464       2.3775      1.00000
    465       2.4164      1.00000
    466       2.4308      1.00000
    467       2.5274      1.00000
    468       2.6039      1.00000
    469       5.4283      0.00000
    470       5.7999      0.00000
    471       5.9231      0.00000
    472       5.9603      0.00000
    473       5.9939      0.00000
    474       6.0362      0.00000
 spin component 2
 k-point     1 :       0.1880    0.3950    0.5000
  band No.  band energies     occupation
    396       2.2822      1.00000
    397       2.2936      1.00000
    398       2.3014      1.00000
    399       2.3334      1.00000
    400       2.3408      1.00000
    401       4.1400      0.96002
    402       4.1895      0.03998
    403       4.2955      0.00000
    404       4.3093      0.00000
    405       4.3439      0.00000
    406       4.3646      0.00000
    407       4.3693      0.00000
```

The mean potential at the atoms differs from the perfect cell's so that −0.026 eV is added to each, and the perfect cell's highest filled level, 2.502 eV, is taken away. The shares are from VASP's projections on the atoms.

| Spin | Band | Level (eV) | Filling | Atoms spanned | Largest shares |
|---|---|---|---|---|---|
| up | 468 | 0.08 | 1.00 | 51.8 | I71 3%, I95 3%, I64 3% |
| up | 469 | 2.90 | 0.00 | 4.7 | Zn32 44%, I91 6%, I97 6% |
| down | 401 | 1.61 | 0.96 | 7.9 | Ni20 22%, Ni12 15%, Ni16 13% |
| down | 402 | 1.66 | 0.04 | 8.2 | Ni21 19%, Ni13 19%, Ni20 14% |

The orbital that holds the electron, or part of it, spans 7.9 atoms and lies near the conduction band's edge, so the electron has gone to the band. From this start the defect doesn't localise that carrier, so this isn't counted as a charge state of its own. The carrier is taken as free, which leaves out any weaker binding.

##### Its transition levels

Only charge 0 counts as a state of its own, so no level is found.

#### The Zn-on-Ni antisite, on site Ni1

##### Charge +1

VASP printed this energy after each step of the relaxation, in eV, and then these last iterations.

```
   1 F= -.21942686E+04 E0= -.21942652E+04  d E =-.688767E-02  mag=    69.0025
   1 F= -.21945426E+04 E0= -.21945415E+04  d E =-.219454E+04  mag=    69.0161
   2 F= -.21946158E+04 E0= -.21946125E+04  d E =-.219462E+04  mag=    69.0041
   3 F= -.21946366E+04 E0= -.21946331E+04  d E =-.219464E+04  mag=    69.0055
   4 F= -.21946497E+04 E0= -.21946463E+04  d E =-.219465E+04  mag=    69.0050
   5 F= -.21946426E+04 E0= -.21946392E+04  d E =-.219464E+04  mag=    69.0051
   1 F= -.21946487E+04 E0= -.21946454E+04  d E =-.666376E-02  mag=    69.0021

       N       E                     dE             d eps       ncg     rms          rms(c)
...
DAV:   2    -0.219468932611E+04    0.65134E-01   -0.32393E-01  2460   0.159E+00    0.158E+00
DAV:   3    -0.219466411854E+04    0.25208E-01   -0.66996E-02  2280   0.498E-01    0.918E-01
DAV:   4    -0.219465183447E+04    0.12284E-01   -0.51125E-02  2115   0.394E-01    0.484E-01
DAV:   5    -0.219464922266E+04    0.26118E-02   -0.17737E-02  2460   0.255E-01    0.358E-01
DAV:   6    -0.219464874283E+04    0.47983E-03   -0.43054E-03  2130   0.134E-01    0.261E-01
DAV:   7    -0.219464874112E+04    0.17035E-05   -0.16040E-03  1965   0.102E-01
   1 F= -.21946487E+04 E0= -.21946454E+04  d E =-.666376E-02  mag=    69.0021

  free  energy   TOTEN  =     -2194.64874112 eV
  energy  without entropy=    -2194.64207736  energy(sigma->0) =    -2194.64540924
```

It started from the perfect crystal's positions, with the bonds round one or two ions bent to hold the extra charge, slightly shaken. In 7 steps F fell by 0.38 eV, E0 ended at −2194.6454 eV, and the largest force ended at 0.029 eV/Å. The cell's moment is 69.00 μB, against 72.00 without the defect. The relaxation and the second sampling of k took 132 min of wall time on 60 CPU cores.

Its atoms are Fe 1 to 12, Ni 13 to 23, Zn 24 to 36 and I 37 to 108. These are the relaxed atoms nearest to the defect, and any others that moved far, with the moments that VASP found in their spheres.

| Atom | From the defect (Å) | Offset x, y, z (Å) | Moved (Å) | Moment (μB) |
|---|---|---|---|---|
| Zn32 (the defect's) | 0.00 | 0.00 0.00 0.00 | 0.02 | 0.00 |
| I88 | 2.82 | −2.03 1.17 1.57 | 0.06 | 0.07 |
| I41 | 2.83 | −2.03 −1.13 −1.61 | 0.06 | 0.07 |
| I54 | 2.84 | 2.06 −1.14 −1.58 | 0.04 | 0.07 |
| I107 | 2.84 | 2.05 1.15 1.59 | 0.06 | 0.07 |
| I52 | 2.87 | 0.04 −2.35 1.64 | 0.09 | 0.06 |
| I90 | 2.88 | 0.00 2.37 −1.64 | 0.08 | 0.06 |
| Fe4 | 3.98 | −1.93 −3.48 0.01 | 0.02 | 3.62 |
| Ni22 | 4.00 | −4.00 0.03 0.00 | 0.03 | 1.53 |
| Fe12 | 4.01 | 1.97 3.50 −0.02 | 0.01 | 3.62 |
| Ni15 | 4.02 | 4.02 −0.02 0.00 | 0.01 | 1.53 |
| Fe10 | 4.08 | −2.05 3.53 −0.02 | 0.02 | 3.62 |
| Fe6 | 4.09 | 2.08 −3.52 −0.01 | 0.02 | 3.62 |
| I47 | 4.83 | −3.96 −2.25 1.60 | 0.05 | 0.10 |

VASP's levels round the last filled one were these, in eV.

```
 spin component 1
 k-point     1 :       0.1880    0.3950    0.5000
  band No.  band energies     occupation
    462       2.2392      1.00000
    463       2.2480      1.00000
    464       2.2577      1.00000
    465       2.3113      1.00000
    466       2.3424      0.99998
    467       2.3865      0.85294
    468       2.4160      0.14972
    469       5.2925      0.00000
    470       5.8647      0.00000
    471       5.9608      0.00000
    472       5.9901      0.00000
    473       6.0577      0.00000
 spin component 2
 k-point     1 :       0.1880    0.3950    0.5000
  band No.  band energies     occupation
    393       2.1662      1.00000
    394       2.1760      1.00000
    395       2.1886      1.00000
    396       2.2330      1.00000
    397       2.2902      1.00000
    398       2.3619      0.99735
    399       4.0741      0.00000
    400       4.0959      0.00000
    401       4.1142      0.00000
    402       4.1280      0.00000
    403       4.1407      0.00000
    404       4.1606      0.00000
```

The mean potential at the atoms differs from the perfect cell's so that +0.039 eV is added to each, and the perfect cell's highest filled level, 2.502 eV, is taken away. The shares are from VASP's projections on the atoms.

| Spin | Band | Level (eV) | Filling | Atoms spanned | Largest shares |
|---|---|---|---|---|---|
| up | 467 | −0.08 | 0.85 | 50 | I106 4%, I46 3%, I70 3% |
| up | 468 | −0.05 | 0.15 | 65.5 | none above 3% |
| down | 398 | −0.10 | 1.00 | 29.4 | I106 5%, I46 5%, I82 5% |
| down | 399 | 1.61 | 0.00 | 8.4 | Ni13 23%, Ni17 21%, Ni18 8% |

The orbital that holds the hole, or part of it, spans 65.5 atoms and lies near the valence band's edge, so the hole has gone to the band. From this start the defect doesn't localise that carrier, so this isn't counted as a charge state of its own. The carrier is taken as free, which leaves out any weaker binding.

##### Charge 0

VASP printed this energy after each step of the relaxation, in eV, and then these last iterations.

```
   1 F= -.21922339E+04 E0= -.21922339E+04  d E =-.753055E-12  mag=    70.0000
   1 F= -.21922698E+04 E0= -.21922698E+04  d E =-.219227E+04  mag=    70.0000
   2 F= -.21922806E+04 E0= -.21922806E+04  d E =-.219228E+04  mag=    70.0000
   3 F= -.21922835E+04 E0= -.21922835E+04  d E =-.219228E+04  mag=    70.0000
   4 F= -.21922866E+04 E0= -.21922866E+04  d E =-.219229E+04  mag=    70.0000
   5 F= -.21922852E+04 E0= -.21922852E+04  d E =-.219229E+04  mag=    70.0000
   6 F= -.21922884E+04 E0= -.21922884E+04  d E =-.219229E+04  mag=    70.0000
   7 F= -.21922827E+04 E0= -.21922827E+04  d E =-.219228E+04  mag=    70.0000
   8 F= -.21922886E+04 E0= -.21922886E+04  d E =-.219229E+04  mag=    70.0000
   9 F= -.21922802E+04 E0= -.21922802E+04  d E =-.219228E+04  mag=    70.0000
  10 F= -.21922885E+04 E0= -.21922885E+04  d E =-.219229E+04  mag=    70.0000
  11 F= -.21922858E+04 E0= -.21922858E+04  d E =-.219229E+04  mag=    70.0000
  12 F= -.21922891E+04 E0= -.21922891E+04  d E =-.219229E+04  mag=    70.0000
   1 F= -.21922892E+04 E0= -.21922892E+04  d E =-.144658E-23  mag=    70.0000

       N       E                     dE             d eps       ncg     rms          rms(c)
DAV:   1    -0.219228922171E+04   -0.21923E+04   -0.46144E-06  1050   0.668E-03    0.116E-02
DAV:   2    -0.219228922232E+04   -0.61010E-06   -0.32246E-06  1050   0.447E-03    0.999E-03
DAV:   3    -0.219228922342E+04   -0.11027E-05   -0.84461E-07  1050   0.385E-03    0.958E-03
DAV:   4    -0.219228922483E+04   -0.14096E-05   -0.11654E-06  1050   0.302E-03
   1 F= -.21922892E+04 E0= -.21922892E+04  d E =-.144658E-23  mag=    70.0000

  free  energy   TOTEN  =     -2192.28922483 eV
  energy  without entropy=    -2192.28922483  energy(sigma->0) =    -2192.28922483
```

At this charge every ion could keep its nominal one. It started from PET-MAD's structure, slightly shaken. In 14 steps F fell by 0.06 eV, E0 ended at −2192.2892 eV, and the largest force ended at 0.009 eV/Å. The cell's moment is 70.00 μB, against 72.00 without the defect. The relaxation took 205 min of wall time on 60 CPU cores.

Its atoms are Fe 1 to 12, Ni 13 to 23, Zn 24 to 36 and I 37 to 108. These are the relaxed atoms nearest to the defect, and any others that moved far, with the moments that VASP found in their spheres.

| Atom | From the defect (Å) | Offset x, y, z (Å) | Moved (Å) | Moment (μB) |
|---|---|---|---|---|
| Zn32 (the defect's) | 0.00 | 0.00 0.00 0.00 | 0.02 | 0.00 |
| I88 | 2.81 | −2.03 1.15 1.56 | 0.04 | 0.09 |
| I54 | 2.83 | 2.06 −1.13 −1.58 | 0.04 | 0.09 |
| I107 | 2.84 | 2.06 1.15 1.59 | 0.06 | 0.08 |
| I41 | 2.84 | −2.04 −1.14 −1.62 | 0.07 | 0.08 |
| I52 | 2.86 | 0.02 −2.35 1.63 | 0.09 | 0.07 |
| I90 | 2.88 | 0.01 2.37 −1.64 | 0.07 | 0.07 |
| Fe4 | 4.00 | −1.93 −3.50 −0.01 | 0.01 | 3.62 |
| Ni22 | 4.00 | −4.00 0.02 −0.01 | 0.02 | 1.54 |
| Fe12 | 4.02 | 1.96 3.51 0.00 | 0.01 | 3.62 |
| Ni15 | 4.03 | 4.03 −0.01 0.00 | 0.02 | 1.54 |
| Fe10 | 4.07 | −2.04 3.53 −0.03 | 0.01 | 3.62 |
| Fe6 | 4.08 | 2.07 −3.51 −0.02 | 0.01 | 3.62 |
| I47 | 4.85 | −3.97 −2.28 1.60 | 0.02 | 0.12 |

VASP's levels round the last filled one were these, in eV.

```
 spin component 1
 k-point     1 :       0.1880    0.3950    0.5000
  band No.  band energies     occupation
    463       2.2683      1.00000
    464       2.2809      1.00000
    465       2.2917      1.00000
    466       2.2980      1.00000
    467       2.4041      1.00000
    468       2.4677      1.00000
    469       5.3563      0.00000
    470       5.8607      0.00000
    471       5.9550      0.00000
    472       6.0051      0.00000
    473       6.0610      0.00000
    474       6.1441      0.00000
 spin component 2
 k-point     1 :       0.1880    0.3950    0.5000
  band No.  band energies     occupation
    393       2.1921      1.00000
    394       2.1970      1.00000
    395       2.2199      1.00000
    396       2.2308      1.00000
    397       2.2457      1.00000
    398       2.2828      1.00000
    399       4.1635      0.00000
    400       4.1713      0.00000
    401       4.2002      0.00000
    402       4.2134      0.00000
    403       4.2319      0.00000
    404       4.2417      0.00000
```

The mean potential at the atoms differs from the perfect cell's so that +0.015 eV is added to each, and the perfect cell's highest filled level, 2.502 eV, is taken away. The shares are from VASP's projections on the atoms.

| Spin | Band | Level (eV) | Filling | Atoms spanned | Largest shares |
|---|---|---|---|---|---|
| up | 468 | −0.02 | 1.00 | 61.4 | none above 3% |
| up | 469 | 2.87 | 0.00 | 4 | Zn32 47%, I88 7%, I54 7% |
| down | 398 | −0.20 | 1.00 | 41.4 | I46 4%, I82 4%, I106 4% |
| down | 399 | 1.68 | 0.00 | 11 | Ni22 17%, Ni15 16%, Ni23 11% |

E_defect − E_perfect = −2192.2892 − (−2193.7874) = 1.498 eV.

The error bar lacks the part for the sampling of k, which wasn't measured. The error bar is √(0.000² + 0.001²), which is rounded to 0.01 eV.

Against the pure elements, with E_F = 0, E_f = 1.498 − (−8.558) + (−10.284) = −0.23 ± 0.01 eV. It becomes −0.23 − (−2.00) + (−1.58) = 0.19 eV when I-rich and −0.23 − (−0.51) + (−0.10) = 0.19 eV when I-poor.

##### Charge −1

VASP printed this energy after each step of the relaxation, in eV, and then these last iterations.

```
   1 F= -.21879976E+04 E0= -.21879943E+04  d E =-.664804E-02  mag=    69.0000
   1 F= -.21880481E+04 E0= -.21880460E+04  d E =-.218805E+04  mag=    69.0000
   2 F= -.21879530E+04 E0= -.21879521E+04  d E =-.218795E+04  mag=    69.0000
   3 F= -.21880779E+04 E0= -.21880769E+04  d E =-.218808E+04  mag=    69.0000
   4 F= -.21880718E+04 E0= -.21880708E+04  d E =-.218807E+04  mag=    69.0000
   5 F= -.21880690E+04 E0= -.21880680E+04  d E =-.218807E+04  mag=    69.0000
   6 F= -.21875071E+04 E0= -.21875056E+04  d E =-.218751E+04  mag=    69.0000
   7 F= -.21880392E+04 E0= -.21880379E+04  d E =-.218804E+04  mag=    69.0000
   8 F= -.21880775E+04 E0= -.21880764E+04  d E =-.218808E+04  mag=    69.0000
   9 F= -.21880674E+04 E0= -.21880664E+04  d E =-.218807E+04  mag=    69.0000
  10 F= -.21880817E+04 E0= -.21880806E+04  d E =-.218808E+04  mag=    69.0000
  11 F= -.21878885E+04 E0= -.21878872E+04  d E =-.218789E+04  mag=    69.0000
  12 F= -.21880732E+04 E0= -.21880721E+04  d E =-.218807E+04  mag=    69.0000
   1 F= -.21880759E+04 E0= -.21880750E+04  d E =-.197078E-02  mag=    69.0000

       N       E                     dE             d eps       ncg     rms          rms(c)
DAV:   1    -0.218807600205E+04   -0.21881E+04   -0.22975E-03  1215   0.291E-01    0.382E-01
DAV:   2    -0.218807598440E+04    0.17645E-04   -0.97379E-04  1080   0.508E-02    0.315E-01
DAV:   3    -0.218807593574E+04    0.48667E-04   -0.17261E-04  1080   0.315E-02
   1 F= -.21880759E+04 E0= -.21880750E+04  d E =-.197078E-02  mag=    69.0000

  free  energy   TOTEN  =     -2188.07593574 eV
  energy  without entropy=    -2188.07396495  energy(sigma->0) =    -2188.07495035
```

It started from the perfect crystal's positions, with the bonds round one or two ions bent to hold the extra charge, slightly shaken. In 14 steps F fell by 0.08 eV, E0 ended at −2188.0750 eV, and the largest force ended at 0.090 eV/Å. The cell's moment is 69.00 μB, against 72.00 without the defect. The relaxation took 390 min of wall time on 60 CPU cores.

Its atoms are Fe 1 to 12, Ni 13 to 23, Zn 24 to 36 and I 37 to 108. These are the relaxed atoms nearest to the defect, and any others that moved far, with the moments that VASP found in their spheres.

| Atom | From the defect (Å) | Offset x, y, z (Å) | Moved (Å) | Moment (μB) |
|---|---|---|---|---|
| Zn32 (the defect's) | 0.00 | 0.00 0.00 0.00 | 0.03 | 0.00 |
| I88 | 2.80 | −2.02 1.15 1.57 | 0.04 | 0.08 |
| I54 | 2.83 | 2.04 −1.16 −1.57 | 0.06 | 0.08 |
| I107 | 2.83 | 2.04 1.15 1.60 | 0.06 | 0.07 |
| I41 | 2.85 | −2.03 −1.17 −1.61 | 0.09 | 0.07 |
| I52 | 2.88 | 0.02 −2.37 1.63 | 0.08 | 0.07 |
| I90 | 2.88 | 0.00 2.37 −1.64 | 0.11 | 0.07 |
| Ni22 | 4.01 | −4.01 0.01 0.01 | 0.04 | 1.45 |
| Ni15 | 4.02 | 4.02 −0.02 0.01 | 0.04 | 1.45 |
| Fe4 | 4.02 | −1.95 −3.52 0.01 | 0.03 | 3.62 |
| Fe12 | 4.02 | 1.96 3.51 0.01 | 0.04 | 3.62 |
| Fe10 | 4.09 | −2.06 3.53 −0.01 | 0.05 | 3.62 |
| Fe6 | 4.11 | 2.07 −3.55 −0.01 | 0.05 | 3.62 |
| I47 | 4.87 | −3.98 −2.30 1.61 | 0.04 | 0.11 |

VASP's levels round the last filled one were these, in eV.

```
 spin component 1
 k-point     1 :       0.1880    0.3950    0.5000
  band No.  band energies     occupation
    463       2.3602      1.00000
    464       2.3657      1.00000
    465       2.4001      1.00000
    466       2.4084      1.00000
    467       2.5204      1.00000
    468       2.5904      1.00000
    469       5.4593      0.00000
    470       5.7641      0.00000
    471       5.8918      0.00000
    472       5.9348      0.00000
    473       5.9903      0.00000
    474       6.0133      0.00000
 spin component 2
 k-point     1 :       0.1880    0.3950    0.5000
  band No.  band energies     occupation
    394       2.2349      1.00000
    395       2.2853      1.00000
    396       2.3050      1.00000
    397       2.3265      1.00000
    398       2.3467      1.00000
    399       4.1928      0.96917
    400       4.2457      0.03075
    401       4.2728      0.00007
    402       4.3036      0.00000
    403       4.3369      0.00000
    404       4.3639      0.00000
    405       4.3952      0.00000
```

The mean potential at the atoms differs from the perfect cell's so that −0.022 eV is added to each, and the perfect cell's highest filled level, 2.502 eV, is taken away. The shares are from VASP's projections on the atoms.

| Spin | Band | Level (eV) | Filling | Atoms spanned | Largest shares |
|---|---|---|---|---|---|
| up | 468 | 0.07 | 1.00 | 56.8 | I88 3%, I40 3%, I64 3% |
| up | 469 | 2.93 | 0.00 | 3.9 | Zn32 48%, I88 7%, I54 7% |
| down | 399 | 1.67 | 0.97 | 8.3 | Ni15 16%, Ni22 16%, Ni20 15% |
| down | 400 | 1.72 | 0.03 | 9.2 | Ni20 16%, Ni15 15%, Ni22 15% |

The orbital that holds the electron, or part of it, spans 8.3 atoms and lies near the conduction band's edge, so the electron has gone to the band. From this start the defect doesn't localise that carrier, so this isn't counted as a charge state of its own. The carrier is taken as free, which leaves out any weaker binding.

##### Its transition levels

Only charge 0 counts as a state of its own, so no level is found.

#### The Fe vacancy, on site Fe4

##### Charge +1

VASP printed this energy after each step of the relaxation, in eV, and then these last iterations.

```
   1 F= -.21803115E+04 E0= -.21803092E+04  d E =-.468053E-02  mag=    69.0140
   1 F= -.21807573E+04 E0= -.21807544E+04  d E =-.218076E+04  mag=    69.0027
   2 F= -.21806926E+04 E0= -.21806898E+04  d E =-.218069E+04  mag=    69.0062
   3 F= -.21808758E+04 E0= -.21808727E+04  d E =-.218088E+04  mag=    69.0062
   4 F= -.21808424E+04 E0= -.21808393E+04  d E =-.218084E+04  mag=    69.0160
   5 F= -.21809241E+04 E0= -.21809212E+04  d E =-.218092E+04  mag=    69.0059
   6 F= -.21809351E+04 E0= -.21809321E+04  d E =-.218094E+04  mag=    69.0062
   7 F= -.21809373E+04 E0= -.21809343E+04  d E =-.218094E+04  mag=    69.0048
   8 F= -.21808229E+04 E0= -.21808199E+04  d E =-.218082E+04  mag=    69.0027
   9 F= -.21809271E+04 E0= -.21809239E+04  d E =-.218093E+04  mag=    69.0044
  10 F= -.21809402E+04 E0= -.21809370E+04  d E =-.218094E+04  mag=    69.0063
  11 F= -.21809104E+04 E0= -.21809070E+04  d E =-.218091E+04  mag=    69.0056
  12 F= -.21809414E+04 E0= -.21809382E+04  d E =-.218094E+04  mag=    69.0053
  13 F= -.21809403E+04 E0= -.21809370E+04  d E =-.218094E+04  mag=    69.0066
  14 F= -.21809421E+04 E0= -.21809391E+04  d E =-.218094E+04  mag=    69.0054
   1 F= -.21809454E+04 E0= -.21809426E+04  d E =-.560445E-02  mag=    69.0055
   1 F= -.21807739E+04 E0= -.21807709E+04  d E =-.607243E-02  mag=    69.0029
   1 F= -.21808147E+04 E0= -.21808116E+04  d E =-.638733E-02  mag=    69.0033
   1 F= -.21808014E+04 E0= -.21807989E+04  d E =-.510854E-02  mag=    69.0031
   1 F= -.21806249E+04 E0= -.21806249E+04  d E =-.700717E-08  mag=    71.0001
   1 F= -.21805912E+04 E0= -.21805879E+04  d E =-.218059E+04  mag=    69.0463
   2 F= -.21808982E+04 E0= -.21808952E+04  d E =-.218090E+04  mag=    69.0095
   3 F= -.21808872E+04 E0= -.21808839E+04  d E =-.218089E+04  mag=    69.0155
   4 F= -.21809416E+04 E0= -.21809383E+04  d E =-.218094E+04  mag=    69.0031
   5 F= -.21809448E+04 E0= -.21809415E+04  d E =-.218094E+04  mag=    69.0031
   6 F= -.21809479E+04 E0= -.21809447E+04  d E =-.218095E+04  mag=    69.0018
   1 F= -.21809494E+04 E0= -.21809462E+04  d E =-.641832E-02  mag=    69.0035

       N       E                     dE             d eps       ncg     rms          rms(c)
...
DAV:   4    -0.218095766333E+04    0.41679E-01   -0.12352E-01  2256   0.692E-01    0.866E-01
DAV:   5    -0.218095299015E+04    0.46732E-02   -0.73327E-02  2296   0.394E-01    0.610E-01
DAV:   6    -0.218095034552E+04    0.26446E-02   -0.92925E-03  2480   0.278E-01    0.375E-01
DAV:   7    -0.218094974583E+04    0.59969E-03   -0.69168E-03  2200   0.174E-01    0.344E-01
DAV:   8    -0.218094940034E+04    0.34549E-03   -0.20029E-03  2088   0.132E-01    0.249E-01
DAV:   9    -0.218094937172E+04    0.28617E-04   -0.14084E-03  1992   0.834E-02
   1 F= -.21809494E+04 E0= -.21809462E+04  d E =-.641832E-02  mag=    69.0035

  free  energy   TOTEN  =     -2180.94937172 eV
  energy  without entropy=    -2180.94295340  energy(sigma->0) =    -2180.94616256
```

It started from the perfect crystal's positions, with the bonds round one or two ions bent to hold the extra charge, slightly shaken. In 27 steps F fell by 0.64 eV, E0 ended at −2180.9462 eV, and the largest force ended at 0.022 eV/Å. The cell's moment is 69.00 μB, against 72.00 without the defect. The last 8 of those steps, a run of their own, and the second sampling of k took 136 min of wall time on 16 CPU cores.

Its atoms are Fe 1 to 11, Ni 12 to 23, Zn 24 to 35 and I 36 to 107. These are the relaxed atoms nearest to the defect, and any others that moved far, with the moments that VASP found in their spheres.

| Atom | From the defect (Å) | Offset x, y, z (Å) | Moved (Å) | Moment (μB) |
|---|---|---|---|---|
| I99 | 2.81 | 2.02 1.18 1.56 | 0.06 | 0.17 |
| I89 | 2.81 | −2.02 −1.18 −1.56 | 0.08 | 0.17 |
| I106 | 2.91 | 0.05 −2.45 1.57 | 0.07 | 0.07 |
| I88 | 2.92 | −0.07 2.46 −1.58 | 0.08 | 0.07 |
| I94 | 2.93 | −2.10 1.25 1.61 | 0.08 | 0.19 |
| I100 | 2.93 | 2.09 −1.26 −1.62 | 0.07 | 0.19 |
| Fe2 | 3.84 | 3.84 −0.02 −0.02 | 0.16 | 3.89 |
| Fe10 | 3.85 | −3.85 0.02 −0.01 | 0.15 | 3.89 |
| Ni16 | 3.96 | 1.88 3.48 −0.02 | 0.07 | 1.54 |
| Ni20 | 3.96 | −1.90 −3.48 0.00 | 0.05 | 1.54 |
| Ni18 | 4.04 | −2.02 3.50 −0.01 | 0.05 | 1.54 |
| Ni14 | 4.04 | 2.01 −3.50 0.01 | 0.05 | 1.54 |
| I101 | 4.85 | 3.96 2.33 −1.57 | 0.03 | 0.20 |
| I87 | 4.85 | −3.97 −2.32 1.56 | 0.06 | 0.20 |

VASP's levels round the last filled one were these, in eV.

```
 spin component 1
 k-point     1 :       0.1880    0.3950    0.5000
  band No.  band energies     occupation
    457       2.2280      1.00000
    458       2.2377      1.00000
    459       2.2571      1.00000
    460       2.2989      1.00000
    461       2.3459      0.99985
    462       2.3817      0.85922
    463       2.4120      0.14237
    464       5.8464      0.00000
    465       5.8669      0.00000
    466       5.9383      0.00000
    467       6.0216      0.00000
    468       6.0537      0.00000
 spin component 2
 k-point     1 :       0.1880    0.3950    0.5000
  band No.  band energies     occupation
    388       2.1578      1.00000
    389       2.1808      1.00000
    390       2.2139      1.00000
    391       2.2250      1.00000
    392       2.2820      1.00000
    393       2.3548      0.99856
    394       3.2164      0.00000
    395       3.3910      0.00000
    396       3.4510      0.00000
    397       3.5071      0.00000
    398       3.5268      0.00000
    399       3.5532      0.00000
```

The mean potential at the atoms differs from the perfect cell's so that +0.110 eV is added to each, and the perfect cell's highest filled level, 2.502 eV, is taken away. The shares are from VASP's projections on the atoms.

| Spin | Band | Level (eV) | Filling | Atoms spanned | Largest shares |
|---|---|---|---|---|---|
| up | 462 | −0.01 | 0.86 | 62.2 | I88 3%, I69 3%, I57 3% |
| up | 463 | 0.02 | 0.14 | 34.6 | I106 9%, I88 8%, I99 4% |
| down | 393 | −0.04 | 1.00 | 31.1 | I69 5%, I105 5%, I57 5% |
| down | 394 | 0.82 | 0.00 | 4 | Fe2 37%, Fe10 33%, I101 5% |
| down | 395 | 1.00 | 0.00 | 4.3 | Fe10 34%, Fe2 32%, I77 4% |
| down | 396 | 1.06 | 0.00 | 4.3 | Fe10 34%, Fe2 33%, I89 5% |
| down | 397 | 1.11 | 0.00 | 3 | Fe2 42%, Fe10 39%, Ni12 5% |
| down | 398 | 1.13 | 0.00 | 3 | Fe2 43%, Fe10 37%, Ni22 5% |
| down | 399 | 1.16 | 0.00 | 2.5 | Fe2 47%, Fe10 42% |

The orbital that holds the hole, or part of it, spans 34.6 atoms and lies near the valence band's edge, so the hole has gone to the band. From this start the defect doesn't localise that carrier, so this isn't counted as a charge state of its own. The carrier is taken as free, which leaves out any weaker binding.

##### Charge 0, from Fe2

VASP printed this energy after each step of the relaxation, in eV, and then these last iterations.

```
   1 F= -.21782953E+04 E0= -.21782953E+04  d E =-.641032E-20  mag=    70.0000
   1 F= -.21784133E+04 E0= -.21784133E+04  d E =-.217841E+04  mag=    70.0000
   2 F= -.21785361E+04 E0= -.21785361E+04  d E =-.217854E+04  mag=    70.0000
   3 F= -.21785384E+04 E0= -.21785384E+04  d E =-.217854E+04  mag=    70.0000
   4 F= -.21785491E+04 E0= -.21785491E+04  d E =-.217855E+04  mag=    70.0000
   5 F= -.21785258E+04 E0= -.21785258E+04  d E =-.217853E+04  mag=    70.0000
   6 F= -.21785537E+04 E0= -.21785537E+04  d E =-.217855E+04  mag=    70.0000
   7 F= -.21785504E+04 E0= -.21785504E+04  d E =-.217855E+04  mag=    70.0000
   8 F= -.21785523E+04 E0= -.21785523E+04  d E =-.217855E+04  mag=    70.0000
   9 F= -.21785373E+04 E0= -.21785373E+04  d E =-.217854E+04  mag=    70.0000
  10 F= -.21785506E+04 E0= -.21785506E+04  d E =-.217855E+04  mag=    70.0000
  11 F= -.21780365E+04 E0= -.21780365E+04  d E =-.217804E+04  mag=    70.0000
  12 F= -.21785537E+04 E0= -.21785537E+04  d E =-.217855E+04  mag=    70.0000
   1 F= -.21785567E+04 E0= -.21785567E+04  d E =-.180929E-23  mag=    70.0000

       N       E                     dE             d eps       ncg     rms          rms(c)
DAV:   1    -0.217855669347E+04   -0.21786E+04   -0.63201E-04  1095   0.647E-02    0.119E-01
DAV:   2    -0.217855668878E+04    0.46959E-05   -0.14992E-04  1050   0.326E-02    0.907E-02
DAV:   3    -0.217855668863E+04    0.14438E-06   -0.30387E-05  1050   0.877E-03
   1 F= -.21785567E+04 E0= -.21785567E+04  d E =-.180929E-23  mag=    70.0000

  free  energy   TOTEN  =     -2178.55668863 eV
  energy  without entropy=    -2178.55668863  energy(sigma->0) =    -2178.55668863
```

It has 2 holes more than the nominal charges would give. It started from PET-OMat's structure, with the bonds round one or two ions bent to hold the extra charge, slightly shaken. In 14 steps F fell by 0.26 eV, E0 ended at −2178.5567 eV, and the largest force ended at 0.049 eV/Å. The cell's moment is 70.00 μB, against 72.00 without the defect. The relaxation and the second sampling of k took 180 min of wall time on 60 CPU cores.

Its atoms are Fe 1 to 11, Ni 12 to 23, Zn 24 to 35 and I 36 to 107. These are the relaxed atoms nearest to the defect, and any others that moved far, with the moments that VASP found in their spheres.

| Atom | From the defect (Å) | Offset x, y, z (Å) | Moved (Å) | Moment (μB) |
|---|---|---|---|---|
| I76 | 2.86 | −2.03 −1.19 −1.62 | 0.06 | 0.20 |
| I94 | 2.87 | 2.04 1.19 1.63 | 0.08 | 0.21 |
| I77 | 2.89 | −0.02 2.46 −1.53 | 0.08 | 0.14 |
| I75 | 2.89 | −2.07 1.23 1.60 | 0.04 | 0.20 |
| I87 | 2.89 | 0.05 −2.44 1.55 | 0.06 | 0.13 |
| I89 | 2.90 | 2.12 −1.20 −1.57 | 0.08 | 0.20 |
| Fe8 | 3.81 | −3.81 0.01 −0.02 | 0.19 | 3.90 |
| Fe11 | 3.85 | 3.85 0.01 0.06 | 0.16 | 3.89 |
| Ni22 | 3.95 | −1.89 −3.47 0.01 | 0.06 | 1.54 |
| Ni18 | 3.97 | 1.91 3.48 0.02 | 0.03 | 1.54 |
| Ni12 | 4.02 | −1.99 3.50 0.00 | 0.08 | 1.54 |
| Ni20 | 4.02 | 2.02 −3.48 0.01 | 0.05 | 1.54 |
| I82 | 4.84 | −3.95 −2.30 1.58 | 0.07 | 0.20 |
| I88 | 4.84 | 3.96 2.30 −1.57 | 0.08 | 0.20 |

VASP's levels round the last filled one were these, in eV.

```
 spin component 1
 k-point     1 :       0.1880    0.3950    0.5000
  band No.  band energies     occupation
    458       2.2762      1.00000
    459       2.3052      1.00000
    460       2.3223      1.00000
    461       2.3551      1.00000
    462       2.4067      1.00000
    463       2.5127      1.00000
    464       5.7892      0.00000
    465       5.9047      0.00000
    466       5.9571      0.00000
    467       6.0291      0.00000
    468       6.1150      0.00000
    469       6.1236      0.00000
 spin component 2
 k-point     1 :       0.1880    0.3950    0.5000
  band No.  band energies     occupation
    388       2.1842      1.00000
    389       2.1996      1.00000
    390       2.2406      1.00000
    391       2.2812      1.00000
    392       2.3497      1.00000
    393       2.4165      1.00000
    394       3.3295      0.00000
    395       3.4773      0.00000
    396       3.5505      0.00000
    397       3.5848      0.00000
    398       3.5996      0.00000
    399       3.6191      0.00000
```

The mean potential at the atoms differs from the perfect cell's so that +0.088 eV is added to each, and the perfect cell's highest filled level, 2.502 eV, is taken away. The shares are from VASP's projections on the atoms.

| Spin | Band | Level (eV) | Filling | Atoms spanned | Largest shares |
|---|---|---|---|---|---|
| up | 463 | 0.10 | 1.00 | 15.2 | I77 15%, I87 15%, I76 6% |
| up | 464 | 3.37 | 0.00 | 42.9 | Fe8 7%, Fe11 7%, Fe4 5% |
| down | 393 | 0.00 | 1.00 | 7.9 | I77 31%, I87 15%, I52 4% |
| down | 394 | 0.92 | 0.00 | 3.9 | Fe8 35%, Fe11 35%, I82 4% |
| down | 395 | 1.06 | 0.00 | 4.1 | Fe11 35%, Fe8 34%, I106 4% |
| down | 396 | 1.14 | 0.00 | 3.8 | Fe8 36%, Fe11 36%, Ni14 4% |
| down | 397 | 1.17 | 0.00 | 3 | Fe11 42%, Fe8 39% |
| down | 398 | 1.19 | 0.00 | 2.7 | Fe8 46%, Fe11 40% |
| down | 399 | 1.20 | 0.00 | 3 | Fe11 42%, Fe8 39%, Ni16 4% |

E_defect − E_perfect = −2178.5567 − (−2193.7874) = 15.231 eV.

With the second sampling of k the same atoms gave this.

```
   1 F= -.21785235E+04 E0= -.21785235E+04  d E =-.279945E-15  mag=    70.0000
```

There the difference is −2178.5235 − (−2193.8189) = 15.295 eV. The error bar is √(0.065² + 0.004²), which is rounded to 0.07 eV.

Against the pure elements, with E_F = 0, E_f = 15.231 + (−12.580) = 2.65 ± 0.07 eV. It becomes 2.65 + (−1.84) = 0.81 eV when I-rich and 2.65 + (−0.35) = 2.30 eV when I-poor.

##### Charge 0, another start

VASP printed this energy after each step of the relaxation, in eV, and then these last iterations.

```
   1 F= -.21776850E+04 E0= -.21776850E+04  d E =-.207097E-15  mag=    69.9994
   1 F= -.21783208E+04 E0= -.21783208E+04  d E =-.217832E+04  mag=    70.0000
   2 F= -.21784215E+04 E0= -.21784215E+04  d E =-.217842E+04  mag=    70.0000
   3 F= -.21784590E+04 E0= -.21784590E+04  d E =-.217846E+04  mag=    70.0000
   4 F= -.21784782E+04 E0= -.21784782E+04  d E =-.217848E+04  mag=    70.0000
   5 F= -.21784817E+04 E0= -.21784817E+04  d E =-.217848E+04  mag=    70.0000
   6 F= -.21784791E+04 E0= -.21784791E+04  d E =-.217848E+04  mag=    70.0000
   7 F= -.21784835E+04 E0= -.21784835E+04  d E =-.217848E+04  mag=    70.0000
   1 F= -.21784880E+04 E0= -.21784880E+04  d E =-.484015E-20  mag=    70.0000
   1 F= -.21781569E+04 E0= -.21781569E+04  d E =-.354999E-21  mag=    69.9997
   1 F= -.21785031E+04 E0= -.21785031E+04  d E =-.180584E-24  mag=    70.0044

       N       E                     dE             d eps       ncg     rms          rms(c)
...
DAV:  21    -0.217851759389E+04    0.35596E-02   -0.10272E-03  1890   0.310E-01    0.666E-01
DAV:  22    -0.217850787118E+04    0.97227E-02   -0.73641E-03  2985   0.956E-01    0.421E-01
DAV:  23    -0.217850404005E+04    0.38311E-02   -0.13730E-02  2655   0.603E-01    0.406E-01
DAV:  24    -0.217850330759E+04    0.73246E-03   -0.10776E-02  2640   0.325E-01    0.275E-01
DAV:  25    -0.217850324009E+04    0.67493E-04   -0.43166E-03  2340   0.159E-01    0.218E-01
DAV:  26    -0.217850305848E+04    0.18162E-03   -0.54386E-04  1515   0.137E-01
   1 F= -.21785031E+04 E0= -.21785031E+04  d E =-.180584E-24  mag=    70.0044

  free  energy   TOTEN  =     -2178.50305848 eV
  energy  without entropy=    -2178.50305848  energy(sigma->0) =    -2178.50305848
```

It has 2 holes more than the nominal charges would give. It started from PET-MAD's structure, with the bonds round one or two ions bent to hold the extra charge, slightly shaken. In 11 steps F fell by 0.82 eV, E0 ended at −2178.5031 eV, and the largest force ended at 0.040 eV/Å. The cell's moment is 70.00 μB, against 72.00 without the defect. The relaxation and the second sampling of k took 145 min of wall time on 60 CPU cores.

Its atoms are Fe 1 to 11, Ni 12 to 23, Zn 24 to 35 and I 36 to 107. These are the relaxed atoms nearest to the defect, and any others that moved far, with the moments that VASP found in their spheres.

| Atom | From the defect (Å) | Offset x, y, z (Å) | Moved (Å) | Moment (μB) |
|---|---|---|---|---|
| I89 | 2.82 | −2.02 −1.20 −1.57 | 0.06 | 0.20 |
| I99 | 2.82 | 2.02 1.19 1.57 | 0.06 | 0.20 |
| I94 | 2.91 | −2.09 1.24 1.60 | 0.06 | 0.20 |
| I100 | 2.92 | 2.09 −1.26 −1.61 | 0.07 | 0.20 |
| I106 | 2.92 | 0.05 −2.47 1.56 | 0.08 | 0.14 |
| I88 | 2.93 | −0.07 2.46 −1.60 | 0.08 | 0.13 |
| Fe2 | 3.82 | 3.82 −0.02 0.00 | 0.18 | 3.89 |
| Fe10 | 3.82 | −3.82 0.00 −0.01 | 0.18 | 3.89 |
| Ni16 | 3.96 | 1.89 3.48 −0.05 | 0.08 | 1.55 |
| Ni20 | 3.97 | −1.89 −3.49 0.02 | 0.05 | 1.55 |
| Ni18 | 4.04 | −2.01 3.50 −0.04 | 0.07 | 1.55 |
| Ni14 | 4.04 | 2.01 −3.51 0.03 | 0.05 | 1.55 |
| I101 | 4.85 | 3.96 2.31 −1.57 | 0.05 | 0.20 |
| I87 | 4.85 | −3.96 −2.33 1.57 | 0.05 | 0.20 |

VASP's levels round the last filled one were these, in eV.

```
 spin component 1
 k-point     1 :       0.1880    0.3950    0.5000
  band No.  band energies     occupation
    458       2.2731      1.00000
    459       2.3020      1.00000
    460       2.3307      1.00000
    461       2.3751      1.00000
    462       2.3957      1.00000
    463       2.5329      1.00000
    464       5.8425      0.00000
    465       5.9335      0.00000
    466       5.9585      0.00000
    467       6.0032      0.00000
    468       6.0597      0.00000
    469       6.1153      0.00000
 spin component 2
 k-point     1 :       0.1880    0.3950    0.5000
  band No.  band energies     occupation
    388       2.1687      1.00000
    389       2.1946      1.00000
    390       2.2602      1.00000
    391       2.2980      1.00000
    392       2.3774      1.00000
    393       2.4426      1.00000
    394       3.3438      0.00000
    395       3.5130      0.00000
    396       3.5883      0.00000
    397       3.6186      0.00000
    398       3.6325      0.00000
    399       3.6488      0.00000
```

The mean potential at the atoms differs from the perfect cell's so that +0.089 eV is added to each, and the perfect cell's highest filled level, 2.502 eV, is taken away. The shares are from VASP's projections on the atoms.

| Spin | Band | Level (eV) | Filling | Atoms spanned | Largest shares |
|---|---|---|---|---|---|
| up | 463 | 0.12 | 1.00 | 14 | I106 16%, I88 15%, I89 6% |
| up | 464 | 3.43 | 0.00 | 49.9 | Zn34 4%, Zn26 4%, Zn30 4% |
| down | 393 | 0.03 | 1.00 | 9.4 | I106 24%, I88 20%, I99 4% |
| down | 394 | 0.93 | 0.00 | 3.9 | Fe2 36%, Fe10 34%, I101 4% |
| down | 395 | 1.10 | 0.00 | 4.2 | Fe10 34%, Fe2 33%, I77 4% |
| down | 396 | 1.18 | 0.00 | 3.9 | Fe10 35%, Fe2 35%, I89 4% |
| down | 397 | 1.21 | 0.00 | 2.9 | Fe2 49%, Fe10 33%, Ni22 3% |
| down | 398 | 1.22 | 0.00 | 2.7 | Fe2 49%, Fe10 37% |
| down | 399 | 1.24 | 0.00 | 2.9 | Fe10 44%, Fe2 39%, Ni12 4% |

E_defect − E_perfect = −2178.5031 − (−2193.7874) = 15.284 eV.

With the second sampling of k the same atoms gave this.

```
   1 F= -.21784906E+04 E0= -.21784906E+04  d E =-.323350E-14  mag=    70.0000
```

There the difference is −2178.4906 − (−2193.8189) = 15.328 eV. The error bar is √(0.044² + 0.002²), which is rounded to 0.05 eV.

Against the pure elements, with E_F = 0, E_f = 15.284 + (−12.580) = 2.70 ± 0.05 eV. It becomes 2.70 + (−1.84) = 0.87 eV when I-rich and 2.70 + (−0.35) = 2.35 eV when I-poor. The first start shown for this charge has a formation energy lower by 0.054 eV, and that one counts.

##### Charge 0, another start, from the atoms of charge −1

VASP printed this energy after each step of the relaxation, in eV, and then these last iterations.

```
   1 F= -.21782464E+04 E0= -.21782464E+04  d E =-.167512E-04  mag=    68.0000
   1 F= -.21782706E+04 E0= -.21782706E+04  d E =-.217827E+04  mag=    68.0000
   2 F= -.21782781E+04 E0= -.21782781E+04  d E =-.217828E+04  mag=    68.0000
   3 F= -.21782834E+04 E0= -.21782834E+04  d E =-.217828E+04  mag=    68.0000
   4 F= -.21782859E+04 E0= -.21782859E+04  d E =-.217829E+04  mag=    68.0000
   5 F= -.21782854E+04 E0= -.21782854E+04  d E =-.217829E+04  mag=    68.0000
   6 F= -.21782843E+04 E0= -.21782843E+04  d E =-.217828E+04  mag=    68.0000
   7 F= -.21782873E+04 E0= -.21782873E+04  d E =-.217829E+04  mag=    68.0000
   8 F= -.21782800E+04 E0= -.21782800E+04  d E =-.217828E+04  mag=    68.0000
   9 F= -.21782864E+04 E0= -.21782864E+04  d E =-.217829E+04  mag=    68.0000
  10 F= -.21782561E+04 E0= -.21782561E+04  d E =-.217826E+04  mag=    68.0000
  11 F= -.21782899E+04 E0= -.21782899E+04  d E =-.217829E+04  mag=    68.0000
  12 F= -.21782912E+04 E0= -.21782912E+04  d E =-.217829E+04  mag=    68.0000
   1 F= -.21782920E+04 E0= -.21782920E+04  d E =-.383634E-05  mag=    68.0000
   1 F= -.21782052E+04 E0= -.21782052E+04  d E =-.973539E-06  mag=    68.0000
   1 F= -.21782893E+04 E0= -.21782893E+04  d E =-.375031E-05  mag=    68.0000

       N       E                     dE             d eps       ncg     rms          rms(c)
DAV:   1    -0.217828932779E+04   -0.21783E+04   -0.47869E-04  1140   0.585E-02    0.705E-02
DAV:   2    -0.217828933720E+04   -0.94027E-05   -0.12837E-04  1050   0.298E-02    0.483E-02
DAV:   3    -0.217828933995E+04   -0.27534E-05   -0.32168E-05  1005   0.109E-02
   1 F= -.21782893E+04 E0= -.21782893E+04  d E =-.375031E-05  mag=    68.0000

  free  energy   TOTEN  =     -2178.28933995 eV
  energy  without entropy=    -2178.28933620  energy(sigma->0) =    -2178.28933807
```

It has 2 holes more than the nominal charges would give. It started from an earlier relaxed structure of charge −1, whose atoms had ended in other places. In 16 steps F fell by 0.04 eV, E0 ended at −2178.2893 eV, and the largest force ended at 0.087 eV/Å. The cell's moment is 68.00 μB, against 72.00 without the defect. The relaxation took 390 min of wall time on 60 CPU cores.

Its atoms are Fe 1 to 11, Ni 12 to 23, Zn 24 to 35 and I 36 to 107. These are the relaxed atoms nearest to the defect, and any others that moved far, with the moments that VASP found in their spheres.

| Atom | From the defect (Å) | Offset x, y, z (Å) | Moved (Å) | Moment (μB) |
|---|---|---|---|---|
| I99 | 2.80 | 2.02 1.15 1.56 | 0.08 | 0.16 |
| I89 | 2.81 | −1.99 −1.21 −1.58 | 0.03 | 0.02 |
| I88 | 2.90 | −0.07 2.43 −1.58 | 0.05 | 0.02 |
| I106 | 2.91 | 0.07 −2.46 1.56 | 0.07 | 0.07 |
| I100 | 2.95 | 2.10 −1.27 −1.64 | 0.09 | 0.18 |
| I94 | 2.95 | −2.08 1.29 1.65 | 0.11 | 0.08 |
| Fe2 | 3.85 | 3.85 −0.04 −0.02 | 0.15 | 3.89 |
| Fe10 | 3.87 | −3.86 0.04 0.01 | 0.15 | 3.61 |
| Ni20 | 3.93 | −1.91 −3.44 0.00 | 0.08 | 1.53 |
| Ni16 | 3.94 | 1.91 3.45 0.00 | 0.05 | 1.53 |
| Ni18 | 4.03 | −2.04 3.47 0.01 | 0.04 | 1.54 |
| Ni14 | 4.05 | 2.03 −3.50 0.00 | 0.03 | 1.54 |
| I101 | 4.85 | 3.97 2.30 −1.56 | 0.06 | 0.19 |
| I87 | 4.87 | −3.96 −2.36 1.57 | 0.03 | 0.12 |

VASP's levels round the last filled one were these, in eV.

```
 spin component 1
 k-point     1 :       0.1880    0.3950    0.5000
  band No.  band energies     occupation
    457       2.2601      1.00000
    458       2.3001      1.00000
    459       2.3140      1.00000
    460       2.3480      1.00000
    461       2.3874      1.00000
    462       2.4259      0.99997
    463       2.5391      0.00003
    464       5.8421      0.00000
    465       5.9405      0.00000
    466       5.9718      0.00000
    467       6.0198      0.00000
    468       6.0696      0.00000
 spin component 2
 k-point     1 :       0.1880    0.3950    0.5000
  band No.  band energies     occupation
    389       2.1585      1.00000
    390       2.1799      1.00000
    391       2.2112      1.00000
    392       2.2464      1.00000
    393       2.3069      1.00000
    394       2.3479      1.00000
    395       3.3939      0.00000
    396       3.5468      0.00000
    397       3.5906      0.00000
    398       3.6137      0.00000
    399       3.6460      0.00000
    400       4.0804      0.00000
```

The mean potential at the atoms differs from the perfect cell's so that +0.078 eV is added to each, and the perfect cell's highest filled level, 2.502 eV, is taken away. The shares are from VASP's projections on the atoms.

| Spin | Band | Level (eV) | Filling | Atoms spanned | Largest shares |
|---|---|---|---|---|---|
| up | 462 | 0.00 | 1.00 | 34.8 | I66 5%, I90 5%, I96 5% |
| up | 463 | 0.12 | 0.00 | 18.6 | I88 13%, I89 12%, I106 7% |
| down | 394 | −0.08 | 1.00 | 12.7 | Fe10 17%, I94 16%, I89 12% |
| down | 395 | 0.97 | 0.00 | 2.1 | Fe2 67%, I101 10%, I39 9% |
| down | 396 | 1.12 | 0.00 | 2.1 | Fe2 68%, I100 8%, I99 7% |
| down | 397 | 1.17 | 0.00 | 1.3 | Fe2 87%, Ni16 3%, Ni12 3% |
| down | 398 | 1.19 | 0.00 | 1.3 | Fe2 87%, I100 3% |
| down | 399 | 1.22 | 0.00 | 1.4 | Fe2 86% |

E_defect − E_perfect = −2178.2893 − (−2193.7874) = 15.498 eV.

The error bar lacks the part for the sampling of k, which wasn't measured. The error bar is √(0.000² + 0.009²), which is rounded to 0.01 eV.

Against the pure elements, with E_F = 0, E_f = 15.498 + (−12.580) = 2.92 ± 0.01 eV. It becomes 2.92 + (−1.84) = 1.08 eV when I-rich and 2.92 + (−0.35) = 2.56 eV when I-poor. The first start shown for this charge has a formation energy lower by 0.267 eV, and that one counts.

##### Charge −1

VASP printed this energy after each step of the relaxation, in eV, and then these last iterations.

```
   1 F= -.21753550E+04 E0= -.21753550E+04  d E =-.433168E-14  mag=    69.0000
   1 F= -.21755604E+04 E0= -.21755604E+04  d E =-.217556E+04  mag=    69.0000
   2 F= -.21756557E+04 E0= -.21756557E+04  d E =-.217566E+04  mag=    69.0000
   3 F= -.21756764E+04 E0= -.21756764E+04  d E =-.217568E+04  mag=    69.0000
   4 F= -.21756845E+04 E0= -.21756845E+04  d E =-.217568E+04  mag=    69.0000
   5 F= -.21756866E+04 E0= -.21756866E+04  d E =-.217569E+04  mag=    69.0000
   6 F= -.21756890E+04 E0= -.21756890E+04  d E =-.217569E+04  mag=    69.0000
   7 F= -.21756864E+04 E0= -.21756864E+04  d E =-.217569E+04  mag=    69.0000
   8 F= -.21756898E+04 E0= -.21756898E+04  d E =-.217569E+04  mag=    69.0000
   9 F= -.21756795E+04 E0= -.21756795E+04  d E =-.217568E+04  mag=    69.0000
  10 F= -.21756904E+04 E0= -.21756904E+04  d E =-.217569E+04  mag=    69.0000
   1 F= -.21756900E+04 E0= -.21756900E+04  d E =-.609036E-15  mag=    69.0000

       N       E                     dE             d eps       ncg     rms          rms(c)
DAV:   1    -0.217569001122E+04   -0.21757E+04   -0.19375E-04  1245   0.418E-02    0.445E-02
DAV:   2    -0.217569001586E+04   -0.46422E-05   -0.62207E-05  1065   0.261E-02    0.325E-02
DAV:   3    -0.217569001872E+04   -0.28545E-05   -0.18286E-05  1050   0.986E-03    0.393E-02
DAV:   4    -0.217569001543E+04    0.32838E-05   -0.88750E-06  1050   0.146E-02
   1 F= -.21756900E+04 E0= -.21756900E+04  d E =-.609036E-15  mag=    69.0000

  free  energy   TOTEN  =     -2175.69001543 eV
  energy  without entropy=    -2175.69001543  energy(sigma->0) =    -2175.69001543
```

It has 1 hole more than the nominal charges would give. It started from the perfect crystal's positions, with the bonds round one or two ions bent to hold the extra charge, slightly shaken. In 12 steps F fell by 0.34 eV, E0 ended at −2175.6900 eV, and the largest force ended at 0.026 eV/Å. The cell's moment is 69.00 μB, against 72.00 without the defect. The relaxation and the second sampling of k took 183 min of wall time on 60 CPU cores.

Its atoms are Fe 1 to 11, Ni 12 to 23, Zn 24 to 35 and I 36 to 107. These are the relaxed atoms nearest to the defect, and any others that moved far, with the moments that VASP found in their spheres.

| Atom | From the defect (Å) | Offset x, y, z (Å) | Moved (Å) | Moment (μB) |
|---|---|---|---|---|
| I99 | 2.82 | 2.02 1.18 1.57 | 0.07 | 0.20 |
| I89 | 2.83 | −1.98 −1.23 −1.61 | 0.04 | 0.11 |
| I106 | 2.91 | 0.06 −2.46 1.56 | 0.07 | 0.13 |
| I88 | 2.91 | −0.05 2.45 −1.58 | 0.07 | 0.13 |
| I100 | 2.92 | 2.09 −1.23 −1.61 | 0.07 | 0.19 |
| I94 | 2.93 | −2.08 1.26 1.64 | 0.08 | 0.12 |
| Fe10 | 3.84 | −3.84 0.01 −0.03 | 0.17 | 3.62 |
| Fe2 | 3.85 | 3.85 −0.01 0.00 | 0.16 | 3.89 |
| Ni20 | 3.92 | −1.90 −3.42 −0.03 | 0.09 | 1.54 |
| Ni16 | 3.95 | 1.90 3.47 −0.02 | 0.05 | 1.54 |
| Ni18 | 4.00 | −2.02 3.45 0.00 | 0.07 | 1.55 |
| Ni14 | 4.04 | 2.01 −3.50 0.01 | 0.05 | 1.54 |
| I101 | 4.85 | 3.96 2.31 −1.56 | 0.05 | 0.19 |
| I87 | 4.87 | −3.95 −2.38 1.56 | 0.02 | 0.14 |

VASP's levels round the last filled one were these, in eV.

```
 spin component 1
 k-point     1 :       0.1880    0.3950    0.5000
  band No.  band energies     occupation
    458       2.5321      1.00000
    459       2.5812      1.00000
    460       2.6257      1.00000
    461       2.6550      1.00000
    462       2.6983      1.00000
    463       2.8464      1.00000
    464       5.7037      0.00000
    465       5.8479      0.00000
    466       5.8877      0.00000
    467       5.9561      0.00000
    468       5.9726      0.00000
    469       6.0147      0.00000
 spin component 2
 k-point     1 :       0.1880    0.3950    0.5000
  band No.  band energies     occupation
    389       2.3732      1.00000
    390       2.4279      1.00000
    391       2.5070      1.00000
    392       2.6344      1.00000
    393       2.7208      1.00000
    394       2.7613      1.00000
    395       3.6684      0.00000
    396       3.8421      0.00000
    397       3.8527      0.00000
    398       3.8741      0.00000
    399       3.9270      0.00000
    400       4.0438      0.00000
```

The mean potential at the atoms differs from the perfect cell's so that +0.057 eV is added to each, and the perfect cell's highest filled level, 2.502 eV, is taken away. The shares are from VASP's projections on the atoms.

| Spin | Band | Level (eV) | Filling | Atoms spanned | Largest shares |
|---|---|---|---|---|---|
| up | 459 | 0.14 | 1.00 | 17.1 | I94 14%, I89 11%, I88 7% |
| up | 460 | 0.18 | 1.00 | 12.4 | I89 18%, I94 14%, I106 13% |
| up | 461 | 0.21 | 1.00 | 11.8 | I94 17%, I106 16%, I88 12% |
| up | 462 | 0.25 | 1.00 | 7.8 | I89 28%, I106 19%, I70 5% |
| up | 463 | 0.40 | 1.00 | 11.9 | I89 19%, I88 15%, I106 10% |
| up | 464 | 3.26 | 0.00 | 37.2 | Zn26 5%, Zn24 5%, Zn30 5% |
| down | 392 | 0.19 | 1.00 | 6.1 | I94 30%, I88 22%, I106 12% |
| down | 393 | 0.28 | 1.00 | 7.5 | I89 25%, I106 21%, Fe10 14% |
| down | 394 | 0.32 | 1.00 | 10.4 | I89 21%, I88 15%, Fe10 11% |
| down | 395 | 1.22 | 0.00 | 2.2 | Fe2 67%, I101 9%, I39 9% |
| down | 396 | 1.40 | 0.00 | 2.2 | Fe2 67%, I100 7%, I99 6% |
| down | 397 | 1.41 | 0.00 | 1.4 | Fe2 85%, Ni16 3% |
| down | 398 | 1.43 | 0.00 | 1.3 | Fe2 87%, I100 3% |
| down | 399 | 1.48 | 0.00 | 1.4 | Fe2 84%, Ni14 3% |

VASP's potentials at the atoms were these, in eV.

```
       1 -52.1134       2 -53.8061       3 -52.1071       4 -51.7118       5 -52.1230
       6 -51.7626       7 -52.1102       8 -51.6679       9 -52.1212      10 -51.4840
      11 -52.1080      12 -94.4375      13 -94.7024      14 -94.2538      15 -94.7049
      16 -94.2817      17 -94.7051      18 -94.1684      19 -94.7093      20 -94.0827
      21 -94.6954      22 -94.3907      23 -94.7115      24 -41.8568      25 -41.8124
      26 -41.8519      27 -41.7878      28 -41.8546      29 -41.8022      30 -41.8456
      31 -41.7882      32 -41.8473      33 -41.7759      34 -41.8462      35 -41.8007
      36 -97.6861      37 -97.6859      38 -97.7027      39 -97.6618      40 -97.2672
      41 -97.5473      42 -97.6944      43 -97.6081      44 -97.7274      45 -97.7314
      46 -97.4936      47 -97.7002      48 -97.7186      49 -97.6509      50 -97.6934
      51 -97.2303      52 -97.2621      53 -97.2595      54 -97.6630      55 -97.6144
      56 -97.7141      57 -97.7251      58 -97.2885      59 -97.6648      60 -97.6878
      61 -97.6762      62 -97.7016      63 -97.2972      64 -97.2831      65 -97.3223
      66 -97.6917      67 -97.6009      68 -97.7209      69 -97.7261      70 -97.3005
      71 -97.7003      72 -97.7198      73 -97.6421      74 -97.6954      75 -97.2829
      76 -97.2370      77 -97.2706      78 -97.6633      79 -97.5959      80 -97.7028
      81 -97.7226      82 -97.2839      83 -97.6699      84 -97.6883      85 -97.6643
      86 -97.6913      87 -97.2192      88 -96.6163      89 -96.5056      90 -97.6993
      91 -97.5710      92 -97.7023      93 -97.6934      94 -96.6636      95 -97.6998
      96 -97.7213      97 -97.6330      98 -97.6872      99 -97.1584     100 -97.1417
     101 -97.6690     102 -97.6355     103 -97.5747     104 -97.7162     105 -97.7274
     106 -96.6016     107 -97.6674
```

The point-charge model gives +0.142 eV for the images. Beyond 6.89 Å the 63 far atoms' potentials differ from the model's by +0.047 V, with a scatter of 0.043 V. So E_corr = 0.142 − (−1)(0.047) = +0.189 eV.

E_defect − E_perfect = −2175.6900 − (−2193.7874) = 18.097 eV.

With the second sampling of k the same atoms gave this.

```
   1 F= -.21756511E+04 E0= -.21756511E+04  d E =-.597480E-16  mag=    69.0000
```

There the difference is −2175.6511 − (−2193.8189) = 18.168 eV. The error bar is √(0.070² + 0.043² + 0.002²), which is rounded to 0.08 eV.

Against the pure elements, with E_F = 0, E_f = 18.097 + (0.189) + (−12.580) + (−1)(2.486) = 3.22 ± 0.08 eV. It becomes 3.22 + (−1.84) = 1.38 eV when I-rich and 3.22 + (−0.35) = 2.87 eV when I-poor.

Another start, from the atoms of charge 0, ended at nearly the same energy, in 197 min of wall time on 60 CPU cores.

```
1 F= -.21756908E+04 E0= -.21756908E+04  d E =-.401562E-13  mag=    69.0000
```

##### Charge −1, another start, from the atoms of charge −2

VASP printed this energy after each step of the relaxation, in eV, and then these last iterations.

```
   1 F= -.21755803E+04 E0= -.21755803E+04  d E =-.529115E-09  mag=    67.0000
   1 F= -.21755927E+04 E0= -.21755927E+04  d E =-.217559E+04  mag=    67.0000
   2 F= -.21755929E+04 E0= -.21755929E+04  d E =-.217559E+04  mag=    67.0000
   3 F= -.21755937E+04 E0= -.21755937E+04  d E =-.217559E+04  mag=    67.0000
   4 F= -.21755922E+04 E0= -.21755922E+04  d E =-.217559E+04  mag=    67.0000
   5 F= -.21755942E+04 E0= -.21755942E+04  d E =-.217559E+04  mag=    67.0000
   6 F= -.21755944E+04 E0= -.21755944E+04  d E =-.217559E+04  mag=    67.0000
   7 F= -.21755947E+04 E0= -.21755947E+04  d E =-.217559E+04  mag=    67.0000
   8 F= -.21755831E+04 E0= -.21755831E+04  d E =-.217558E+04  mag=    67.0000
   9 F= -.21755896E+04 E0= -.21755896E+04  d E =-.217559E+04  mag=    67.0000
  10 F= -.21755584E+04 E0= -.21755584E+04  d E =-.217556E+04  mag=    67.0000
  11 F= -.21755987E+04 E0= -.21755987E+04  d E =-.217560E+04  mag=    67.0000
  12 F= -.21755991E+04 E0= -.21755991E+04  d E =-.217560E+04  mag=    67.0000
   1 F= -.21756005E+04 E0= -.21756005E+04  d E =-.388629E-10  mag=    67.0000

       N       E                     dE             d eps       ncg     rms          rms(c)
DAV:   1    -0.217560046176E+04   -0.21756E+04   -0.81950E-05   960   0.367E-02    0.350E-02
DAV:   2    -0.217560046420E+04   -0.24404E-05   -0.30267E-05   960   0.115E-02    0.259E-02
DAV:   3    -0.217560046475E+04   -0.55197E-06   -0.70516E-06   960   0.467E-03
   1 F= -.21756005E+04 E0= -.21756005E+04  d E =-.388629E-10  mag=    67.0000

  free  energy   TOTEN  =     -2175.60046475 eV
  energy  without entropy=    -2175.60046475  energy(sigma->0) =    -2175.60046475
```

It has 1 hole more than the nominal charges would give. It started from an earlier relaxed structure of charge −2, whose atoms had ended in other places. In 14 steps F fell by 0.02 eV, E0 ended at −2175.6005 eV, and the largest force ended at 0.032 eV/Å. The cell's moment is 67.00 μB, against 72.00 without the defect. The relaxation and the second sampling of k took 244 min of wall time on 60 CPU cores.

Its atoms are Fe 1 to 11, Ni 12 to 23, Zn 24 to 35 and I 36 to 107. These are the relaxed atoms nearest to the defect, and any others that moved far, with the moments that VASP found in their spheres.

| Atom | From the defect (Å) | Offset x, y, z (Å) | Moved (Å) | Moment (μB) |
|---|---|---|---|---|
| I87 | 2.87 | 0.06 −2.43 1.53 | 0.06 | 0.05 |
| I77 | 2.87 | −0.05 2.43 −1.53 | 0.04 | 0.06 |
| I94 | 2.88 | 2.01 1.25 1.65 | 0.07 | 0.03 |
| I76 | 2.91 | −2.02 −1.25 −1.67 | 0.10 | 0.02 |
| I89 | 2.93 | 2.10 −1.24 −1.61 | 0.07 | 0.09 |
| I75 | 2.93 | −2.09 1.26 1.62 | 0.07 | 0.09 |
| Fe8 | 3.85 | −3.85 0.02 −0.04 | 0.15 | 3.61 |
| Fe11 | 3.87 | 3.87 −0.01 0.05 | 0.13 | 3.61 |
| Ni22 | 3.93 | −1.91 −3.44 −0.04 | 0.08 | 1.53 |
| Ni18 | 3.94 | 1.91 3.44 0.03 | 0.06 | 1.53 |
| Ni12 | 4.02 | −2.03 3.47 0.01 | 0.05 | 1.54 |
| Ni20 | 4.02 | 2.04 −3.46 −0.02 | 0.06 | 1.54 |
| I82 | 4.86 | −3.94 −2.37 1.56 | 0.02 | 0.12 |
| I88 | 4.86 | 3.94 2.36 −1.57 | 0.02 | 0.11 |

VASP's levels round the last filled one were these, in eV.

```
 spin component 1
 k-point     1 :       0.1880    0.3950    0.5000
  band No.  band energies     occupation
    457       2.5030      1.00000
    458       2.5261      1.00000
    459       2.5788      1.00000
    460       2.5883      1.00000
    461       2.6181      1.00000
    462       2.6455      1.00000
    463       2.8221      0.00000
    464       5.7082      0.00000
    465       5.8519      0.00000
    466       5.8738      0.00000
    467       5.9591      0.00000
    468       5.9685      0.00000
 spin component 2
 k-point     1 :       0.1880    0.3950    0.5000
  band No.  band energies     occupation
    390       2.3508      1.00000
    391       2.4026      1.00000
    392       2.4675      1.00000
    393       2.4976      1.00000
    394       2.5632      1.00000
    395       2.6028      1.00000
    396       4.0427      0.00000
    397       4.0475      0.00000
    398       4.0503      0.00000
    399       4.1065      0.00000
    400       4.1078      0.00000
    401       4.1312      0.00000
```

The mean potential at the atoms differs from the perfect cell's so that +0.047 eV is added to each, and the perfect cell's highest filled level, 2.502 eV, is taken away. The shares are from VASP's projections on the atoms.

| Spin | Band | Level (eV) | Filling | Atoms spanned | Largest shares |
|---|---|---|---|---|---|
| up | 459 | 0.12 | 1.00 | 18.7 | I87 14%, I76 10%, I51 6% |
| up | 460 | 0.13 | 1.00 | 15.6 | I77 13%, I94 12%, I89 11% |
| up | 461 | 0.16 | 1.00 | 16.1 | I94 15%, I76 11%, I89 8% |
| up | 462 | 0.19 | 1.00 | 18.9 | I75 10%, I89 10%, I77 8% |
| up | 463 | 0.37 | 0.00 | 19.9 | I94 10%, I76 10%, I87 9% |
| down | 394 | 0.11 | 1.00 | 10 | I89 22%, I75 14%, I94 11% |
| down | 395 | 0.15 | 1.00 | 15.5 | Fe11 13%, Fe8 12%, I77 10% |
| down | 396 | 1.59 | 0.00 | 6.6 | Ni23 26%, Ni15 19%, Ni19 17% |

VASP's potentials at the atoms were these, in eV.

```
       1 -52.1242       2 -51.7876       3 -52.1042       4 -51.8026       5 -52.1167
       6 -51.7894       7 -52.1032       8 -51.5963       9 -52.1238      10 -52.1028
      11 -51.5877      12 -94.2550      13 -94.6933      14 -94.3927      15 -94.7035
      16 -94.4178      17 -94.6962      18 -94.2365      19 -94.7064      20 -94.2646
      21 -94.6964      22 -94.2432      23 -94.7101      24 -41.8535      25 -41.8069
      26 -41.8516      27 -41.8038      28 -41.8411      29 -41.8039      30 -41.8411
      31 -41.7752      32 -41.8434      33 -41.7756      34 -41.8385      35 -41.8030
      36 -97.6878      37 -97.6703      38 -97.6951      39 -97.3689      40 -97.3186
      41 -97.3882      42 -97.7008      43 -97.5891      44 -97.7267      45 -97.7256
      46 -97.4080      47 -97.6988      48 -97.7174      49 -97.6463      50 -97.6888
      51 -97.3989      52 -97.4022      53 -97.3711      54 -97.6631      55 -97.6191
      56 -97.7242      57 -97.7249      58 -97.3249      59 -97.6565      60 -97.6870
      61 -97.6809      62 -97.6975      63 -97.4254      64 -97.3009      65 -97.3763
      66 -97.6946      67 -97.6154      68 -97.7171      69 -97.6982      70 -97.3507
      71 -97.6971      72 -97.7137      73 -97.6480      74 -97.6800      75 -96.8295
      76 -96.8450      77 -96.8728      78 -97.6552      79 -97.6185      80 -97.7097
      81 -97.6873      82 -97.3184      83 -97.6604      84 -97.6831      85 -97.6692
      86 -97.6896      87 -96.8793      88 -97.3106      89 -96.8155      90 -97.6966
      91 -97.5833      92 -97.7102      93 -97.6850      94 -96.8444      95 -97.6902
      96 -97.7195      97 -97.6196      98 -97.6901      99 -97.3910     100 -97.3422
     101 -97.4350     102 -97.6511     103 -97.5643     104 -97.7154     105 -97.6985
     106 -97.3025     107 -97.6613
```

The point-charge model gives +0.142 eV for the images. Beyond 6.89 Å the 64 far atoms' potentials differ from the model's by +0.049 V, with a scatter of 0.043 V. So E_corr = 0.142 − (−1)(0.049) = +0.191 eV.

E_defect − E_perfect = −2175.6005 − (−2193.7874) = 18.187 eV.

With the second sampling of k the same atoms gave this.

```
   1 F= -.21755377E+04 E0= -.21755377E+04  d E =-.139372E-05  mag=    67.0000
```

There the difference is −2175.5377 − (−2193.8189) = 18.281 eV. The error bar is √(0.094² + 0.043² + 0.002²), which is rounded to 0.11 eV.

Against the pure elements, with E_F = 0, E_f = 18.187 + (0.191) + (−12.580) + (−1)(2.486) = 3.31 ± 0.11 eV. It becomes 3.31 + (−1.84) = 1.47 eV when I-rich and 3.31 + (−0.35) = 2.96 eV when I-poor. The first start shown for this charge has a formation energy lower by 0.091 eV, and that one counts.

##### Charge −2, from Fe2

VASP printed this energy after each step of the relaxation, in eV, and then these last iterations.

```
   1 F= -.21723472E+04 E0= -.21723472E+04  d E =-.296294E-12  mag=    68.0000
   1 F= -.21724935E+04 E0= -.21724935E+04  d E =-.217249E+04  mag=    68.0000
   2 F= -.21725890E+04 E0= -.21725890E+04  d E =-.217259E+04  mag=    68.0000
   3 F= -.21726004E+04 E0= -.21726004E+04  d E =-.217260E+04  mag=    68.0000
   4 F= -.21726069E+04 E0= -.21726069E+04  d E =-.217261E+04  mag=    68.0000
   5 F= -.21726105E+04 E0= -.21726105E+04  d E =-.217261E+04  mag=    68.0000
   1 F= -.21726121E+04 E0= -.21726121E+04  d E =-.462388E-12  mag=    68.0000

       N       E                     dE             d eps       ncg     rms          rms(c)
DAV:   1    -0.217261214819E+04   -0.21726E+04   -0.34073E-04  1290   0.602E-02    0.612E-02
DAV:   2    -0.217261214774E+04    0.45237E-06   -0.87638E-05  1050   0.378E-02    0.431E-02
DAV:   3    -0.217261214601E+04    0.17287E-05   -0.14263E-05  1050   0.225E-02    0.413E-02
DAV:   4    -0.217261214681E+04   -0.80460E-06   -0.14103E-05  1050   0.102E-02
   1 F= -.21726121E+04 E0= -.21726121E+04  d E =-.462388E-12  mag=    68.0000

  free  energy   TOTEN  =     -2172.61214681 eV
  energy  without entropy=    -2172.61214681  energy(sigma->0) =    -2172.61214681
```

At this charge every ion could keep its nominal one. It started from the perfect crystal's positions, slightly shaken. In 7 steps F fell by 0.26 eV, E0 ended at −2172.6121 eV, and the largest force ended at 0.037 eV/Å. The cell's moment is 68.00 μB, against 72.00 without the defect. The relaxation took 205 min of wall time on 60 CPU cores.

Its atoms are Fe 1 to 11, Ni 12 to 23, Zn 24 to 35 and I 36 to 107. These are the relaxed atoms nearest to the defect, and any others that moved far, with the moments that VASP found in their spheres.

| Atom | From the defect (Å) | Offset x, y, z (Å) | Moved (Å) | Moment (μB) |
|---|---|---|---|---|
| I77 | 2.88 | −0.04 2.44 −1.53 | 0.06 | 0.12 |
| I94 | 2.89 | 2.01 1.25 1.67 | 0.08 | 0.11 |
| I87 | 2.90 | 0.05 −2.45 1.55 | 0.07 | 0.12 |
| I76 | 2.91 | −2.03 −1.26 −1.66 | 0.10 | 0.10 |
| I89 | 2.91 | 2.09 −1.25 −1.60 | 0.06 | 0.11 |
| I75 | 2.93 | −2.09 1.26 1.64 | 0.07 | 0.12 |
| Fe8 | 3.84 | −3.84 0.01 −0.03 | 0.16 | 3.62 |
| Fe11 | 3.85 | 3.85 0.00 0.06 | 0.16 | 3.62 |
| Ni22 | 3.92 | −1.91 −3.43 −0.03 | 0.09 | 1.54 |
| Ni18 | 3.93 | 1.91 3.43 0.04 | 0.08 | 1.54 |
| Ni20 | 4.00 | 2.02 −3.46 0.00 | 0.07 | 1.54 |
| Ni12 | 4.01 | −2.01 3.46 0.01 | 0.07 | 1.55 |
| I88 | 4.85 | 3.93 2.37 −1.56 | 0.01 | 0.13 |
| I82 | 4.86 | −3.94 −2.37 1.57 | 0.01 | 0.13 |

VASP's levels round the last filled one were these, in eV.

```
 spin component 1
 k-point     1 :       0.1880    0.3950    0.5000
  band No.  band energies     occupation
    458       2.8222      1.00000
    459       2.9046      1.00000
    460       2.9206      1.00000
    461       2.9460      1.00000
    462       2.9751      1.00000
    463       3.1452      1.00000
    464       5.5441      0.00000
    465       5.6937      0.00000
    466       5.7571      0.00000
    467       5.7860      0.00000
    468       5.8327      0.00000
    469       5.9078      0.00000
 spin component 2
 k-point     1 :       0.1880    0.3950    0.5000
  band No.  band energies     occupation
    390       2.6979      1.00000
    391       2.7720      1.00000
    392       2.8417      1.00000
    393       2.9256      1.00000
    394       2.9688      1.00000
    395       3.0449      1.00000
    396       3.9281      0.00000
    397       3.9309      0.00000
    398       3.9332      0.00000
    399       3.9896      0.00000
    400       3.9902      0.00000
    401       4.0097      0.00000
```

The mean potential at the atoms differs from the perfect cell's so that +0.028 eV is added to each, and the perfect cell's highest filled level, 2.502 eV, is taken away. The shares are from VASP's projections on the atoms.

| Spin | Band | Level (eV) | Filling | Atoms spanned | Largest shares |
|---|---|---|---|---|---|
| up | 458 | 0.35 | 1.00 | 12.4 | I89 15%, I87 12%, I94 12% |
| up | 459 | 0.43 | 1.00 | 18.2 | I87 13%, I77 10%, I89 7% |
| up | 460 | 0.45 | 1.00 | 16.7 | I94 12%, I77 11%, I76 9% |
| up | 461 | 0.47 | 1.00 | 14.5 | I94 16%, I76 12%, I75 8% |
| up | 462 | 0.50 | 1.00 | 19.1 | I76 10%, I87 9%, I89 8% |
| up | 463 | 0.67 | 1.00 | 17.5 | I76 12%, I94 10%, I77 10% |
| up | 464 | 3.07 | 0.00 | 32.8 | Zn26 6%, Zn24 6%, Zn30 6% |
| down | 390 | 0.22 | 1.00 | 11.3 | I75 16%, Fe2 15%, I89 13% |
| down | 391 | 0.30 | 1.00 | 9.9 | I76 19%, I94 17%, Fe8 15% |
| down | 392 | 0.37 | 1.00 | 3.5 | Fe11 39%, Fe8 36%, Fe4 3% |
| down | 393 | 0.45 | 1.00 | 7.3 | I87 21%, I77 21%, I89 16% |
| down | 394 | 0.49 | 1.00 | 8.1 | I94 25%, I76 20%, I89 9% |
| down | 395 | 0.57 | 1.00 | 16.6 | I77 13%, I87 11%, I76 9% |
| down | 396 | 1.45 | 0.00 | 7.8 | Ni23 20%, Ni21 16%, Ni17 14% |
| down | 397 | 1.46 | 0.00 | 7.7 | Ni19 19%, Ni13 18%, Ni15 16% |
| down | 398 | 1.46 | 0.00 | 8.5 | Ni17 17%, Ni23 14%, Ni15 14% |
| down | 399 | 1.52 | 0.00 | 7.7 | Ni19 25%, Ni13 16%, Ni15 12% |
| down | 400 | 1.52 | 0.00 | 7.8 | Ni23 22%, Ni15 19%, Ni17 14% |
| down | 401 | 1.54 | 0.00 | 8.3 | Ni13 20%, Ni21 19%, Ni17 18% |

VASP's potentials at the atoms were these, in eV.

```
       1 -52.2432       2 -51.4124       3 -52.2254       4 -51.4929       5 -52.2430
       6 -51.4136       7 -52.2236       8 -51.2381       9 -52.2448      10 -52.2221
      11 -51.2356      12 -93.9501      13 -94.8041      14 -94.1007      15 -94.8071
      16 -94.1002      17 -94.8098      18 -93.8740      19 -94.8207      20 -93.9467
      21 -94.8084      22 -93.8765      23 -94.8162      24 -42.0599      25 -41.9594
      26 -42.0565      27 -41.9599      28 -42.0436      29 -41.9600      30 -42.0481
      31 -41.9258      32 -42.0510      33 -41.9306      34 -42.0425      35 -41.9586
      36 -97.8262      37 -97.7860      38 -97.9039      39 -97.0403      40 -97.0112
      41 -97.0422      42 -97.8128      43 -97.7052      44 -97.8970      45 -97.9164
      46 -97.0201      47 -97.8326      48 -97.8517      49 -97.7555      50 -97.8966
      51 -97.0567      52 -97.0118      53 -97.0460      54 -97.7752      55 -97.7432
      56 -97.8962      57 -97.9230      58 -97.0219      59 -97.7959      60 -97.8244
      61 -97.7924      62 -97.9076      63 -97.0273      64 -96.9974      65 -97.0147
      66 -97.8014      67 -97.7337      68 -97.8802      69 -97.9070      70 -97.0133
      71 -97.8367      72 -97.8529      73 -97.7555      74 -97.8898      75 -96.4685
      76 -96.2917      77 -96.3657      78 -97.7594      79 -97.7408      80 -97.8758
      81 -97.8823      82 -96.9835      83 -97.8010      84 -97.8262      85 -97.7785
      86 -97.8979      87 -96.3682      88 -96.9770      89 -96.4469      90 -97.7971
      91 -97.7069      92 -97.8823      93 -97.8833      94 -96.3135      95 -97.8292
      96 -97.8578      97 -97.7189      98 -97.8980      99 -97.0331     100 -96.9988
     101 -97.0261     102 -97.7589     103 -97.6911     104 -97.8803     105 -97.9028
     106 -97.0112     107 -97.8011
```

The point-charge model gives +0.570 eV for the images. Beyond 6.89 Å the 64 far atoms' potentials differ from the model's by +0.048 V, with a scatter of 0.090 V. So E_corr = 0.570 − (−2)(0.048) = +0.667 eV.

E_defect − E_perfect = −2172.6121 − (−2193.7874) = 21.175 eV.

The error bar lacks the part for the sampling of k, which wasn't measured. The error bar is √(0.000² + 0.180² + 0.002²), which is rounded to 0.18 eV.

Against the pure elements, with E_F = 0, E_f = 21.175 + (0.667) + (−12.580) + (−2)(2.486) = 4.29 ± 0.18 eV. It becomes 4.29 + (−1.84) = 2.45 eV when I-rich and 4.29 + (−0.35) = 3.94 eV when I-poor.

##### Charge −2, another start, from the atoms of charge −1

VASP printed this energy after each step of the relaxation, in eV, and then these last iterations.

```
   1 F= -.21724778E+04 E0= -.21724778E+04  d E =-.282327E-12  mag=    68.0000
   1 F= -.21725614E+04 E0= -.21725614E+04  d E =-.217256E+04  mag=    68.0000
   2 F= -.21725734E+04 E0= -.21725734E+04  d E =-.217257E+04  mag=    68.0000
   3 F= -.21725821E+04 E0= -.21725821E+04  d E =-.217258E+04  mag=    68.0000
   4 F= -.21725887E+04 E0= -.21725887E+04  d E =-.217259E+04  mag=    68.0000
   1 F= -.21725919E+04 E0= -.21725919E+04  d E =-.389164E-15  mag=    68.0000

       N       E                     dE             d eps       ncg     rms          rms(c)
...
DAV:   2    -0.217267037103E+04    0.37628E-01   -0.32857E-01  2235   0.123E+00    0.185E+00
DAV:   3    -0.217261766465E+04    0.52706E-01   -0.66769E-02  2520   0.585E-01    0.103E+00
DAV:   4    -0.217258909217E+04    0.28572E-01   -0.12476E-01  2190   0.555E-01    0.517E-01
DAV:   5    -0.217259204738E+04   -0.29552E-02   -0.45851E-02  2550   0.419E-01    0.498E-01
DAV:   6    -0.217259203617E+04    0.11217E-04   -0.23862E-03  2235   0.137E-01    0.364E-01
DAV:   7    -0.217259192054E+04    0.11563E-03   -0.19356E-04  1185   0.791E-02
   1 F= -.21725919E+04 E0= -.21725919E+04  d E =-.389164E-15  mag=    68.0000

  free  energy   TOTEN  =     -2172.59192054 eV
  energy  without entropy=    -2172.59192054  energy(sigma->0) =    -2172.59192054
```

At this charge every ion could keep its nominal one. It started from an earlier relaxed structure of charge −1, whose atoms had ended in other places. In 6 steps F fell by 0.11 eV, E0 ended at −2172.5919 eV, and the largest force ended at 0.043 eV/Å. The cell's moment is 68.00 μB, against 72.00 without the defect. The relaxation and the second sampling of k took 136 min of wall time on 60 CPU cores.

Its atoms are Fe 1 to 11, Ni 12 to 23, Zn 24 to 35 and I 36 to 107. These are the relaxed atoms nearest to the defect, and any others that moved far, with the moments that VASP found in their spheres.

| Atom | From the defect (Å) | Offset x, y, z (Å) | Moved (Å) | Moment (μB) |
|---|---|---|---|---|
| I89 | 2.83 | −1.98 −1.23 −1.60 | 0.03 | 0.10 |
| I99 | 2.85 | 1.99 1.24 1.61 | 0.05 | 0.11 |
| I106 | 2.90 | 0.05 −2.45 1.56 | 0.06 | 0.13 |
| I88 | 2.92 | −0.06 2.45 −1.58 | 0.07 | 0.12 |
| I94 | 2.93 | −2.07 1.26 1.64 | 0.07 | 0.12 |
| I100 | 2.95 | 2.08 −1.29 −1.66 | 0.09 | 0.11 |
| Fe10 | 3.84 | −3.84 0.01 −0.02 | 0.17 | 3.62 |
| Fe2 | 3.84 | 3.84 −0.02 0.00 | 0.16 | 3.62 |
| Ni20 | 3.92 | −1.91 −3.43 −0.02 | 0.09 | 1.54 |
| Ni16 | 3.93 | 1.91 3.43 0.00 | 0.07 | 1.54 |
| Ni18 | 4.00 | −2.02 3.46 0.00 | 0.07 | 1.54 |
| Ni14 | 4.02 | 2.03 −3.47 0.01 | 0.06 | 1.54 |
| I87 | 4.87 | −3.95 −2.38 1.56 | 0.01 | 0.13 |
| I101 | 4.88 | 3.96 2.38 −1.57 | 0.02 | 0.13 |

VASP's levels round the last filled one were these, in eV.

```
 spin component 1
 k-point     1 :       0.1880    0.3950    0.5000
  band No.  band energies     occupation
    458       2.8147      1.00000
    459       2.8916      1.00000
    460       2.9232      1.00000
    461       2.9471      1.00000
    462       2.9686      1.00000
    463       3.1376      1.00000
    464       5.5500      0.00000
    465       5.6995      0.00000
    466       5.7677      0.00000
    467       5.7971      0.00000
    468       5.8402      0.00000
    469       5.9056      0.00000
 spin component 2
 k-point     1 :       0.1880    0.3950    0.5000
  band No.  band energies     occupation
    390       2.6908      1.00000
    391       2.7769      1.00000
    392       2.8198      1.00000
    393       2.9099      1.00000
    394       2.9894      1.00000
    395       3.0327      1.00000
    396       3.9200      0.00000
    397       3.9270      0.00000
    398       3.9350      0.00000
    399       3.9848      0.00000
    400       3.9871      0.00000
    401       4.0120      0.00000
```

The mean potential at the atoms differs from the perfect cell's so that +0.029 eV is added to each, and the perfect cell's highest filled level, 2.502 eV, is taken away. The shares are from VASP's projections on the atoms.

| Spin | Band | Level (eV) | Filling | Atoms spanned | Largest shares |
|---|---|---|---|---|---|
| up | 458 | 0.34 | 1.00 | 13.4 | I94 15%, I89 12%, I88 12% |
| up | 459 | 0.42 | 1.00 | 17 | I106 14%, I88 9%, I100 9% |
| up | 460 | 0.45 | 1.00 | 17 | I88 12%, I106 11%, I89 10% |
| up | 461 | 0.47 | 1.00 | 12.8 | I99 15%, I89 15%, I100 11% |
| up | 462 | 0.50 | 1.00 | 19.8 | I99 11%, I94 9%, I88 8% |
| up | 463 | 0.66 | 1.00 | 16.7 | I99 12%, I89 11%, I88 10% |
| up | 464 | 3.08 | 0.00 | 32.7 | Zn26 6%, Zn24 6%, Zn30 6% |
| down | 390 | 0.22 | 1.00 | 10.7 | Fe4 16%, I100 15%, I94 15% |
| down | 391 | 0.30 | 1.00 | 10.1 | Fe2 19%, I89 17%, I99 14% |
| down | 392 | 0.35 | 1.00 | 4.1 | Fe10 36%, Fe2 33%, I99 5% |
| down | 393 | 0.44 | 1.00 | 7.6 | I106 21%, I88 18%, I100 17% |
| down | 394 | 0.52 | 1.00 | 9.1 | I89 21%, I99 20%, I106 8% |
| down | 395 | 0.56 | 1.00 | 16.6 | I88 14%, I106 11%, I89 9% |
| down | 396 | 1.45 | 0.00 | 5.8 | Ni23 25%, Ni19 25%, Ni15 19% |
| down | 397 | 1.45 | 0.00 | 7.6 | Ni15 20%, Ni19 16%, Ni23 15% |
| down | 398 | 1.46 | 0.00 | 6.3 | Ni21 24%, Ni17 22%, Ni13 21% |
| down | 399 | 1.51 | 0.00 | 7.8 | Ni15 22%, Ni19 18%, Ni23 17% |
| down | 400 | 1.51 | 0.00 | 7.9 | Ni17 18%, Ni13 17%, Ni21 15% |
| down | 401 | 1.54 | 0.00 | 7.8 | Ni13 21%, Ni21 19%, Ni17 18% |

VASP's potentials at the atoms were these, in eV.

```
       1 -52.2403       2 -51.2740       3 -52.2268       4 -51.4025       5 -52.2424
       6 -51.5318       7 -52.2358       8 -51.4157       9 -52.2425      10 -51.2638
      11 -52.2296      12 -94.1241      13 -94.8068      14 -93.9478      15 -94.8193
      16 -93.9032      17 -94.8040      18 -93.9447      19 -94.8247      20 -93.9137
      21 -94.8084      22 -94.0901      23 -94.8221      24 -42.0413      25 -41.9514
      26 -42.0365      27 -41.9440      28 -42.0465      29 -41.9509      30 -42.0315
      31 -41.9432      32 -42.0276      33 -41.9349      34 -42.0344      35 -41.9312
      36 -97.8294      37 -97.7904      38 -97.8954      39 -97.0310      40 -97.0092
      41 -97.0362      42 -97.7949      43 -97.7217      44 -97.8847      45 -97.9077
      46 -97.0117      47 -97.8391      48 -97.8649      49 -97.7407      50 -97.8872
      51 -97.0594      52 -96.9923      53 -97.0776      54 -97.7689      55 -97.7100
      56 -97.8712      57 -97.9085      58 -97.0278      59 -97.8062      60 -97.8312
      61 -97.7719      62 -97.8967      63 -97.0730      64 -97.0337      65 -97.0407
      66 -97.8058      67 -97.7035      68 -97.8869      69 -97.9042      70 -97.0164
      71 -97.8405      72 -97.8674      73 -97.7520      74 -97.8893      75 -97.0434
      76 -96.9827      77 -97.0380      78 -97.7709      79 -97.7244      80 -97.8694
      81 -97.9060      82 -97.0235      83 -97.8108      84 -97.8330      85 -97.7767
      86 -97.8826      87 -97.0193      88 -96.3546      89 -96.3388      90 -97.8103
      91 -97.7033      92 -97.8622      93 -97.8803      94 -96.4395      95 -97.8412
      96 -97.8655      97 -97.7453      98 -97.8795      99 -96.3106     100 -96.4323
     101 -97.0037     102 -97.7298     103 -97.7098     104 -97.8711     105 -97.8960
     106 -96.3678     107 -97.8100
```

The point-charge model gives +0.570 eV for the images. Beyond 6.89 Å the 63 far atoms' potentials differ from the model's by +0.043 V, with a scatter of 0.081 V. So E_corr = 0.570 − (−2)(0.043) = +0.655 eV.

E_defect − E_perfect = −2172.5919 − (−2193.7874) = 21.195 eV.

With the second sampling of k the same atoms gave this.

```
   1 F= -.21725698E+04 E0= -.21725698E+04  d E =-.346160E-16  mag=    68.0000
```

There the difference is −2172.5698 − (−2193.8189) = 21.249 eV. The error bar is √(0.054² + 0.161² + 0.001²), which is rounded to 0.17 eV.

Against the pure elements, with E_F = 0, E_f = 21.195 + (0.655) + (−12.580) + (−2)(2.486) = 4.30 ± 0.17 eV. It becomes 4.30 + (−1.84) = 2.46 eV when I-rich and 4.30 + (−0.35) = 3.95 eV when I-poor. The first start shown for this charge has a formation energy lower by 0.009 eV, and that one counts.

##### Charge −2, another start

VASP printed this energy after each step of the relaxation, in eV, and then these last iterations.

```
   1 F= -.21723254E+04 E0= -.21723254E+04  d E =-.270036E-14  mag=    68.0000
   1 F= -.21724763E+04 E0= -.21724763E+04  d E =-.217248E+04  mag=    68.0000
   2 F= -.21725788E+04 E0= -.21725788E+04  d E =-.217258E+04  mag=    68.0000
   1 F= -.21725798E+04 E0= -.21725798E+04  d E =-.961381E-14  mag=    68.0000
   1 F= -.21725408E+04 E0= -.21725408E+04  d E =-.425102E-12  mag=    68.0000
   1 F= -.21725620E+04 E0= -.21725620E+04  d E =-.217256E+04  mag=    68.0000
   2 F= -.21725678E+04 E0= -.21725678E+04  d E =-.217257E+04  mag=    68.0000
   3 F= -.21725678E+04 E0= -.21725678E+04  d E =-.217257E+04  mag=    68.0000
   4 F= -.21725539E+04 E0= -.21725539E+04  d E =-.217255E+04  mag=    68.0000
   5 F= -.21725674E+04 E0= -.21725674E+04  d E =-.217257E+04  mag=    68.0000
   6 F= -.21725530E+04 E0= -.21725530E+04  d E =-.217255E+04  mag=    68.0000
   7 F= -.21725689E+04 E0= -.21725689E+04  d E =-.217257E+04  mag=    68.0000
   8 F= -.21724396E+04 E0= -.21724396E+04  d E =-.217244E+04  mag=    68.0000
   9 F= -.21725758E+04 E0= -.21725758E+04  d E =-.217258E+04  mag=    68.0000
  10 F= -.21725760E+04 E0= -.21725760E+04  d E =-.217258E+04  mag=    68.0000
  11 F= -.21725706E+04 E0= -.21725706E+04  d E =-.217257E+04  mag=    68.0000
  12 F= -.21725732E+04 E0= -.21725732E+04  d E =-.217257E+04  mag=    68.0000
  13 F= -.21725246E+04 E0= -.21725246E+04  d E =-.217252E+04  mag=    68.0000
  14 F= -.21725690E+04 E0= -.21725690E+04  d E =-.217257E+04  mag=    68.0000
  15 F= -.21725637E+04 E0= -.21725637E+04  d E =-.217256E+04  mag=    68.0000
  16 F= -.21725624E+04 E0= -.21725624E+04  d E =-.217256E+04  mag=    68.0000
   1 F= -.21725633E+04 E0= -.21725633E+04  d E =-.610124E-13  mag=    68.0000

       N       E                     dE             d eps       ncg     rms          rms(c)
DAV:   1    -0.217256331789E+04   -0.21726E+04   -0.41344E-04  1050   0.461E-02    0.553E-02
DAV:   2    -0.217256332861E+04   -0.10726E-04   -0.13810E-04  1050   0.275E-02    0.505E-02
DAV:   3    -0.217256332987E+04   -0.12599E-05   -0.24033E-05  1005   0.908E-03
   1 F= -.21725633E+04 E0= -.21725633E+04  d E =-.610124E-13  mag=    68.0000

  free  energy   TOTEN  =     -2172.56332987 eV
  energy  without entropy=    -2172.56332987  energy(sigma->0) =    -2172.56332987
```

At this charge every ion could keep its nominal one. It started from the perfect crystal's positions, slightly shaken. In 22 steps F fell by 0.24 eV, E0 ended at −2172.5633 eV, and the largest force ended at 0.100 eV/Å. The cell's moment is 68.00 μB, against 72.00 without the defect. The last 18 of those steps, a run of their own, and the second sampling of k took 83 min of wall time on 60 CPU cores.

Its atoms are Fe 1 to 11, Ni 12 to 23, Zn 24 to 35 and I 36 to 107. These are the relaxed atoms nearest to the defect, and any others that moved far, with the moments that VASP found in their spheres.

| Atom | From the defect (Å) | Offset x, y, z (Å) | Moved (Å) | Moment (μB) |
|---|---|---|---|---|
| I89 | 2.84 | −2.00 −1.22 −1.60 | 0.05 | 0.10 |
| I99 | 2.85 | 2.00 1.23 1.62 | 0.06 | 0.11 |
| I106 | 2.89 | 0.05 −2.43 1.55 | 0.05 | 0.13 |
| I88 | 2.90 | −0.06 2.44 −1.56 | 0.06 | 0.12 |
| I100 | 2.94 | 2.08 −1.27 −1.64 | 0.08 | 0.11 |
| I94 | 2.95 | −2.08 1.26 1.66 | 0.09 | 0.12 |
| Fe10 | 3.86 | −3.86 0.01 0.01 | 0.15 | 3.62 |
| Fe2 | 3.86 | 3.86 −0.02 0.02 | 0.15 | 3.62 |
| Ni16 | 3.92 | 1.91 3.42 0.01 | 0.08 | 1.54 |
| Ni20 | 3.93 | −1.91 −3.43 −0.02 | 0.08 | 1.54 |
| Ni18 | 4.00 | −2.02 3.45 0.02 | 0.08 | 1.54 |
| Ni14 | 4.01 | 2.02 −3.47 0.01 | 0.07 | 1.54 |
| I101 | 4.87 | 3.95 2.37 −1.56 | 0.01 | 0.13 |
| I87 | 4.87 | −3.95 −2.39 1.56 | 0.02 | 0.13 |

VASP's levels round the last filled one were these, in eV.

```
 spin component 1
 k-point     1 :       0.1880    0.3950    0.5000
  band No.  band energies     occupation
    458       2.8334      1.00000
    459       2.9051      1.00000
    460       2.9300      1.00000
    461       2.9567      1.00000
    462       2.9730      1.00000
    463       3.1514      1.00000
    464       5.5447      0.00000
    465       5.6943      0.00000
    466       5.7650      0.00000
    467       5.7854      0.00000
    468       5.8338      0.00000
    469       5.9003      0.00000
 spin component 2
 k-point     1 :       0.1880    0.3950    0.5000
  band No.  band energies     occupation
    390       2.7099      1.00000
    391       2.7954      1.00000
    392       2.8350      1.00000
    393       2.9188      1.00000
    394       2.9970      1.00000
    395       3.0456      1.00000
    396       3.8865      0.00000
    397       3.9147      0.00000
    398       3.9559      0.00000
    399       3.9749      0.00000
    400       3.9969      0.00000
    401       4.0623      0.00000
```

The mean potential at the atoms differs from the perfect cell's so that +0.028 eV is added to each, and the perfect cell's highest filled level, 2.502 eV, is taken away. The shares are from VASP's projections on the atoms.

| Spin | Band | Level (eV) | Filling | Atoms spanned | Largest shares |
|---|---|---|---|---|---|
| up | 458 | 0.36 | 1.00 | 13 | I94 14%, I88 12%, I89 11% |
| up | 459 | 0.43 | 1.00 | 17.6 | I106 11%, I100 11%, I88 10% |
| up | 460 | 0.46 | 1.00 | 16.9 | I106 12%, I89 11%, I88 8% |
| up | 461 | 0.48 | 1.00 | 13.9 | I99 15%, I89 13%, I88 8% |
| up | 462 | 0.50 | 1.00 | 18.5 | I106 9%, I89 9%, I88 8% |
| up | 463 | 0.68 | 1.00 | 16.5 | I89 12%, I99 11%, I88 10% |
| up | 464 | 3.07 | 0.00 | 32.2 | Zn30 6%, Zn34 6%, Zn26 6% |
| down | 390 | 0.24 | 1.00 | 11.9 | I94 18%, I100 15%, Fe4 9% |
| down | 391 | 0.32 | 1.00 | 9.4 | Fe2 21%, I99 16%, I89 14% |
| down | 392 | 0.36 | 1.00 | 3.9 | Fe10 41%, Fe2 29%, I99 5% |
| down | 393 | 0.45 | 1.00 | 7.2 | I106 21%, I100 21%, I88 17% |
| down | 394 | 0.52 | 1.00 | 9.3 | I89 22%, I99 18%, I106 9% |
| down | 395 | 0.57 | 1.00 | 15.6 | I88 13%, I106 13%, I89 9% |
| down | 396 | 1.41 | 0.00 | 3.9 | Ni19 38%, Ni15 32%, Ni23 12% |
| down | 397 | 1.44 | 0.00 | 5.2 | Ni15 28%, Ni19 27%, Ni23 18% |
| down | 398 | 1.48 | 0.00 | 4.3 | Ni17 37%, Ni13 22%, Ni21 21% |
| down | 399 | 1.50 | 0.00 | 5.7 | Ni15 25%, Ni19 24%, Ni23 22% |
| down | 400 | 1.52 | 0.00 | 4.9 | Ni17 38%, Ni13 16%, Ni21 16% |

VASP's potentials at the atoms were these, in eV.

```
       1 -52.2728       2 -51.2512       3 -52.2265       4 -51.4097       5 -52.2405
       6 -51.5191       7 -52.2292       8 -51.4164       9 -52.2324      10 -51.2431
      11 -52.2276      12 -94.1259      13 -94.7620      14 -93.9330      15 -94.8571
      16 -93.8741      17 -94.8090      18 -93.9242      19 -94.8679      20 -93.8927
      21 -94.7546      22 -94.0799      23 -94.8036      24 -42.0599      25 -41.9604
      26 -42.0459      27 -41.9527      28 -42.0533      29 -41.9640      30 -42.0521
      31 -41.9471      32 -42.0359      33 -41.9389      34 -42.0470      35 -41.9372
      36 -97.7979      37 -97.7966      38 -97.9059      39 -97.0299      40 -96.9961
      41 -97.0254      42 -97.7850      43 -97.7373      44 -97.8929      45 -97.9128
      46 -97.0167      47 -97.7033      48 -97.9489      49 -97.7337      50 -97.9031
      51 -97.0714      52 -97.0467      53 -97.0104      54 -97.7898      55 -97.7202
      56 -97.8812      57 -97.9191      58 -97.0421      59 -97.7961      60 -97.8398
      61 -97.7980      62 -97.9053      63 -97.0438      64 -97.0147      65 -97.0443
      66 -97.8288      67 -97.7242      68 -97.8922      69 -97.9212      70 -97.0865
      71 -97.8337      72 -97.8603      73 -97.7717      74 -97.8943      75 -97.0745
      76 -96.9308      77 -97.0283      78 -97.7972      79 -97.7419      80 -97.8805
      81 -97.9061      82 -97.0201      83 -97.8017      84 -97.8263      85 -97.6712
      86 -97.8942      87 -97.0091      88 -96.3370      89 -96.3099      90 -97.9217
      91 -97.7051      92 -97.8687      93 -97.8871      94 -96.4413      95 -97.8004
      96 -97.8250      97 -97.7467      98 -97.8779      99 -96.3107     100 -96.4123
     101 -96.9974     102 -97.7108     103 -97.7184     104 -97.8810     105 -97.8806
     106 -96.3479     107 -97.7799
```

The point-charge model gives +0.570 eV for the images. Beyond 6.89 Å the 63 far atoms' potentials differ from the model's by +0.046 V, with a scatter of 0.094 V. So E_corr = 0.570 − (−2)(0.046) = +0.662 eV.

E_defect − E_perfect = −2172.5633 − (−2193.7874) = 21.224 eV.

With the second sampling of k the same atoms gave this.

```
   1 F= -.21725527E+04 E0= -.21725527E+04  d E =-.681343E-19  mag=    68.0000
```

There the difference is −2172.5527 − (−2193.8189) = 21.266 eV. The error bar is √(0.042² + 0.188² + 0.019²), which is rounded to 0.20 eV.

Against the pure elements, with E_F = 0, E_f = 21.224 + (0.662) + (−12.580) + (−2)(2.486) = 4.34 ± 0.20 eV. It becomes 4.34 + (−1.84) = 2.50 eV when I-rich and 4.34 + (−0.35) = 3.98 eV when I-poor. The first start shown for this charge has a formation energy lower by 0.045 eV, and that one counts.

##### Its transition levels

Its lowest states cross where E_F = (3.22 − (2.65))/1 = 0.57 eV, from 0 to −1 and E_F = (4.29 − (3.22))/1 = 1.07 eV, from −1 to −2.

#### The Fe interstitial, from void 3

##### Charge +2, from void 2

VASP printed this energy after each step of the relaxation, in eV, and then these last iterations.

```
   1 F= -.22120624E+04 E0= -.22120624E+04  d E =-.424257E-18  mag=    76.0000
   1 F= -.22123179E+04 E0= -.22123179E+04  d E =-.221232E+04  mag=    76.0000
   2 F= -.22124166E+04 E0= -.22124166E+04  d E =-.221242E+04  mag=    76.0000
   3 F= -.22124609E+04 E0= -.22124609E+04  d E =-.221246E+04  mag=    76.0000
   4 F= -.22124803E+04 E0= -.22124803E+04  d E =-.221248E+04  mag=    76.0000
   5 F= -.22124886E+04 E0= -.22124886E+04  d E =-.221249E+04  mag=    76.0000
   6 F= -.22124978E+04 E0= -.22124978E+04  d E =-.221250E+04  mag=    76.0000
   7 F= -.22125014E+04 E0= -.22125014E+04  d E =-.221250E+04  mag=    76.0000
   8 F= -.22125020E+04 E0= -.22125020E+04  d E =-.221250E+04  mag=    76.0000
   9 F= -.22125019E+04 E0= -.22125019E+04  d E =-.221250E+04  mag=    76.0000
  10 F= -.22125052E+04 E0= -.22125052E+04  d E =-.221251E+04  mag=    76.0000
  11 F= -.22125045E+04 E0= -.22125045E+04  d E =-.221250E+04  mag=    76.0000
  12 F= -.22125084E+04 E0= -.22125084E+04  d E =-.221251E+04  mag=    76.0000
  13 F= -.22125058E+04 E0= -.22125058E+04  d E =-.221251E+04  mag=    76.0000
  14 F= -.22125100E+04 E0= -.22125100E+04  d E =-.221251E+04  mag=    76.0000
  15 F= -.22125030E+04 E0= -.22125030E+04  d E =-.221250E+04  mag=    76.0000
  16 F= -.22125108E+04 E0= -.22125108E+04  d E =-.221251E+04  mag=    76.0000
  17 F= -.22125097E+04 E0= -.22125097E+04  d E =-.221251E+04  mag=    76.0000
   1 F= -.22125105E+04 E0= -.22125105E+04  d E =-.159236E-22  mag=    76.0000

       N       E                     dE             d eps       ncg     rms          rms(c)
DAV:   1    -0.221251051801E+04   -0.22125E+04   -0.15192E-04  1185   0.251E-02    0.305E-02
DAV:   2    -0.221251051849E+04   -0.47623E-06   -0.27723E-05  1080   0.176E-02    0.267E-02
DAV:   3    -0.221251051840E+04    0.91037E-07   -0.87219E-06  1080   0.862E-03    0.315E-02
DAV:   4    -0.221251051943E+04   -0.10341E-05   -0.55024E-06  1080   0.122E-02
   1 F= -.22125105E+04 E0= -.22125105E+04  d E =-.159236E-22  mag=    76.0000

  free  energy   TOTEN  =     -2212.51051943 eV
  energy  without entropy=    -2212.51051943  energy(sigma->0) =    -2212.51051943
```

At this charge every ion could keep its nominal one. It started from PET-OMat's structure, slightly shaken. In 19 steps F fell by 0.45 eV, E0 ended at −2212.5105 eV, and the largest force ended at 0.037 eV/Å. The cell's moment is 76.00 μB, against 72.00 without the defect. The relaxation and the second sampling of k took 173 min of wall time on 60 CPU cores.

Its atoms are Fe 1 to 13, Ni 14 to 25, Zn 26 to 37 and I 38 to 109. These are the relaxed atoms nearest to the defect, and any others that moved far, with the moments that VASP found in their spheres.

| Atom | From the defect (Å) | Offset x, y, z (Å) | Moved (Å) | Moment (μB) |
|---|---|---|---|---|
| Fe13 (the defect's) | 0.00 | 0.00 0.00 0.00 |  | 3.65 |
| I102 | 2.76 | −0.02 −2.29 1.55 | 0.37 | 0.09 |
| I69 | 2.78 | 0.08 2.30 −1.56 | 0.11 | 0.03 |
| I90 | 2.85 | −1.99 1.13 1.70 | 0.25 | 0.11 |
| I57 | 2.88 | 2.14 −1.11 −1.57 | 0.12 | 0.02 |
| I103 | 2.91 | 1.94 1.16 1.82 | 0.14 | 0.12 |
| I94 | 3.21 | −1.82 −1.10 −2.40 | 0.10 | 0.01 |
| Zn37 | 3.78 | 2.00 1.12 −3.00 | 0.22 | 0.00 |
| Ni18 | 4.13 | −0.05 2.31 3.43 | 0.08 | 1.55 |
| Fe12 | 4.16 | −2.03 −1.22 3.42 | 0.11 | 3.63 |
| Fe2 | 4.17 | 2.02 −1.22 3.44 | 0.06 | 3.63 |
| I101 | 4.96 | −0.03 −0.03 4.96 | 0.15 | 0.12 |
| I67 | 4.97 | −0.06 4.60 1.89 | 0.03 | 0.12 |
| I91 | 5.01 | −3.98 −2.40 1.88 | 0.05 | 0.12 |
| Zn31 | 5.70 | −0.26 4.87 −2.96 | 0.32 | 0.00 |

VASP's levels round the last filled one were these, in eV.

```
 spin component 1
 k-point     1 :       0.1880    0.3950    0.5000
  band No.  band energies     occupation
    468       2.5693      1.00000
    469       2.5776      1.00000
    470       2.6315      1.00000
    471       2.6455      1.00000
    472       2.6664      1.00000
    473       2.8485      1.00000
    474       5.0201      0.00000
    475       5.8059      0.00000
    476       5.8741      0.00000
    477       5.9263      0.00000
    478       5.9965      0.00000
    479       6.0275      0.00000
 spin component 2
 k-point     1 :       0.1880    0.3950    0.5000
  band No.  band energies     occupation
    392       2.4212      1.00000
    393       2.4522      1.00000
    394       2.4647      1.00000
    395       2.5322      1.00000
    396       2.6162      1.00000
    397       2.6400      1.00000
    398       3.7383      0.00000
    399       3.8435      0.00000
    400       3.9512      0.00000
    401       3.9929      0.00000
    402       4.0363      0.00000
    403       4.0845      0.00000
```

The mean potential at the atoms differs from the perfect cell's so that −0.033 eV is added to each, and the perfect cell's highest filled level, 2.502 eV, is taken away. The shares are from VASP's projections on the atoms.

| Spin | Band | Level (eV) | Filling | Atoms spanned | Largest shares |
|---|---|---|---|---|---|
| up | 471 | 0.11 | 1.00 | 32 | I62 4%, I61 4%, I51 4% |
| up | 472 | 0.13 | 1.00 | 24.5 | I73 6%, I74 6%, I92 6% |
| up | 473 | 0.31 | 1.00 | 31.4 | I38 4%, I61 4%, I62 4% |
| up | 474 | 2.48 | 0.00 | 8.9 | Fe13 30%, Zn31 8%, Zn27 6% |
| down | 397 | 0.10 | 1.00 | 18.1 | Fe11 10%, Fe9 9%, Fe3 9% |
| down | 398 | 1.20 | 0.00 | 4.5 | Fe13 37%, Ni20 22%, Ni16 13% |
| down | 399 | 1.31 | 0.00 | 2.9 | Ni16 55%, Ni20 15%, Ni24 8% |
| down | 400 | 1.42 | 0.00 | 5.1 | Ni18 38%, Ni24 16%, Ni20 11% |
| down | 401 | 1.46 | 0.00 | 5.9 | Ni20 32%, Ni18 16%, Ni16 15% |
| down | 402 | 1.50 | 0.00 | 3.5 | Ni18 50%, Ni14 14%, Ni20 9% |
| down | 403 | 1.55 | 0.00 | 8.6 | Ni20 21%, Ni24 17%, Ni18 13% |

VASP's potentials at the atoms were these, in eV.

```
       1 -51.5574       2 -52.2600       3 -51.5412       4 -52.0673       5 -51.5517
       6 -52.0928       7 -51.5392       8 -52.0609       9 -51.5514      10 -52.0588
      11 -51.5376      12 -52.2017      13 -52.7640      14 -94.7127      15 -94.1520
      16 -94.8004      17 -94.1565      18 -94.8399      19 -94.1510      20 -94.8113
      21 -94.1588      22 -94.6447      23 -94.1521      24 -94.7465      25 -94.1670
      26 -41.5431      27 -41.8419      28 -41.5547      29 -41.6593      30 -41.5572
      31 -41.9295      32 -41.5729      33 -41.6474      34 -41.6629      35 -41.7326
      36 -41.5401      37 -41.8266      38 -97.0957      39 -97.1232      40 -97.3586
      41 -97.7528      42 -97.6138      43 -97.7809      44 -97.1490      45 -97.6190
      46 -97.5985      47 -97.5608      48 -97.5779      49 -97.1084      50 -97.1267
      51 -97.0896      52 -97.3594      53 -97.5921      54 -97.6792      55 -97.6724
      56 -97.1023      57 -97.8316      58 -97.5274      59 -97.4807      60 -97.6629
      61 -97.0706      62 -97.0956      63 -97.1178      64 -97.3656      65 -97.7104
      66 -97.6582      67 -97.6893      68 -97.1445      69 -97.9572      70 -97.6587
      71 -97.6309      72 -97.7012      73 -97.1053      74 -97.1264      75 -97.0920
      76 -97.3566      77 -97.6091      78 -97.6412      79 -97.6815      80 -97.1065
      81 -97.6649      82 -97.5339      83 -97.4741      84 -97.6325      85 -97.0755
      86 -97.0981      87 -97.1228      88 -97.3981      89 -97.6069      90 -97.9375
      91 -97.6654      92 -97.1373      93 -97.5456      94 -97.8096      95 -97.4967
      96 -97.7024      97 -97.1012      98 -97.1289      99 -97.0895     100 -97.3805
     101 -97.8832     102 -97.9346     103 -97.9688     104 -97.1092     105 -97.5481
     106 -97.5909     107 -97.5996     108 -97.6933     109 -97.0721
```

The point-charge model gives +0.570 eV for the images. Beyond 6.89 Å the 59 far atoms' potentials differ from the model's by +0.064 V, with a scatter of 0.066 V. So E_corr = 0.570 − (+2)(0.064) = +0.441 eV.

E_defect − E_perfect = −2212.5105 − (−2193.7874) = −18.723 eV.

With the second sampling of k the same atoms gave this.

```
   1 F= -.22124717E+04 E0= -.22124717E+04  d E =-.465623E-14  mag=    76.0000
```

There the difference is −2212.4717 − (−2193.8189) = −18.653 eV. The error bar is √(0.070² + 0.133² + 0.003²), which is rounded to 0.15 eV.

Against the pure elements, with E_F = 0, E_f = −18.723 + (0.441) − (−12.580) + (+2)(2.486) = −0.73 ± 0.15 eV. It becomes −0.73 − (−1.84) = 1.11 eV when I-rich and −0.73 − (−0.35) = −0.38 eV when I-poor.

##### Charge +2, another start

VASP printed this energy after each step of the relaxation, in eV, and then these last iterations.

```
   1 F= -.22112009E+04 E0= -.22112009E+04  d E =-.953448E-13  mag=    76.0000
   1 F= -.22119907E+04 E0= -.22119907E+04  d E =-.221199E+04  mag=    76.0000
   2 F= -.22122480E+04 E0= -.22122480E+04  d E =-.221225E+04  mag=    76.0000
   3 F= -.22123367E+04 E0= -.22123367E+04  d E =-.221234E+04  mag=    76.0000
   4 F= -.22123849E+04 E0= -.22123849E+04  d E =-.221238E+04  mag=    76.0000
   5 F= -.22124068E+04 E0= -.22124068E+04  d E =-.221241E+04  mag=    76.0000
   6 F= -.22124273E+04 E0= -.22124273E+04  d E =-.221243E+04  mag=    76.0000
   7 F= -.22124358E+04 E0= -.22124358E+04  d E =-.221244E+04  mag=    76.0000
   8 F= -.22124443E+04 E0= -.22124443E+04  d E =-.221244E+04  mag=    76.0000
   9 F= -.22124467E+04 E0= -.22124467E+04  d E =-.221245E+04  mag=    76.0000
  10 F= -.22124471E+04 E0= -.22124471E+04  d E =-.221245E+04  mag=    76.0000
  11 F= -.22124488E+04 E0= -.22124488E+04  d E =-.221245E+04  mag=    76.0000
  12 F= -.22124506E+04 E0= -.22124506E+04  d E =-.221245E+04  mag=    76.0000
   1 F= -.22124555E+04 E0= -.22124555E+04  d E =-.749196E-15  mag=    76.0000

       N       E                     dE             d eps       ncg     rms          rms(c)
DAV:   1    -0.221252247721E+04   -0.22125E+04   -0.45929E+00  2190   0.360E+00    0.378E+00
DAV:   2    -0.221251073012E+04    0.11747E-01   -0.37143E-01  2325   0.148E+00    0.172E+00
DAV:   3    -0.221247833469E+04    0.32395E-01   -0.29889E-02  2490   0.467E-01    0.117E+00
DAV:   4    -0.221245002045E+04    0.28314E-01   -0.10460E-01  2430   0.701E-01    0.656E-01
DAV:   5    -0.221245549393E+04   -0.54735E-02   -0.60713E-02  2355   0.380E-01    0.488E-01
DAV:   6    -0.221245549150E+04    0.24290E-05   -0.21225E-03  2325   0.146E-01
   1 F= -.22124555E+04 E0= -.22124555E+04  d E =-.749196E-15  mag=    76.0000

  free  energy   TOTEN  =     -2212.45549150 eV
  energy  without entropy=    -2212.45549150  energy(sigma->0) =    -2212.45549150
```

At this charge every ion could keep its nominal one. It started from PET-MAD's structure, slightly shaken. In 14 steps F fell by 1.25 eV, E0 ended at −2212.4555 eV, and the largest force ended at 0.046 eV/Å. The cell's moment is 76.00 μB, against 72.00 without the defect. The relaxation and the second sampling of k took 105 min of wall time on 60 CPU cores.

Its atoms are Fe 1 to 13, Ni 14 to 25, Zn 26 to 37 and I 38 to 109. These are the relaxed atoms nearest to the defect, and any others that moved far, with the moments that VASP found in their spheres.

| Atom | From the defect (Å) | Offset x, y, z (Å) | Moved (Å) | Moment (μB) |
|---|---|---|---|---|
| Fe13 (the defect's) | 0.00 | 0.00 0.00 0.00 |  | 3.65 |
| I40 | 2.80 | 2.08 −1.05 1.56 | 0.14 | 0.03 |
| I85 | 2.80 | −1.99 1.11 −1.63 | 0.33 | 0.11 |
| I49 | 2.82 | −0.01 −2.31 −1.61 | 0.31 | 0.09 |
| I76 | 2.86 | 0.07 2.38 1.59 | 0.14 | 0.02 |
| I86 | 2.89 | 1.93 1.17 −1.80 | 0.15 | 0.12 |
| I107 | 3.19 | −1.82 −1.06 2.39 | 0.10 | 0.01 |
| Zn36 | 3.79 | 1.96 1.18 3.02 | 0.26 | 0.00 |
| Ni21 | 4.13 | −0.05 2.32 −3.41 | 0.09 | 1.56 |
| Fe11 | 4.15 | −2.02 −1.22 −3.42 | 0.11 | 3.63 |
| Fe1 | 4.16 | 2.01 −1.22 −3.43 | 0.07 | 3.63 |
| I92 | 4.96 | −0.04 0.00 −4.96 | 0.15 | 0.12 |
| I74 | 4.97 | −0.09 4.60 −1.88 | 0.05 | 0.12 |
| I98 | 5.02 | −3.99 −2.39 −1.89 | 0.04 | 0.12 |
| Zn26 | 5.70 | 4.11 −2.61 2.96 | 0.31 | 0.00 |

VASP's levels round the last filled one were these, in eV.

```
 spin component 1
 k-point     1 :       0.1880    0.3950    0.5000
  band No.  band energies     occupation
    468       2.5845      1.00000
    469       2.5888      1.00000
    470       2.6378      1.00000
    471       2.6594      1.00000
    472       2.6779      1.00000
    473       2.8699      1.00000
    474       5.0013      0.00000
    475       5.8190      0.00000
    476       5.8533      0.00000
    477       5.9357      0.00000
    478       5.9923      0.00000
    479       6.0378      0.00000
 spin component 2
 k-point     1 :       0.1880    0.3950    0.5000
  band No.  band energies     occupation
    392       2.4254      1.00000
    393       2.4629      1.00000
    394       2.5142      1.00000
    395       2.5909      1.00000
    396       2.6064      1.00000
    397       2.6409      1.00000
    398       3.7456      0.00000
    399       3.8224      0.00000
    400       3.9306      0.00000
    401       3.9466      0.00000
    402       3.9928      0.00000
    403       4.0849      0.00000
```

The mean potential at the atoms differs from the perfect cell's so that −0.033 eV is added to each, and the perfect cell's highest filled level, 2.502 eV, is taken away. The shares are from VASP's projections on the atoms.

| Spin | Band | Level (eV) | Filling | Atoms spanned | Largest shares |
|---|---|---|---|---|---|
| up | 470 | 0.10 | 1.00 | 30.7 | I67 5%, I79 5%, I103 5% |
| up | 471 | 0.12 | 1.00 | 31.1 | I42 5%, I55 4%, I84 4% |
| up | 472 | 0.14 | 1.00 | 24.2 | I102 8%, I77 7%, I67 7% |
| up | 473 | 0.34 | 1.00 | 31.3 | I55 4%, I102 4%, I103 4% |
| up | 474 | 2.47 | 0.00 | 8.8 | Fe13 30%, Zn26 7%, Zn30 7% |
| down | 397 | 0.11 | 1.00 | 12.3 | Fe10 18%, Fe12 16%, Fe8 12% |
| down | 398 | 1.21 | 0.00 | 4 | Fe13 41%, Ni19 25%, Ni15 9% |
| down | 399 | 1.29 | 0.00 | 5.1 | Ni19 35%, Ni23 16%, Ni15 16% |
| down | 400 | 1.40 | 0.00 | 6.7 | Ni19 21%, Ni21 19%, Ni23 19% |
| down | 401 | 1.41 | 0.00 | 4.5 | Ni21 41%, Ni15 18%, Ni23 9% |
| down | 402 | 1.46 | 0.00 | 3.9 | Ni21 48%, Fe13 11%, Ni15 10% |
| down | 403 | 1.55 | 0.00 | 7.1 | Fe13 22%, Ni23 19%, Ni19 16% |

VASP's potentials at the atoms were these, in eV.

```
       1 -52.2192       2 -51.5571       3 -52.0793       4 -51.5530       5 -52.0925
       6 -51.5560       7 -52.0575       8 -51.5408       9 -52.0479      10 -51.5422
      11 -52.1862      12 -51.5414      13 -52.8098      14 -94.1474      15 -94.7663
      16 -94.1257      17 -94.6901      18 -94.1656      19 -94.8407      20 -94.1603
      21 -94.8940      22 -94.1348      23 -94.7721      24 -94.1433      25 -94.6225
      26 -41.9520      27 -41.5965      28 -41.6709      29 -41.5700      30 -41.8772
      31 -41.5716      32 -41.6735      33 -41.5518      34 -41.7647      35 -41.5409
      36 -41.8367      37 -41.6825      38 -97.6285      39 -97.6679      40 -97.9450
      41 -97.1006      42 -97.0708      43 -97.1094      44 -97.5645      45 -97.3899
      46 -97.6518      47 -97.5489      48 -97.1085      49 -97.8247      50 -97.7302
      51 -97.6799      52 -97.6588      53 -97.1098      54 -97.1199      55 -97.0766
      56 -97.7231      57 -97.4037      58 -97.4770      59 -97.6811      60 -97.0869
      61 -97.6172      62 -97.6744      63 -97.7156      64 -97.6210      65 -97.1103
      66 -97.0567      67 -97.1034      68 -97.5863      69 -97.4050      70 -97.6214
      71 -97.5449      72 -97.1257      73 -97.6839      74 -97.6989      75 -97.6789
      76 -97.8440      77 -97.1172      78 -97.1010      79 -97.0993      80 -97.7454
      81 -97.3701      82 -97.4709      83 -97.6321      84 -97.0889      85 -98.0056
      86 -97.9811      87 -97.6031      88 -97.5757      89 -97.0926      90 -97.0851
      91 -97.0897      92 -97.8841      93 -97.3589      94 -97.5088      95 -97.5839
      96 -97.1075      97 -97.6428      98 -97.6442      99 -97.6557     100 -97.5667
     101 -97.1657     102 -97.0353     103 -97.0908     104 -97.6123     105 -97.3612
     106 -97.6059     107 -97.8542     108 -97.0851     109 -97.5959
```

The point-charge model gives +0.570 eV for the images. Beyond 6.89 Å the 59 far atoms' potentials differ from the model's by +0.059 V, with a scatter of 0.069 V. So E_corr = 0.570 − (+2)(0.059) = +0.453 eV.

E_defect − E_perfect = −2212.4555 − (−2193.7874) = −18.668 eV.

With the second sampling of k the same atoms gave this.

```
   1 F= -.22123734E+04 E0= -.22123734E+04  d E =-.119155E-13  mag=    75.9997
```

There the difference is −2212.3734 − (−2193.8189) = −18.555 eV. The error bar is √(0.114² + 0.138² + 0.002²), which is rounded to 0.18 eV.

Against the pure elements, with E_F = 0, E_f = −18.668 + (0.453) − (−12.580) + (+2)(2.486) = −0.66 ± 0.18 eV. It becomes −0.66 − (−1.84) = 1.17 eV when I-rich and −0.66 − (−0.35) = −0.31 eV when I-poor. The first start shown for this charge has a formation energy lower by 0.066 eV, and that one counts.

##### Charge +1

VASP printed this energy after each step of the relaxation, in eV, and then these last iterations.

```
   1 F= -.22082891E+04 E0= -.22082891E+04  d E =-.323428E-16  mag=    75.0000
   1 F= -.22085654E+04 E0= -.22085654E+04  d E =-.220857E+04  mag=    75.0000
   2 F= -.22086396E+04 E0= -.22086396E+04  d E =-.220864E+04  mag=    75.0000
   3 F= -.22086737E+04 E0= -.22086737E+04  d E =-.220867E+04  mag=    75.0000
   4 F= -.22086869E+04 E0= -.22086869E+04  d E =-.220869E+04  mag=    75.0000
   5 F= -.22086876E+04 E0= -.22086876E+04  d E =-.220869E+04  mag=    75.0000
   6 F= -.22086957E+04 E0= -.22086957E+04  d E =-.220870E+04  mag=    75.0000
   7 F= -.22086913E+04 E0= -.22086913E+04  d E =-.220869E+04  mag=    75.0000
   8 F= -.22086974E+04 E0= -.22086974E+04  d E =-.220870E+04  mag=    75.0000
   9 F= -.22086753E+04 E0= -.22086753E+04  d E =-.220868E+04  mag=    75.0000
  10 F= -.22086994E+04 E0= -.22086994E+04  d E =-.220870E+04  mag=    75.0000
  11 F= -.22086996E+04 E0= -.22086996E+04  d E =-.220870E+04  mag=    75.0000
   1 F= -.22086986E+04 E0= -.22086986E+04  d E =-.489692E-11  mag=    75.0000

       N       E                     dE             d eps       ncg     rms          rms(c)
DAV:   1    -0.220869867892E+04   -0.22087E+04   -0.87976E-04  1515   0.836E-02    0.172E-01
DAV:   2    -0.220869856201E+04    0.11691E-03   -0.33960E-04  1215   0.903E-02    0.568E-02
DAV:   3    -0.220869858510E+04   -0.23091E-04   -0.53495E-05  1110   0.296E-02    0.448E-02
DAV:   4    -0.220869859013E+04   -0.50301E-05   -0.35101E-05  1080   0.128E-02
   1 F= -.22086986E+04 E0= -.22086986E+04  d E =-.489692E-11  mag=    75.0000

  free  energy   TOTEN  =     -2208.69859013 eV
  energy  without entropy=    -2208.69859013  energy(sigma->0) =    -2208.69859013
```

It has 1 electron more than the nominal charges would give. It started from PET-MAD's structure, with the bonds round one or two ions bent to hold the extra charge, slightly shaken. In 13 steps F fell by 0.41 eV, E0 ended at −2208.6986 eV, and the largest force ended at 0.041 eV/Å. The cell's moment is 75.00 μB, against 72.00 without the defect. The relaxation took 173 min of wall time on 60 CPU cores.

Its atoms are Fe 1 to 13, Ni 14 to 25, Zn 26 to 37 and I 38 to 109. These are the relaxed atoms nearest to the defect, and any others that moved far, with the moments that VASP found in their spheres.

| Atom | From the defect (Å) | Offset x, y, z (Å) | Moved (Å) | Moment (μB) |
|---|---|---|---|---|
| Fe13 (the defect's) | 0.00 | 0.00 0.00 0.00 |  | 3.27 |
| I86 | 2.75 | 1.90 1.16 −1.62 | 0.10 | 0.12 |
| I49 | 2.81 | −0.10 −2.38 −1.48 | 0.20 | 0.09 |
| I85 | 2.81 | −2.12 1.06 −1.51 | 0.20 | 0.10 |
| I40 | 2.89 | 1.96 −1.14 1.79 | 0.11 | 0.01 |
| I76 | 2.90 | −0.06 2.27 1.80 | 0.10 | 0.01 |
| I107 | 3.53 | −1.95 −1.15 2.71 | 0.02 | 0.00 |
| Zn36 | 3.86 | 1.82 1.07 3.23 | 0.20 | 0.00 |
| Ni21 | 3.93 | −0.15 2.27 −3.20 | 0.06 | 1.54 |
| Fe1 | 3.96 | 1.92 −1.25 −3.23 | 0.04 | 3.63 |
| Fe11 | 4.07 | −2.13 −1.26 −3.23 | 0.06 | 3.62 |
| I92 | 4.77 | −0.13 −0.05 −4.77 | 0.09 | 0.12 |
| I74 | 4.82 | −0.20 4.52 −1.64 | 0.06 | 0.11 |
| I50 | 4.91 | 3.92 −2.45 −1.65 | 0.04 | 0.12 |

VASP's levels round the last filled one were these, in eV.

```
 spin component 1
 k-point     1 :       0.1880    0.3950    0.5000
  band No.  band energies     occupation
    468       2.4312      1.00000
    469       2.4696      1.00000
    470       2.4796      1.00000
    471       2.4911      1.00000
    472       2.5222      1.00000
    473       2.6948      1.00000
    474       5.2292      0.00000
    475       5.9095      0.00000
    476       5.9702      0.00000
    477       5.9980      0.00000
    478       6.0849      0.00000
    479       6.1284      0.00000
 spin component 2
 k-point     1 :       0.1880    0.3950    0.5000
  band No.  band energies     occupation
    393       2.3344      1.00000
    394       2.3837      1.00000
    395       2.4398      1.00000
    396       2.4709      1.00000
    397       2.7974      1.00000
    398       3.7878      1.00000
    399       3.9981      0.00000
    400       4.1222      0.00000
    401       4.1601      0.00000
    402       4.1887      0.00000
    403       4.2313      0.00000
    404       4.3036      0.00000
```

The mean potential at the atoms differs from the perfect cell's so that −0.048 eV is added to each, and the perfect cell's highest filled level, 2.502 eV, is taken away. The shares are from VASP's projections on the atoms.

| Spin | Band | Level (eV) | Filling | Atoms spanned | Largest shares |
|---|---|---|---|---|---|
| up | 473 | 0.15 | 1.00 | 31.2 | I54 5%, I72 5%, I79 5% |
| up | 474 | 2.68 | 0.00 | 10.3 | Fe13 26%, Zn30 10%, Zn26 9% |
| down | 397 | 0.25 | 1.00 | 1.2 | Fe13 93% |
| down | 398 | 1.24 | 1.00 | 2.7 | Fe13 49%, Ni23 36%, I104 3% |
| down | 399 | 1.45 | 0.00 | 3.7 | Ni15 43%, Ni19 28%, Ni23 9% |
| down | 400 | 1.57 | 0.00 | 4.3 | Ni15 37%, Ni19 29%, Ni21 9% |

VASP's potentials at the atoms were these, in eV.

```
       1 -52.0828       2 -51.7257       3 -51.9162       4 -51.7055       5 -51.9673
       6 -51.7636       7 -51.9299       8 -51.7102       9 -51.8837      10 -51.7217
      11 -52.0002      12 -51.7079      13 -50.5002      14 -94.3170      15 -94.6391
      16 -94.2731      17 -94.5321      18 -94.3650      19 -94.6127      20 -94.2701
      21 -94.6082      22 -94.3691      23 -93.2493      24 -94.3171      25 -94.4786
      26 -41.8272      27 -41.6082      28 -41.6439      29 -41.6011      30 -41.8285
      31 -41.6136      32 -41.6476      33 -41.5992      34 -41.6774      35 -41.5834
      36 -41.7711      37 -41.6641      38 -97.5265      39 -97.6459      40 -97.8094
      41 -97.2613      42 -97.2639      43 -97.2897      44 -97.4679      45 -97.4099
      46 -97.5971      47 -97.5405      48 -97.2952      49 -97.7407      50 -97.6072
      51 -97.5367      52 -97.5765      53 -97.3935      54 -97.1625      55 -97.2908
      56 -97.5855      57 -97.4302      58 -97.4955      59 -97.6213      60 -97.2426
      61 -97.5081      62 -97.5245      63 -97.5371      64 -97.5783      65 -97.2851
      66 -97.2408      67 -97.3841      68 -97.3757      69 -97.4308      70 -97.6048
      71 -97.5450      72 -97.1847      73 -97.5408      74 -97.4766      75 -97.5193
      76 -97.8020      77 -97.3031      78 -97.2816      79 -97.2583      80 -97.5650
      81 -97.4188      82 -97.4921      83 -97.6207      84 -97.2677      85 -97.7562
      86 -97.8611      87 -97.3800      88 -97.5093      89 -97.2852      90 -97.2483
      91 -97.3138      92 -97.6793      93 -97.4123      94 -97.4989      95 -97.5653
      96 -97.2653      97 -97.4866      98 -97.5235      99 -97.4111     100 -97.4954
     101 -97.3226     102 -97.2649     103 -97.2943     104 -97.3240     105 -97.4180
     106 -97.5980     107 -97.6913     108 -97.2504     109 -97.3662
```

The point-charge model gives +0.142 eV for the images. Beyond 6.89 Å the 61 far atoms' potentials differ from the model's by +0.007 V, with a scatter of 0.072 V. So E_corr = 0.142 − (+1)(0.007) = +0.135 eV.

E_defect − E_perfect = −2208.6986 − (−2193.7874) = −14.911 eV.

The error bar lacks the part for the sampling of k, which wasn't measured. The error bar is √(0.000² + 0.072² + 0.002²), which is rounded to 0.07 eV.

Against the pure elements, with E_F = 0, E_f = −14.911 + (0.135) − (−12.580) + (+1)(2.486) = 0.29 ± 0.07 eV. It becomes 0.29 − (−1.84) = 2.13 eV when I-rich and 0.29 − (−0.35) = 0.64 eV when I-poor.

##### Charge 0, from void 2

VASP printed this energy after each step of the relaxation, in eV, and then these last iterations.

```
   1 F= -.22041889E+04 E0= -.22041857E+04  d E =-.646796E-02  mag=    74.0000
   1 F= -.22045662E+04 E0= -.22045662E+04  d E =-.220457E+04  mag=    74.0000
   2 F= -.22046102E+04 E0= -.22046102E+04  d E =-.220461E+04  mag=    74.0000
   3 F= -.22046377E+04 E0= -.22046377E+04  d E =-.220464E+04  mag=    74.0000
   4 F= -.22046488E+04 E0= -.22046488E+04  d E =-.220465E+04  mag=    74.0000
   5 F= -.22046531E+04 E0= -.22046531E+04  d E =-.220465E+04  mag=    74.0000
   6 F= -.22046546E+04 E0= -.22046546E+04  d E =-.220465E+04  mag=    74.0000
   7 F= -.22046450E+04 E0= -.22046450E+04  d E =-.220465E+04  mag=    74.0000
   8 F= -.22046590E+04 E0= -.22046590E+04  d E =-.220466E+04  mag=    74.0000
   9 F= -.22046509E+04 E0= -.22046509E+04  d E =-.220465E+04  mag=    74.0000
  10 F= -.22046632E+04 E0= -.22046632E+04  d E =-.220466E+04  mag=    74.0000
  11 F= -.22045773E+04 E0= -.22045773E+04  d E =-.220458E+04  mag=    74.0000
  12 F= -.22046599E+04 E0= -.22046599E+04  d E =-.220466E+04  mag=    74.0000
   1 F= -.22046589E+04 E0= -.22046589E+04  d E =-.172224E-06  mag=    74.0000

       N       E                     dE             d eps       ncg     rms          rms(c)
DAV:   1    -0.220465910330E+04   -0.22047E+04   -0.21082E-03  2130   0.783E-02    0.263E-01
DAV:   2    -0.220465890346E+04    0.19984E-03   -0.99177E-04  1230   0.110E-01    0.166E-01
DAV:   3    -0.220465892364E+04   -0.20184E-04   -0.34502E-04  1125   0.540E-02    0.110E-01
DAV:   4    -0.220465890118E+04    0.22464E-04   -0.10127E-04  1095   0.749E-02
   1 F= -.22046589E+04 E0= -.22046589E+04  d E =-.172224E-06  mag=    74.0000

  free  energy   TOTEN  =     -2204.65890118 eV
  energy  without entropy=    -2204.65890101  energy(sigma->0) =    -2204.65890109
```

It has 2 electrons more than the nominal charges would give. It started from PET-OMat's structure, with the bonds round one or two ions bent to hold the extra charge, slightly shaken. In 14 steps F fell by 0.47 eV, E0 ended at −2204.6589 eV, and the largest force ended at 0.103 eV/Å. The cell's moment is 74.00 μB, against 72.00 without the defect. The relaxation took 205 min of wall time on 60 CPU cores.

Its atoms are Fe 1 to 13, Ni 14 to 25, Zn 26 to 37 and I 38 to 109. These are the relaxed atoms nearest to the defect, and any others that moved far, with the moments that VASP found in their spheres.

| Atom | From the defect (Å) | Offset x, y, z (Å) | Moved (Å) | Moment (μB) |
|---|---|---|---|---|
| Fe13 (the defect's) | 0.00 | 0.00 0.00 0.00 |  | 3.21 |
| I103 | 2.73 | 1.91 1.13 1.58 | 0.15 | 0.12 |
| I90 | 2.75 | −2.10 1.05 1.43 | 0.27 | 0.09 |
| I102 | 2.78 | −0.14 −2.40 1.40 | 0.25 | 0.08 |
| I69 | 2.91 | −0.10 2.23 −1.87 | 0.14 | 0.01 |
| I57 | 2.91 | 1.91 −1.18 −1.85 | 0.13 | 0.01 |
| I94 | 3.62 | −1.98 −1.18 −2.79 | 0.05 | 0.00 |
| Ni18 | 3.88 | −0.16 2.26 3.15 | 0.11 | 1.51 |
| Zn37 | 3.88 | 1.78 1.03 −3.29 | 0.21 | 0.00 |
| Fe2 | 3.92 | 1.90 −1.30 3.18 | 0.08 | 3.62 |
| Fe12 | 4.02 | −2.15 −1.27 3.15 | 0.10 | 3.62 |
| I101 | 4.71 | −0.15 −0.07 4.71 | 0.14 | 0.12 |
| I67 | 4.80 | −0.20 4.53 1.60 | 0.07 | 0.11 |
| I43 | 4.87 | 3.87 −2.48 1.60 | 0.08 | 0.11 |
| Ni20 | 5.99 | −4.37 2.35 3.35 | 0.22 | 1.26 |

VASP's levels round the last filled one were these, in eV.

```
 spin component 1
 k-point     1 :       0.1880    0.3950    0.5000
  band No.  band energies     occupation
    468       2.5348      1.00000
    469       2.5446      1.00000
    470       2.5613      1.00000
    471       2.5783      1.00000
    472       2.6651      1.00000
    473       2.8269      1.00000
    474       5.3348      0.00000
    475       5.8096      0.00000
    476       5.9110      0.00000
    477       5.9456      0.00000
    478       5.9928      0.00000
    479       6.0469      0.00000
 spin component 2
 k-point     1 :       0.1880    0.3950    0.5000
  band No.  band energies     occupation
    394       2.4249      1.00000
    395       2.4671      1.00000
    396       2.5036      1.00000
    397       3.1405      1.00000
    398       4.0208      1.00000
    399       4.1517      1.00000
    400       4.2849      0.00000
    401       4.3036      0.00000
    402       4.3111      0.00000
    403       4.3291      0.00000
    404       4.3658      0.00000
    405       4.3734      0.00000
```

The mean potential at the atoms differs from the perfect cell's so that −0.082 eV is added to each, and the perfect cell's highest filled level, 2.502 eV, is taken away. The shares are from VASP's projections on the atoms.

| Spin | Band | Level (eV) | Filling | Atoms spanned | Largest shares |
|---|---|---|---|---|---|
| up | 473 | 0.24 | 1.00 | 22.9 | I65 8%, I89 7%, I96 7% |
| up | 474 | 2.75 | 0.00 | 11.3 | Fe13 20%, Zn31 13%, Zn27 13% |
| down | 397 | 0.56 | 1.00 | 1.2 | Fe13 92% |
| down | 398 | 1.44 | 1.00 | 2.6 | Fe13 51%, Ni24 34%, I89 3% |
| down | 399 | 1.57 | 1.00 | 3.5 | Ni20 47%, Ni16 24%, Ni24 5% |
| down | 400 | 1.70 | 0.00 | 8.3 | Ni16 24%, Ni17 14%, Ni20 13% |

E_defect − E_perfect = −2204.6589 − (−2193.7874) = −10.872 eV.

The error bar lacks the part for the sampling of k, which wasn't measured. The error bar is √(0.000² + 0.008²), which is rounded to 0.01 eV.

Against the pure elements, with E_F = 0, E_f = −10.872 − (−12.580) = 1.71 ± 0.01 eV. It becomes 1.71 − (−1.84) = 3.55 eV when I-rich and 1.71 − (−0.35) = 2.06 eV when I-poor.

##### Charge 0, another start

VASP printed this energy after each step of the relaxation, in eV, and then these last iterations.

```
   1 F= -.22041474E+04 E0= -.22041462E+04  d E =-.229936E-02  mag=    74.0000
   1 F= -.22045309E+04 E0= -.22045309E+04  d E =-.220453E+04  mag=    74.0000
   2 F= -.22046047E+04 E0= -.22046047E+04  d E =-.220460E+04  mag=    74.0000
   3 F= -.22046309E+04 E0= -.22046309E+04  d E =-.220463E+04  mag=    74.0000
   4 F= -.22046465E+04 E0= -.22046465E+04  d E =-.220465E+04  mag=    74.0000
   5 F= -.22046482E+04 E0= -.22046482E+04  d E =-.220465E+04  mag=    74.0000
   6 F= -.22046541E+04 E0= -.22046541E+04  d E =-.220465E+04  mag=    74.0000
   7 F= -.22046083E+04 E0= -.22046083E+04  d E =-.220461E+04  mag=    74.0000
   8 F= -.22046574E+04 E0= -.22046574E+04  d E =-.220466E+04  mag=    74.0000
   1 F= -.22046574E+04 E0= -.22046574E+04  d E =-.149822E-06  mag=    74.0000

       N       E                     dE             d eps       ncg     rms          rms(c)
DAV:   1    -0.220465797253E+04   -0.22047E+04   -0.55580E-03  1890   0.327E-01    0.657E-01
DAV:   2    -0.220465702608E+04    0.94645E-03   -0.83393E-03  1905   0.299E-01    0.269E-01
DAV:   3    -0.220465737022E+04   -0.34414E-03   -0.13511E-03  1635   0.107E-01    0.105E-01
DAV:   4    -0.220465740214E+04   -0.31922E-04   -0.12099E-04  1080   0.418E-02
   1 F= -.22046574E+04 E0= -.22046574E+04  d E =-.149822E-06  mag=    74.0000

  free  energy   TOTEN  =     -2204.65740214 eV
  energy  without entropy=    -2204.65740199  energy(sigma->0) =    -2204.65740207
```

It started from PET-MAD's structure, with the bonds round one or two ions bent to hold the extra charge, slightly shaken. In 10 steps F fell by 0.51 eV, E0 ended at −2204.6574 eV, and the largest force ended at 0.039 eV/Å. The cell's moment is 74.00 μB, against 72.00 without the defect. The relaxation took 173 min of wall time on 60 CPU cores.

Its atoms are Fe 1 to 13, Ni 14 to 25, Zn 26 to 37 and I 38 to 109. These are the relaxed atoms nearest to the defect, and any others that moved far, with the moments that VASP found in their spheres.

| Atom | From the defect (Å) | Offset x, y, z (Å) | Moved (Å) | Moment (μB) |
|---|---|---|---|---|
| Fe13 (the defect's) | 0.00 | 0.00 0.00 0.00 |  | 3.21 |
| I86 | 2.73 | 1.93 1.16 −1.53 | 0.14 | 0.12 |
| I85 | 2.73 | −2.08 1.09 −1.40 | 0.25 | 0.09 |
| I49 | 2.77 | −0.10 −2.39 −1.38 | 0.21 | 0.08 |
| I40 | 2.93 | 1.94 −1.13 1.88 | 0.12 | 0.01 |
| I76 | 2.96 | −0.07 2.28 1.89 | 0.11 | 0.01 |
| I107 | 3.60 | −1.96 −1.13 2.80 | 0.02 | 0.00 |
| Ni21 | 3.87 | −0.12 2.30 −3.11 | 0.09 | 1.50 |
| Fe1 | 3.90 | 1.93 −1.26 −3.15 | 0.05 | 3.62 |
| Zn36 | 3.92 | 1.81 1.09 3.31 | 0.20 | 0.00 |
| Fe11 | 3.98 | −2.12 −1.23 −3.13 | 0.07 | 3.62 |
| I92 | 4.67 | −0.12 −0.03 −4.67 | 0.12 | 0.12 |
| I74 | 4.82 | −0.16 4.56 −1.55 | 0.06 | 0.11 |
| I50 | 4.86 | 3.91 −2.44 −1.56 | 0.06 | 0.12 |
| Ni19 | 5.97 | −4.35 2.38 −3.33 | 0.24 | 1.26 |

VASP's levels round the last filled one were these, in eV.

```
 spin component 1
 k-point     1 :       0.1880    0.3950    0.5000
  band No.  band energies     occupation
    468       2.5308      1.00000
    469       2.5342      1.00000
    470       2.5530      1.00000
    471       2.5738      1.00000
    472       2.6513      1.00000
    473       2.8182      1.00000
    474       5.3214      0.00000
    475       5.8186      0.00000
    476       5.9223      0.00000
    477       5.9484      0.00000
    478       5.9950      0.00000
    479       6.0581      0.00000
 spin component 2
 k-point     1 :       0.1880    0.3950    0.5000
  band No.  band energies     occupation
    394       2.4125      1.00000
    395       2.4637      1.00000
    396       2.4993      1.00000
    397       3.1483      1.00000
    398       4.0141      1.00000
    399       4.1584      1.00000
    400       4.2936      0.00000
    401       4.2957      0.00000
    402       4.3072      0.00000
    403       4.3180      0.00000
    404       4.3615      0.00000
    405       4.3775      0.00000
```

The mean potential at the atoms differs from the perfect cell's so that −0.082 eV is added to each, and the perfect cell's highest filled level, 2.502 eV, is taken away. The shares are from VASP's projections on the atoms.

| Spin | Band | Level (eV) | Filling | Atoms spanned | Largest shares |
|---|---|---|---|---|---|
| up | 473 | 0.23 | 1.00 | 23.1 | I80 8%, I63 7%, I104 7% |
| up | 474 | 2.74 | 0.00 | 11.4 | Fe13 21%, Zn26 13%, Zn30 12% |
| down | 397 | 0.56 | 1.00 | 1.2 | Fe13 92% |
| down | 398 | 1.43 | 1.00 | 2.6 | Fe13 51%, Ni23 33%, I104 3% |
| down | 399 | 1.57 | 1.00 | 3.7 | Ni19 46%, Ni15 21%, Ni21 7% |
| down | 400 | 1.71 | 0.00 | 9.2 | Ni16 19%, Ni18 14%, Ni20 14% |

The orbital that holds the electron, or part of it, spans 3.7 atoms and lies near the conduction band's edge, so the electron has gone to the band. Another start for this charge left no carrier in a band, and that one counts as the defect's own state. Its cell's energy is 0.00 eV lower than this.

##### Charge −1

VASP printed this energy after each step of the relaxation, in eV, and then these last iterations.

```
   1 F= -.21995196E+04 E0= -.21995184E+04  d E =-.243619E-02  mag=    73.0000
   1 F= -.22001858E+04 E0= -.22001841E+04  d E =-.220019E+04  mag=    73.0000
   2 F= -.22000471E+04 E0= -.22000448E+04  d E =-.220005E+04  mag=    73.0000
   3 F= -.22002727E+04 E0= -.22002706E+04  d E =-.220027E+04  mag=    73.0000
   4 F= -.22002736E+04 E0= -.22002708E+04  d E =-.220027E+04  mag=    73.0000
   5 F= -.22003011E+04 E0= -.22002981E+04  d E =-.220030E+04  mag=    73.0000
   6 F= -.22002960E+04 E0= -.22002931E+04  d E =-.220030E+04  mag=    73.0000
   7 F= -.22003299E+04 E0= -.22003265E+04  d E =-.220033E+04  mag=    73.0000
   8 F= -.22002353E+04 E0= -.22002312E+04  d E =-.220024E+04  mag=    73.0000
   9 F= -.22003311E+04 E0= -.22003272E+04  d E =-.220033E+04  mag=    73.0000
  10 F= -.22002779E+04 E0= -.22002740E+04  d E =-.220028E+04  mag=    73.0000
  11 F= -.22003165E+04 E0= -.22003123E+04  d E =-.220032E+04  mag=    73.0000
  12 F= -.22002757E+04 E0= -.22002710E+04  d E =-.220028E+04  mag=    73.0000
  13 F= -.22001203E+04 E0= -.22001152E+04  d E =-.220012E+04  mag=    73.0000
  14 F= -.22002584E+04 E0= -.22002532E+04  d E =-.220026E+04  mag=    73.0000
   1 F= -.22002662E+04 E0= -.22002612E+04  d E =-.994728E-02  mag=    73.0000
   1 F= -.22003436E+04 E0= -.22003390E+04  d E =-.930065E-02  mag=    73.0000

       N       E                     dE             d eps       ncg     rms          rms(c)
DAV:   1    -0.220034778547E+04   -0.22003E+04   -0.65357E-02  1800   0.270E-01    0.191E+00
DAV:   2    -0.220034503197E+04    0.27535E-02   -0.39685E-03  1290   0.150E-01    0.154E+00
DAV:   3    -0.220034363101E+04    0.14010E-02   -0.17854E-03  1080   0.111E-01
   1 F= -.22003436E+04 E0= -.22003390E+04  d E =-.930065E-02  mag=    73.0000

  free  energy   TOTEN  =     -2200.34363101 eV
  energy  without entropy=    -2200.33433035  energy(sigma->0) =    -2200.33898068
```

It started from PET-MAD's structure, with the bonds round one or two ions bent to hold the extra charge, slightly shaken. In 17 steps F fell by 0.82 eV, E0 ended at −2200.3390 eV, and the largest force ended at 0.150 eV/Å. The cell's moment is 73.00 μB, against 72.00 without the defect. The relaxation and the second sampling of k took 188 min of wall time on 60 CPU cores.

Its atoms are Fe 1 to 13, Ni 14 to 25, Zn 26 to 37 and I 38 to 109. These are the relaxed atoms nearest to the defect, and any others that moved far, with the moments that VASP found in their spheres.

| Atom | From the defect (Å) | Offset x, y, z (Å) | Moved (Å) | Moment (μB) |
|---|---|---|---|---|
| Fe13 (the defect's) | 0.00 | 0.00 0.00 0.00 |  | 3.20 |
| I86 | 2.68 | 1.97 1.11 −1.45 | 0.18 | 0.11 |
| I85 | 2.70 | −2.12 1.02 −1.32 | 0.25 | 0.08 |
| I49 | 2.73 | −0.10 −2.41 −1.28 | 0.26 | 0.07 |
| I76 | 2.96 | −0.07 2.22 1.96 | 0.12 | 0.01 |
| I40 | 3.02 | 1.95 −1.20 1.96 | 0.14 | 0.01 |
| I107 | 3.70 | −1.95 −1.19 2.91 | 0.06 | 0.00 |
| Ni21 | 3.79 | −0.14 2.25 −3.05 | 0.09 | 1.43 |
| Fe1 | 3.85 | 1.93 −1.34 −3.04 | 0.09 | 3.62 |
| Zn36 | 3.95 | 1.81 1.02 3.36 | 0.19 | 0.00 |
| Fe11 | 3.95 | −2.14 −1.29 −3.06 | 0.09 | 3.61 |
| I92 | 4.58 | −0.12 −0.09 −4.57 | 0.15 | 0.11 |
| I74 | 4.73 | −0.19 4.49 −1.47 | 0.07 | 0.09 |
| I50 | 4.87 | 3.90 −2.52 −1.48 | 0.08 | 0.11 |

VASP's levels round the last filled one were these, in eV.

```
 spin component 1
 k-point     1 :       0.1880    0.3950    0.5000
  band No.  band energies     occupation
    468       2.6067      1.00000
    469       2.6205      1.00000
    470       2.6573      1.00000
    471       2.6815      1.00000
    472       2.7708      1.00000
    473       2.9261      1.00000
    474       5.2642      0.00000
    475       5.7096      0.00000
    476       5.8098      0.00000
    477       5.8323      0.00000
    478       5.9002      0.00000
    479       5.9371      0.00000
 spin component 2
 k-point     1 :       0.1880    0.3950    0.5000
  band No.  band energies     occupation
    395       2.5409      1.00000
    396       2.5960      1.00000
    397       3.1649      1.00000
    398       4.0094      1.00000
    399       4.1895      1.00000
    400       4.3215      0.73303
    401       4.3391      0.26694
    402       4.3871      0.00003
    403       4.4113      0.00000
    404       4.4164      0.00000
    405       4.4675      0.00000
    406       4.5442      0.00000
```

The mean potential at the atoms differs from the perfect cell's so that −0.118 eV is added to each, and the perfect cell's highest filled level, 2.502 eV, is taken away. The shares are from VASP's projections on the atoms.

| Spin | Band | Level (eV) | Filling | Atoms spanned | Largest shares |
|---|---|---|---|---|---|
| up | 472 | 0.15 | 1.00 | 19.3 | Ni19 12%, Ni15 7%, I75 6% |
| up | 473 | 0.31 | 1.00 | 23.7 | I80 7%, Ni15 7%, Ni19 6% |
| up | 474 | 2.64 | 0.00 | 11.8 | Fe13 18%, Zn30 15%, Zn26 13% |
| down | 397 | 0.54 | 1.00 | 1.2 | Fe13 91% |
| down | 398 | 1.39 | 1.00 | 2.7 | Fe13 50%, Ni23 35%, Ni21 4% |
| down | 399 | 1.57 | 1.00 | 3.2 | Ni19 52%, Ni15 20%, Ni21 4% |
| down | 400 | 1.70 | 0.73 | 6.9 | Ni15 30%, Ni21 17%, Ni16 9% |
| down | 401 | 1.72 | 0.27 | 7.5 | Ni20 20%, Ni15 17%, Ni16 17% |

The orbital that holds the electron, or part of it, spans 7.5 atoms and lies near the conduction band's edge, so the electron has gone to the band. From this start the defect doesn't localise that carrier, so this isn't counted as a charge state of its own. The carrier is taken as free, which leaves out any weaker binding.

##### Its transition levels

Its lowest states cross where E_F = (0.29 − (−0.73))/1 = 1.02 eV, from +2 to +1 and E_F = (1.71 − (0.29))/1 = 1.42 eV, from +1 to 0.

#### The Fe-on-Zn antisite, on site Zn1

##### Charge +1

VASP printed this energy after each step of the relaxation, in eV, and then these last iterations.

```
   1 F= -.21997002E+04 E0= -.21997002E+04  d E =-.280257E-19  mag=    77.0000
   1 F= -.21998969E+04 E0= -.21998969E+04  d E =-.219990E+04  mag=    77.0000
   2 F= -.21999143E+04 E0= -.21999143E+04  d E =-.219991E+04  mag=    77.0000
   3 F= -.21999375E+04 E0= -.21999375E+04  d E =-.219994E+04  mag=    77.0000
   4 F= -.21999435E+04 E0= -.21999435E+04  d E =-.219994E+04  mag=    77.0000
   5 F= -.21999416E+04 E0= -.21999416E+04  d E =-.219994E+04  mag=    77.0000
   1 F= -.21999469E+04 E0= -.21999469E+04  d E =-.769977E-24  mag=    77.0000

       N       E                     dE             d eps       ncg     rms          rms(c)
...
DAV:   3    -0.219999274014E+04    0.41677E-01   -0.40612E-02  2220   0.758E-01    0.126E+00
DAV:   4    -0.219996354289E+04    0.29197E-01   -0.53862E-02  2340   0.493E-01    0.821E-01
DAV:   5    -0.219994393146E+04    0.19611E-01   -0.72069E-02  2310   0.599E-01    0.506E-01
DAV:   6    -0.219994713413E+04   -0.32027E-02   -0.45489E-02  2325   0.349E-01    0.519E-01
DAV:   7    -0.219994698855E+04    0.14559E-03   -0.29195E-03  2070   0.132E-01    0.414E-01
DAV:   8    -0.219994689992E+04    0.88631E-04   -0.48643E-04  1455   0.800E-02
   1 F= -.21999469E+04 E0= -.21999469E+04  d E =-.769977E-24  mag=    77.0000

  free  energy   TOTEN  =     -2199.94689992 eV
  energy  without entropy=    -2199.94689992  energy(sigma->0) =    -2199.94689992
```

It has 1 hole more than the nominal charges would give. It started from the perfect crystal's positions, with the bonds round one or two ions bent to hold the extra charge, slightly shaken. In 7 steps F fell by 0.25 eV, E0 ended at −2199.9469 eV, and the largest force ended at 0.035 eV/Å. The cell's moment is 77.00 μB, against 72.00 without the defect. The relaxation and the second sampling of k took 75 min of wall time on 60 CPU cores.

Its atoms are Fe 1 to 13, Ni 14 to 25, Zn 26 to 36 and I 37 to 108. These are the relaxed atoms nearest to the defect, and any others that moved far, with the moments that VASP found in their spheres.

| Atom | From the defect (Å) | Offset x, y, z (Å) | Moved (Å) | Moment (μB) |
|---|---|---|---|---|
| Fe13 (the defect's) | 0.00 | 0.00 0.00 0.00 | 0.08 | 3.85 |
| I93 | 2.56 | −0.74 −0.43 2.42 | 0.12 | 0.14 |
| I99 | 2.57 | 0.23 −2.22 −1.26 | 0.04 | 0.15 |
| I87 | 2.57 | −1.81 1.30 −1.28 | 0.04 | 0.15 |
| I106 | 2.58 | 2.21 1.30 −0.26 | 0.01 | 0.14 |
| Zn36 | 4.14 | 2.99 1.75 2.27 | 0.08 | 0.01 |
| Zn34 | 4.15 | −3.07 −1.79 2.15 | 0.11 | 0.01 |
| Zn28 | 4.17 | 2.14 −3.57 0.13 | 0.12 | 0.00 |
| Zn32 | 4.17 | −2.07 3.62 0.13 | 0.12 | 0.00 |
| I94 | 4.33 | −3.73 −2.18 −0.31 | 0.06 | 0.00 |
| I97 | 4.65 | 0.13 0.02 −4.65 | 0.00 | 0.12 |
| I68 | 4.78 | 1.12 3.03 3.53 | 0.01 | 0.00 |
| I56 | 4.80 | 3.20 −0.49 3.55 | 0.01 | 0.00 |
| I46 | 4.82 | 4.29 −2.18 −0.27 | 0.03 | 0.01 |

VASP's levels round the last filled one were these, in eV.

```
 spin component 1
 k-point     1 :       0.1880    0.3950    0.5000
  band No.  band energies     occupation
    463       2.4445      1.00000
    464       2.4587      1.00000
    465       2.4862      1.00000
    466       2.5345      1.00000
    467       2.5852      1.00000
    468       2.6695      1.00000
    469       5.7256      0.00000
    470       5.8435      0.00000
    471       5.8986      0.00000
    472       5.9391      0.00000
    473       6.0078      0.00000
    474       6.0825      0.00000
 spin component 2
 k-point     1 :       0.1880    0.3950    0.5000
  band No.  band energies     occupation
    386       2.3489      1.00000
    387       2.3748      1.00000
    388       2.3824      1.00000
    389       2.4013      1.00000
    390       2.4127      1.00000
    391       2.4476      1.00000
    392       3.0046      0.00000
    393       3.0527      0.00000
    394       3.2040      0.00000
    395       3.2736      0.00000
    396       3.3745      0.00000
    397       4.2914      0.00000
```

The mean potential at the atoms differs from the perfect cell's so that −0.017 eV is added to each, and the perfect cell's highest filled level, 2.502 eV, is taken away. The shares are from VASP's projections on the atoms.

| Spin | Band | Level (eV) | Filling | Atoms spanned | Largest shares |
|---|---|---|---|---|---|
| up | 468 | 0.15 | 1.00 | 44.1 | I52 4%, I76 4%, I59 4% |
| up | 469 | 3.21 | 0.00 | 26.6 | Zn28 9%, Zn32 8%, Zn36 8% |
| down | 391 | −0.07 | 1.00 | 14.2 | Fe8 16%, Fe10 15%, Fe12 13% |
| down | 392 | 0.49 | 0.00 | 1.8 | Fe13 74%, I99 6%, I87 5% |
| down | 393 | 0.53 | 0.00 | 1.6 | Fe13 78%, I106 6%, I87 5% |
| down | 394 | 0.69 | 0.00 | 1.4 | Fe13 83%, I93 4%, I87 4% |
| down | 395 | 0.76 | 0.00 | 1.3 | Fe13 87%, I106 3%, I93 3% |
| down | 396 | 0.86 | 0.00 | 1.2 | Fe13 91% |

VASP's potentials at the atoms were these, in eV.

```
       1 -51.7903       2 -51.7477       3 -51.7771       4 -51.7863       5 -51.7935
       6 -51.7527       7 -51.7769       8 -51.7597       9 -51.7962      10 -51.7221
      11 -51.7858      12 -51.7706      13 -54.2811      14 -94.3390      15 -94.3879
      16 -94.4331      17 -94.3987      18 -94.3713      19 -94.3896      20 -94.4415
      21 -94.3943      22 -94.3431      23 -94.3876      24 -94.4362      25 -94.4049
      26 -41.7848      27 -41.7943      28 -41.9506      29 -41.7805      30 -41.7876
      31 -41.7926      32 -41.9460      33 -41.7798      34 -41.9065      35 -41.7847
      36 -41.9240      37 -97.3800      38 -97.3404      39 -97.6359      40 -97.3166
      41 -97.3318      42 -97.2301      43 -97.3633      44 -97.5694      45 -97.6563
      46 -97.7817      47 -97.3785      48 -97.3704      49 -97.3831      50 -97.3159
      51 -97.6880      52 -97.2252      53 -97.3756      54 -97.3433      55 -97.3317
      56 -97.6592      57 -97.7621      58 -97.6918      59 -97.3258      60 -97.3379
      61 -97.3767      62 -97.3371      63 -97.6983      64 -97.3311      65 -97.3847
      66 -97.2429      67 -97.3646      68 -97.6547      69 -97.6546      70 -97.7815
      71 -97.2973      72 -97.3639      73 -97.3777      74 -97.3101      75 -97.6356
      76 -97.2241      77 -97.2778      78 -97.3528      79 -97.3281      80 -97.5807
      81 -97.7716      82 -97.6946      83 -97.3835      84 -97.3518      85 -97.3653
      86 -97.3330      87 -98.1820      88 -97.3352      89 -97.4064      90 -97.2284
      91 -97.3524      92 -97.6502      93 -98.2201      94 -97.7555      95 -97.2774
      96 -97.3689      97 -97.4062      98 -97.3116      99 -98.1817     100 -97.2331
     101 -97.3273     102 -97.3328     103 -97.3323     104 -97.6573     105 -97.7141
     106 -98.2391     107 -97.3739     108 -97.3517
```

The point-charge model gives +0.142 eV for the images. Beyond 6.89 Å the 68 far atoms' potentials differ from the model's by +0.002 V, with a scatter of 0.056 V. So E_corr = 0.142 − (+1)(0.002) = +0.141 eV.

E_defect − E_perfect = −2199.9469 − (−2193.7874) = −6.160 eV.

With the second sampling of k the same atoms gave this.

```
   1 F= -.21999854E+04 E0= -.21999854E+04  d E =-.439726E-17  mag=    77.0000
```

There the difference is −2199.9854 − (−2193.8189) = −6.166 eV. The error bar is √(0.007² + 0.056² + 0.001²), which is rounded to 0.06 eV.

Against the pure elements, with E_F = 0, E_f = −6.160 + (0.141) + (−8.558) − (−12.580) + (+1)(2.486) = 0.49 ± 0.06 eV. It becomes 0.49 + (−2.00) − (−1.84) = 0.33 eV when I-rich and 0.49 + (−0.51) − (−0.35) = 0.33 eV when I-poor.

##### Charge 0

VASP printed this energy after each step of the relaxation, in eV, and then these last iterations.

```
   1 F= -.21968596E+04 E0= -.21968596E+04  d E =-.160455E-21  mag=    76.0000
   1 F= -.21974472E+04 E0= -.21974472E+04  d E =-.219745E+04  mag=    76.0000
   2 F= -.21975215E+04 E0= -.21975215E+04  d E =-.219752E+04  mag=    76.0000
   3 F= -.21975476E+04 E0= -.21975476E+04  d E =-.219755E+04  mag=    76.0000
   4 F= -.21975648E+04 E0= -.21975648E+04  d E =-.219756E+04  mag=    76.0000
   5 F= -.21975683E+04 E0= -.21975683E+04  d E =-.219757E+04  mag=    76.0000
   6 F= -.21975722E+04 E0= -.21975722E+04  d E =-.219757E+04  mag=    76.0000
   7 F= -.21975703E+04 E0= -.21975703E+04  d E =-.219757E+04  mag=    76.0000
   8 F= -.21975763E+04 E0= -.21975763E+04  d E =-.219758E+04  mag=    76.0000
   9 F= -.21975740E+04 E0= -.21975740E+04  d E =-.219757E+04  mag=    76.0000
  10 F= -.21975779E+04 E0= -.21975779E+04  d E =-.219758E+04  mag=    76.0000
  11 F= -.21975719E+04 E0= -.21975719E+04  d E =-.219757E+04  mag=    76.0000
  12 F= -.21975787E+04 E0= -.21975787E+04  d E =-.219758E+04  mag=    76.0000
  13 F= -.21975768E+04 E0= -.21975768E+04  d E =-.219758E+04  mag=    76.0000
  14 F= -.21975792E+04 E0= -.21975792E+04  d E =-.219758E+04  mag=    76.0000
  15 F= -.21975629E+04 E0= -.21975629E+04  d E =-.219756E+04  mag=    76.0000
   1 F= -.21975632E+04 E0= -.21975632E+04  d E =-.259654E-17  mag=    76.0000
   1 F= -.21975791E+04 E0= -.21975791E+04  d E =-.124177E-15  mag=    76.0000

       N       E                     dE             d eps       ncg     rms          rms(c)
DAV:   1    -0.219757907115E+04   -0.21976E+04   -0.75019E-04  1665   0.525E-02    0.632E-02
DAV:   2    -0.219757906397E+04    0.71734E-05   -0.67197E-05  1125   0.293E-02    0.579E-02
DAV:   3    -0.219757905576E+04    0.82078E-05   -0.15601E-05  1050   0.263E-02    0.539E-02
DAV:   4    -0.219757905468E+04    0.10882E-05   -0.17899E-05  1050   0.381E-02
   1 F= -.21975791E+04 E0= -.21975791E+04  d E =-.124177E-15  mag=    76.0000

  free  energy   TOTEN  =     -2197.57905468 eV
  energy  without entropy=    -2197.57905468  energy(sigma->0) =    -2197.57905468
```

At this charge every ion could keep its nominal one. It started from PET-MAD's structure, slightly shaken. In 18 steps F fell by 0.72 eV, E0 ended at −2197.5790 eV, and the largest force ended at 0.042 eV/Å. The cell's moment is 76.00 μB, against 72.00 without the defect. The relaxation and the second sampling of k took 161 min of wall time on 60 CPU cores.

Its atoms are Fe 1 to 13, Ni 14 to 25, Zn 26 to 36 and I 37 to 108. These are the relaxed atoms nearest to the defect, and any others that moved far, with the moments that VASP found in their spheres.

| Atom | From the defect (Å) | Offset x, y, z (Å) | Moved (Å) | Moment (μB) |
|---|---|---|---|---|
| Fe13 (the defect's) | 0.00 | 0.00 0.00 0.00 | 0.07 | 3.61 |
| I93 | 2.63 | −0.80 −0.45 2.47 | 0.09 | 0.03 |
| I106 | 2.65 | 2.25 1.32 −0.43 | 0.06 | 0.04 |
| I99 | 2.65 | 0.19 −2.25 −1.39 | 0.02 | 0.04 |
| I87 | 2.65 | −1.86 1.28 −1.39 | 0.03 | 0.04 |
| Zn36 | 4.00 | 2.96 1.75 2.04 | 0.01 | 0.00 |
| Zn28 | 4.07 | 2.05 −3.52 −0.07 | 0.03 | 0.00 |
| Zn32 | 4.09 | −2.09 3.52 −0.06 | 0.00 | 0.00 |
| Zn34 | 4.09 | −3.04 −1.76 2.10 | 0.08 | 0.00 |
| I94 | 4.33 | −3.73 −2.17 −0.36 | 0.03 | 0.00 |
| I56 | 4.67 | 3.17 −0.48 3.39 | 0.02 | 0.00 |
| I68 | 4.67 | 1.11 3.02 3.38 | 0.02 | 0.00 |
| I97 | 4.78 | 0.12 0.02 −4.78 | 0.01 | 0.12 |
| I57 | 4.79 | 1.31 −3.94 2.38 | 0.02 | 0.00 |

VASP's levels round the last filled one were these, in eV.

```
 spin component 1
 k-point     1 :       0.1880    0.3950    0.5000
  band No.  band energies     occupation
    463       2.2978      1.00000
    464       2.3175      1.00000
    465       2.3200      1.00000
    466       2.3330      1.00000
    467       2.4334      1.00000
    468       2.4969      1.00000
    469       5.9003      0.00000
    470       5.9891      0.00000
    471       6.0268      0.00000
    472       6.1028      0.00000
    473       6.1229      0.00000
    474       6.1955      0.00000
 spin component 2
 k-point     1 :       0.1880    0.3950    0.5000
  band No.  band energies     occupation
    387       2.2083      1.00000
    388       2.2300      1.00000
    389       2.2501      1.00000
    390       2.2533      1.00000
    391       2.2701      1.00000
    392       2.3291      1.00000
    393       4.1875      0.00000
    394       4.1922      0.00000
    395       4.2032      0.00000
    396       4.2390      0.00000
    397       4.2503      0.00000
    398       4.2558      0.00000
```

The mean potential at the atoms differs from the perfect cell's so that −0.011 eV is added to each, and the perfect cell's highest filled level, 2.502 eV, is taken away. The shares are from VASP's projections on the atoms.

| Spin | Band | Level (eV) | Filling | Atoms spanned | Largest shares |
|---|---|---|---|---|---|
| up | 468 | −0.02 | 1.00 | 61.2 | none above 3% |
| up | 469 | 3.39 | 0.00 | 54.8 | Fe4 4%, Fe8 4%, Fe12 4% |
| down | 392 | −0.18 | 1.00 | 12.7 | Fe13 25%, I69 4%, I105 4% |
| down | 393 | 1.68 | 0.00 | 14 | Ni22 11%, Ni14 10%, Ni18 10% |

E_defect − E_perfect = −2197.5790 − (−2193.7874) = −3.792 eV.

With the second sampling of k the same atoms gave this.

```
   1 F= -.21975426E+04 E0= -.21975426E+04  d E =-.413226E-13  mag=    76.0000
```

There the difference is −2197.5426 − (−2193.8189) = −3.724 eV. The error bar is √(0.068² + 0.001²), which is rounded to 0.07 eV.

Against the pure elements, with E_F = 0, E_f = −3.792 + (−8.558) − (−12.580) = 0.23 ± 0.07 eV. It becomes 0.23 + (−2.00) − (−1.84) = 0.07 eV when I-rich and 0.23 + (−0.51) − (−0.35) = 0.07 eV when I-poor.

##### Charge 0, another start, from Zn3

VASP printed this energy after each step of the relaxation, in eV, and then these last iterations.

```
   1 F= -.21974484E+04 E0= -.21974484E+04  d E =-.177893E-16  mag=    76.0000
   1 F= -.21975050E+04 E0= -.21975050E+04  d E =-.219750E+04  mag=    76.0000
   2 F= -.21975122E+04 E0= -.21975122E+04  d E =-.219751E+04  mag=    76.0000
   3 F= -.21975149E+04 E0= -.21975149E+04  d E =-.219751E+04  mag=    76.0000
   4 F= -.21975180E+04 E0= -.21975180E+04  d E =-.219752E+04  mag=    76.0000
   5 F= -.21975194E+04 E0= -.21975194E+04  d E =-.219752E+04  mag=    76.0000
   6 F= -.21975230E+04 E0= -.21975230E+04  d E =-.219752E+04  mag=    76.0000
   7 F= -.21975216E+04 E0= -.21975216E+04  d E =-.219752E+04  mag=    76.0000
   8 F= -.21975246E+04 E0= -.21975246E+04  d E =-.219752E+04  mag=    76.0000
   9 F= -.21975052E+04 E0= -.21975052E+04  d E =-.219751E+04  mag=    76.0000
  10 F= -.21975234E+04 E0= -.21975234E+04  d E =-.219752E+04  mag=    76.0000
  11 F= -.21975225E+04 E0= -.21975225E+04  d E =-.219752E+04  mag=    76.0000
  12 F= -.21975254E+04 E0= -.21975254E+04  d E =-.219753E+04  mag=    76.0000
   1 F= -.21975187E+04 E0= -.21975187E+04  d E =-.840642E-17  mag=    76.0000

       N       E                     dE             d eps       ncg     rms          rms(c)
DAV:   1    -0.219751865527E+04   -0.21975E+04   -0.41125E-04  1260   0.486E-02    0.533E-02
DAV:   2    -0.219751866287E+04   -0.76046E-05   -0.13127E-04  1080   0.279E-02    0.584E-02
DAV:   3    -0.219751866533E+04   -0.24602E-05   -0.38209E-05  1050   0.140E-02    0.710E-02
DAV:   4    -0.219751866665E+04   -0.13195E-05   -0.13754E-05  1050   0.138E-02
   1 F= -.21975187E+04 E0= -.21975187E+04  d E =-.840642E-17  mag=    76.0000

  free  energy   TOTEN  =     -2197.51866665 eV
  energy  without entropy=    -2197.51866665  energy(sigma->0) =    -2197.51866665
```

At this charge every ion could keep its nominal one. It started from PET-OMat's structure, slightly shaken. In 14 steps F fell by 0.07 eV, E0 ended at −2197.5187 eV, and the largest force ended at 0.056 eV/Å. The cell's moment is 76.00 μB, against 72.00 without the defect. The relaxation and the second sampling of k took 177 min of wall time on 60 CPU cores.

Its atoms are Fe 1 to 13, Ni 14 to 25, Zn 26 to 36 and I 37 to 108. These are the relaxed atoms nearest to the defect, and any others that moved far, with the moments that VASP found in their spheres.

| Atom | From the defect (Å) | Offset x, y, z (Å) | Moved (Å) | Moment (μB) |
|---|---|---|---|---|
| Fe13 (the defect's) | 0.00 | 0.00 0.00 0.00 | 0.04 | 3.61 |
| I105 | 2.63 | −0.77 −0.44 2.48 | 0.05 | 0.03 |
| I94 | 2.64 | 2.26 1.32 −0.38 | 0.06 | 0.03 |
| I75 | 2.64 | −1.89 1.27 −1.34 | 0.02 | 0.04 |
| I39 | 2.65 | 0.23 −2.25 −1.38 | 0.03 | 0.04 |
| Zn35 | 4.02 | 2.97 1.75 2.09 | 0.01 | 0.00 |
| Zn36 | 4.05 | −2.99 −1.75 2.11 | 0.02 | 0.00 |
| Zn30 | 4.08 | −2.09 3.51 −0.02 | 0.01 | 0.00 |
| Zn26 | 4.09 | 2.04 −3.54 −0.03 | 0.02 | 0.00 |
| I106 | 4.33 | −3.72 −2.18 −0.34 | 0.02 | 0.00 |
| I92 | 4.69 | 3.17 −0.50 3.42 | 0.01 | 0.00 |
| I104 | 4.72 | 1.12 3.02 3.44 | 0.01 | 0.00 |
| I85 | 4.80 | 0.08 0.09 −4.80 | 0.02 | 0.13 |
| I45 | 4.82 | 1.31 −3.95 2.42 | 0.01 | 0.00 |

VASP's levels round the last filled one were these, in eV.

```
 spin component 1
 k-point     1 :       0.1880    0.3950    0.5000
  band No.  band energies     occupation
    463       2.3019      1.00000
    464       2.3214      1.00000
    465       2.3293      1.00000
    466       2.3406      1.00000
    467       2.4422      1.00000
    468       2.5069      1.00000
    469       5.8995      0.00000
    470       5.9948      0.00000
    471       6.0138      0.00000
    472       6.0988      0.00000
    473       6.1331      0.00000
    474       6.1941      0.00000
 spin component 2
 k-point     1 :       0.1880    0.3950    0.5000
  band No.  band energies     occupation
    387       2.2169      1.00000
    388       2.2300      1.00000
    389       2.2312      1.00000
    390       2.2621      1.00000
    391       2.2675      1.00000
    392       2.3312      1.00000
    393       4.1692      0.00000
    394       4.1757      0.00000
    395       4.1874      0.00000
    396       4.2309      0.00000
    397       4.2379      0.00000
    398       4.2494      0.00000
```

The mean potential at the atoms differs from the perfect cell's so that −0.010 eV is added to each, and the perfect cell's highest filled level, 2.502 eV, is taken away. The shares are from VASP's projections on the atoms.

| Spin | Band | Level (eV) | Filling | Atoms spanned | Largest shares |
|---|---|---|---|---|---|
| up | 468 | −0.01 | 1.00 | 58.4 | I67 3%, I73 3%, I74 3% |
| up | 469 | 3.39 | 0.00 | 54.9 | Fe8 4%, Fe4 4%, Fe12 4% |
| down | 392 | −0.18 | 1.00 | 8.8 | Fe13 32%, I81 4%, I45 4% |
| down | 393 | 1.66 | 0.00 | 6.6 | Ni16 26%, Ni24 26%, Ni20 8% |

E_defect − E_perfect = −2197.5187 − (−2193.7874) = −3.731 eV.

With the second sampling of k the same atoms gave this.

```
   1 F= -.21975141E+04 E0= -.21975141E+04  d E =-.474526E-13  mag=    76.0000
```

There the difference is −2197.5141 − (−2193.8189) = −3.695 eV. The error bar is √(0.036² + 0.012²), which is rounded to 0.04 eV.

Against the pure elements, with E_F = 0, E_f = −3.731 + (−8.558) − (−12.580) = 0.29 ± 0.04 eV. It becomes 0.29 + (−2.00) − (−1.84) = 0.13 eV when I-rich and 0.29 + (−0.51) − (−0.35) = 0.13 eV when I-poor. The first start shown for this charge has a formation energy lower by 0.060 eV, and that one counts.

##### Its transition levels

Of these states, that at 0 is lowest for every Fermi level in the gap. This leaves out charge −1, for which no run reached a usable energy, and which could add a level.

#### The Fe-on-Ni antisite, on site Ni4

##### Charge +1

VASP printed this energy after each step of the relaxation, in eV, and then these last iterations.

```
   1 F= -.21980692E+04 E0= -.21980692E+04  d E =-.330215E-12  mag=    74.9997
   1 F= -.21986379E+04 E0= -.21986379E+04  d E =-.219864E+04  mag=    74.9994
   2 F= -.21987148E+04 E0= -.21987148E+04  d E =-.219871E+04  mag=    74.9995
   3 F= -.21987308E+04 E0= -.21987308E+04  d E =-.219873E+04  mag=    74.9989
   4 F= -.21987458E+04 E0= -.21987458E+04  d E =-.219875E+04  mag=    75.0002
   5 F= -.21987429E+04 E0= -.21987429E+04  d E =-.219874E+04  mag=    75.0012
   6 F= -.21987437E+04 E0= -.21987437E+04  d E =-.219874E+04  mag=    75.0001
   1 F= -.21987498E+04 E0= -.21987498E+04  d E =-.101670E-15  mag=    75.0000
   1 F= -.21983627E+04 E0= -.21983627E+04  d E =-.441990E-24  mag=    75.0094
   1 F= -.21987515E+04 E0= -.21987515E+04  d E =-.658294E-20  mag=    74.9919
   1 F= -.21987621E+04 E0= -.21987621E+04  d E =-.738569E-13  mag=    75.0000
   1 F= -.21982544E+04 E0= -.21982544E+04  d E =-.158147E-15  mag=    75.0102
   1 F= -.21987597E+04 E0= -.21987597E+04  d E =-.364493E-20  mag=    74.9815
   1 F= -.21987725E+04 E0= -.21987725E+04  d E =-.604436E-21  mag=    75.0000
   1 F= -.21984239E+04 E0= -.21984239E+04  d E =-.593096E-13  mag=    75.0031
   1 F= -.21987107E+04 E0= -.21987075E+04  d E =-.635560E-02  mag=    73.0069
   1 F= -.21986031E+04 E0= -.21986003E+04  d E =-.563023E-02  mag=    73.0035
   1 F= -.21987524E+04 E0= -.21987501E+04  d E =-.476376E-02  mag=    73.0102
   1 F= -.21987064E+04 E0= -.21987037E+04  d E =-.531427E-02  mag=    73.0004
   1 F= -.21987801E+04 E0= -.21987776E+04  d E =-.500550E-02  mag=    73.0026

       N       E                     dE             d eps       ncg     rms          rms(c)
DAV:   1    -0.219878047356E+04   -0.21988E+04   -0.26709E-02  1545   0.185E-01    0.400E-01
DAV:   2    -0.219878016659E+04    0.30696E-03   -0.12424E-03  1140   0.801E-02    0.417E-01
DAV:   3    -0.219878006098E+04    0.10562E-03   -0.23035E-04  1155   0.379E-02
   1 F= -.21987801E+04 E0= -.21987776E+04  d E =-.500550E-02  mag=    73.0026

  free  energy   TOTEN  =     -2198.78006098 eV
  energy  without entropy=    -2198.77505548  energy(sigma->0) =    -2198.77755823
```

It started from the perfect crystal's positions, with the bonds round one or two ions bent to hold the extra charge, slightly shaken. In 20 steps F fell by 0.71 eV, E0 ended at −2198.7776 eV, and the largest force ended at 0.113 eV/Å. The cell's moment is 73.00 μB, against 72.00 without the defect. The relaxation took 390 min of wall time on 60 CPU cores.

Its atoms are Fe 1 to 13, Ni 14 to 24, Zn 25 to 36 and I 37 to 108. These are the relaxed atoms nearest to the defect, and any others that moved far, with the moments that VASP found in their spheres.

| Atom | From the defect (Å) | Offset x, y, z (Å) | Moved (Å) | Moment (μB) |
|---|---|---|---|---|
| Fe13 (the defect's) | 0.00 | 0.00 0.00 0.00 | 0.03 | 3.63 |
| I103 | 2.84 | −2.06 1.15 −1.57 | 0.07 | 0.10 |
| I50 | 2.84 | 2.04 1.17 −1.59 | 0.08 | 0.10 |
| I43 | 2.85 | 0.02 −2.35 −1.61 | 0.08 | 0.07 |
| I37 | 2.85 | 2.06 −1.15 1.60 | 0.07 | 0.11 |
| I108 | 2.87 | −2.07 −1.15 1.63 | 0.07 | 0.10 |
| I97 | 2.87 | −0.02 2.37 1.63 | 0.06 | 0.09 |
| Ni15 | 4.02 | 4.02 0.00 0.00 | 0.03 | 1.54 |
| Fe3 | 4.03 | −1.97 −3.51 0.04 | 0.04 | 3.62 |
| Ni23 | 4.04 | −4.04 0.02 0.02 | 0.03 | 1.55 |
| Fe11 | 4.04 | 1.94 3.55 −0.01 | 0.05 | 3.62 |
| Fe5 | 4.07 | 2.07 −3.51 0.02 | 0.02 | 3.62 |
| Fe9 | 4.09 | −2.07 3.53 0.02 | 0.02 | 3.62 |
| I86 | 4.85 | −3.98 −2.28 −1.59 | 0.01 | 0.12 |

VASP's levels round the last filled one were these, in eV.

```
 spin component 1
 k-point     1 :       0.1880    0.3950    0.5000
  band No.  band energies     occupation
    462       2.2443      1.00000
    463       2.2746      1.00000
    464       2.2809      1.00000
    465       2.3317      1.00000
    466       2.3663      0.99999
    467       2.4083      0.90039
    468       2.4445      0.10045
    469       5.8694      0.00000
    470       5.9577      0.00000
    471       5.9875      0.00000
    472       6.0494      0.00000
    473       6.0661      0.00000
 spin component 2
 k-point     1 :       0.1880    0.3950    0.5000
  band No.  band energies     occupation
    389       2.1567      1.00000
    390       2.1872      1.00000
    391       2.2075      1.00000
    392       2.2536      1.00000
    393       2.3107      1.00000
    394       2.3819      0.99917
    395       4.0652      0.00000
    396       4.0833      0.00000
    397       4.1024      0.00000
    398       4.1387      0.00000
    399       4.1454      0.00000
    400       4.1619      0.00000
```

The mean potential at the atoms differs from the perfect cell's so that +0.029 eV is added to each, and the perfect cell's highest filled level, 2.502 eV, is taken away. The shares are from VASP's projections on the atoms.

| Spin | Band | Level (eV) | Filling | Atoms spanned | Largest shares |
|---|---|---|---|---|---|
| up | 467 | −0.06 | 0.90 | 51.6 | I70 4%, I58 4%, I106 4% |
| up | 468 | −0.03 | 0.10 | 56 | I88 3%, I95 3%, I64 3% |
| down | 394 | −0.09 | 1.00 | 28.9 | I58 5%, I70 5%, I94 5% |
| down | 395 | 1.59 | 0.00 | 8 | Ni23 20%, Ni19 17%, Ni15 14% |

The orbital that holds the hole, or part of it, spans 56 atoms and lies near the valence band's edge, so the hole has gone to the band. From this start the defect doesn't localise that carrier, so this isn't counted as a charge state of its own. The carrier is taken as free, which leaves out any weaker binding.

##### Charge 0

VASP printed this energy after each step of the relaxation, in eV, and then these last iterations.

```
   1 F= -.21960394E+04 E0= -.21960394E+04  d E =-.774364E-23  mag=    74.0000
   1 F= -.21963538E+04 E0= -.21963538E+04  d E =-.219635E+04  mag=    74.0000
   2 F= -.21963882E+04 E0= -.21963882E+04  d E =-.219639E+04  mag=    74.0000
   3 F= -.21963945E+04 E0= -.21963945E+04  d E =-.219639E+04  mag=    74.0000
   4 F= -.21964050E+04 E0= -.21964050E+04  d E =-.219640E+04  mag=    74.0000
   5 F= -.21964049E+04 E0= -.21964049E+04  d E =-.219640E+04  mag=    74.0000
   6 F= -.21964063E+04 E0= -.21964063E+04  d E =-.219641E+04  mag=    74.0000
   7 F= -.21963931E+04 E0= -.21963931E+04  d E =-.219639E+04  mag=    74.0000
   8 F= -.21964069E+04 E0= -.21964069E+04  d E =-.219641E+04  mag=    74.0000
   9 F= -.21964073E+04 E0= -.21964073E+04  d E =-.219641E+04  mag=    74.0000
  10 F= -.21964058E+04 E0= -.21964058E+04  d E =-.219641E+04  mag=    74.0000
  11 F= -.21964062E+04 E0= -.21964062E+04  d E =-.219641E+04  mag=    74.0000
  12 F= -.21964076E+04 E0= -.21964076E+04  d E =-.219641E+04  mag=    74.0000
   1 F= -.21964078E+04 E0= -.21964078E+04  d E =-.820926E-15  mag=    74.0000

       N       E                     dE             d eps       ncg     rms          rms(c)
DAV:   1    -0.219640782021E+04   -0.21964E+04   -0.99470E-05  1050   0.375E-02    0.349E-02
DAV:   2    -0.219640782409E+04   -0.38842E-05   -0.38079E-05  1005   0.184E-02    0.257E-02
DAV:   3    -0.219640782709E+04   -0.30048E-05   -0.56696E-06  1005   0.654E-03    0.248E-02
DAV:   4    -0.219640783217E+04   -0.50796E-05   -0.27215E-06  1005   0.821E-03
   1 F= -.21964078E+04 E0= -.21964078E+04  d E =-.820926E-15  mag=    74.0000

  free  energy   TOTEN  =     -2196.40783217 eV
  energy  without entropy=    -2196.40783217  energy(sigma->0) =    -2196.40783217
```

At this charge every ion could keep its nominal one. It started from PET-MAD's structure, slightly shaken. In 14 steps F fell by 0.37 eV, E0 ended at −2196.4078 eV, and the largest force ended at 0.045 eV/Å. The cell's moment is 74.00 μB, against 72.00 without the defect. The relaxation took 174 min of wall time on 60 CPU cores.

Its atoms are Fe 1 to 13, Ni 14 to 24, Zn 25 to 36 and I 37 to 108. These are the relaxed atoms nearest to the defect, and any others that moved far, with the moments that VASP found in their spheres.

| Atom | From the defect (Å) | Offset x, y, z (Å) | Moved (Å) | Moment (μB) |
|---|---|---|---|---|
| Fe13 (the defect's) | 0.00 | 0.00 0.00 0.00 | 0.01 | 3.63 |
| I50 | 2.83 | 2.03 1.13 −1.60 | 0.04 | 0.12 |
| I108 | 2.83 | −2.03 −1.14 1.61 | 0.06 | 0.11 |
| I37 | 2.84 | 2.06 −1.14 1.59 | 0.06 | 0.11 |
| I103 | 2.84 | −2.05 1.16 −1.60 | 0.07 | 0.11 |
| I43 | 2.86 | 0.04 −2.35 −1.63 | 0.07 | 0.10 |
| I97 | 2.89 | −0.02 2.39 1.62 | 0.10 | 0.10 |
| Fe3 | 4.00 | −1.93 −3.50 −0.01 | 0.01 | 3.62 |
| Ni23 | 4.01 | −4.01 0.02 0.00 | 0.02 | 1.54 |
| Ni15 | 4.02 | 4.02 −0.02 0.00 | 0.02 | 1.54 |
| Fe11 | 4.03 | 1.96 3.52 −0.02 | 0.02 | 3.62 |
| Fe9 | 4.08 | −2.05 3.52 0.00 | 0.01 | 3.63 |
| Fe5 | 4.09 | 2.08 −3.52 0.01 | 0.02 | 3.62 |
| I86 | 4.85 | −3.97 −2.28 −1.60 | 0.01 | 0.12 |

VASP's levels round the last filled one were these, in eV.

```
 spin component 1
 k-point     1 :       0.1880    0.3950    0.5000
  band No.  band energies     occupation
    463       2.2827      1.00000
    464       2.2968      1.00000
    465       2.3032      1.00000
    466       2.3249      1.00000
    467       2.4317      1.00000
    468       2.4959      1.00000
    469       5.8669      0.00000
    470       5.9616      0.00000
    471       5.9986      0.00000
    472       6.0674      0.00000
    473       6.1078      0.00000
    474       6.1640      0.00000
 spin component 2
 k-point     1 :       0.1880    0.3950    0.5000
  band No.  band energies     occupation
    389       2.1928      1.00000
    390       2.2082      1.00000
    391       2.2154      1.00000
    392       2.2310      1.00000
    393       2.2538      1.00000
    394       2.2929      1.00000
    395       4.1624      0.00000
    396       4.1738      0.00000
    397       4.1994      0.00000
    398       4.2283      0.00000
    399       4.2378      0.00000
    400       4.2457      0.00000
```

The mean potential at the atoms differs from the perfect cell's so that +0.005 eV is added to each, and the perfect cell's highest filled level, 2.502 eV, is taken away. The shares are from VASP's projections on the atoms.

| Spin | Band | Level (eV) | Filling | Atoms spanned | Largest shares |
|---|---|---|---|---|---|
| up | 468 | 0.00 | 1.00 | 58.1 | I62 3%, I79 3%, I96 3% |
| up | 469 | 3.37 | 0.00 | 60.4 | Fe4 3%, Zn27 3%, Fe8 3% |
| down | 394 | −0.20 | 1.00 | 41 | I70 4%, I58 4%, I106 4% |
| down | 395 | 1.67 | 0.00 | 4.6 | Ni16 32%, Ni24 31%, Ni20 14% |

E_defect − E_perfect = −2196.4078 − (−2193.7874) = −2.620 eV.

The error bar lacks the part for the sampling of k, which wasn't measured. The error bar is √(0.000² + 0.002²), which is rounded to 0.01 eV.

Against the pure elements, with E_F = 0, E_f = −2.620 − (−12.580) + (−10.284) = −0.32 ± 0.01 eV. It becomes −0.32 − (−1.84) + (−1.58) = −0.07 eV when I-rich and −0.32 − (−0.35) + (−0.10) = −0.07 eV when I-poor.

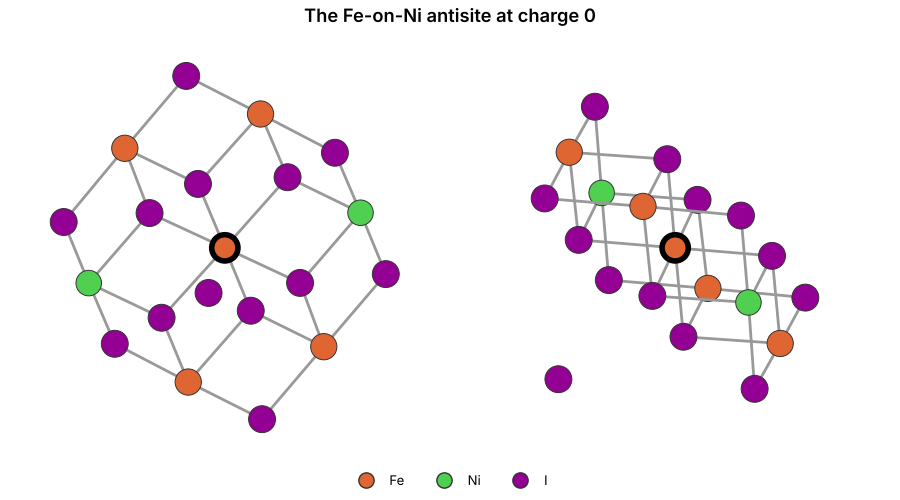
The relaxed atoms within 5.0 Å of the Fe-on-Ni antisite at charge 0, in two views. The defect's own atom has a thick black ring. No atom here has moved over 0.1 Å.

##### Charge −1

VASP printed this energy after each step of the relaxation, in eV, and then these last iterations.

```
   1 F= -.21920718E+04 E0= -.21920670E+04  d E =-.958794E-02  mag=    73.0000
   1 F= -.21921410E+04 E0= -.21921362E+04  d E =-.219214E+04  mag=    73.0000
   2 F= -.21920735E+04 E0= -.21920687E+04  d E =-.219207E+04  mag=    73.0000
   3 F= -.21921738E+04 E0= -.21921689E+04  d E =-.219217E+04  mag=    73.0000
   4 F= -.21921551E+04 E0= -.21921502E+04  d E =-.219216E+04  mag=    73.0000
   5 F= -.21921795E+04 E0= -.21921747E+04  d E =-.219218E+04  mag=    73.0000
   6 F= -.21921105E+04 E0= -.21921056E+04  d E =-.219211E+04  mag=    73.0000
   7 F= -.21921804E+04 E0= -.21921755E+04  d E =-.219218E+04  mag=    73.0000
   8 F= -.21921623E+04 E0= -.21921574E+04  d E =-.219216E+04  mag=    73.0000
   9 F= -.21921846E+04 E0= -.21921797E+04  d E =-.219218E+04  mag=    73.0000
  10 F= -.21921842E+04 E0= -.21921793E+04  d E =-.219218E+04  mag=    73.0000
  11 F= -.21921858E+04 E0= -.21921810E+04  d E =-.219219E+04  mag=    73.0000
  12 F= -.21917456E+04 E0= -.21917408E+04  d E =-.219175E+04  mag=    73.0000
  13 F= -.21921002E+04 E0= -.21920953E+04  d E =-.219210E+04  mag=    73.0000
  14 F= -.21921579E+04 E0= -.21921530E+04  d E =-.219216E+04  mag=    73.0000
   1 F= -.21921935E+04 E0= -.21921888E+04  d E =-.933142E-02  mag=    73.0000
   1 F= -.21921556E+04 E0= -.21921506E+04  d E =-.993313E-02  mag=    73.0000
   1 F= -.21921819E+04 E0= -.21921771E+04  d E =-.974119E-02  mag=    73.0000
   1 F= -.21921870E+04 E0= -.21921823E+04  d E =-.942751E-02  mag=    73.0000
   1 F= -.21921734E+04 E0= -.21921686E+04  d E =-.956734E-02  mag=    73.0000
   1 F= -.21921808E+04 E0= -.21921761E+04  d E =-.938963E-02  mag=    73.0000

       N       E                     dE             d eps       ncg     rms          rms(c)
DAV:   1    -0.219218075800E+04   -0.21922E+04   -0.27908E-03  1095   0.356E-01    0.315E-01
DAV:   2    -0.219218081192E+04   -0.53922E-04   -0.13806E-03  1005   0.724E-02    0.302E-01
DAV:   3    -0.219218075637E+04    0.55552E-04   -0.18856E-04  1005   0.397E-02
   1 F= -.21921808E+04 E0= -.21921761E+04  d E =-.938963E-02  mag=    73.0000

  free  energy   TOTEN  =     -2192.18075637 eV
  energy  without entropy=    -2192.17136674  energy(sigma->0) =    -2192.17606155
```

It started from the perfect crystal's positions, with the bonds round one or two ions bent to hold the extra charge, slightly shaken. In 21 steps F fell by 0.11 eV, E0 ended at −2192.1761 eV, and the largest force ended at 0.115 eV/Å. The cell's moment is 73.00 μB, against 72.00 without the defect. The relaxation took 390 min of wall time on 60 CPU cores.

Its atoms are Fe 1 to 13, Ni 14 to 24, Zn 25 to 36 and I 37 to 108. These are the relaxed atoms nearest to the defect, and any others that moved far, with the moments that VASP found in their spheres.

| Atom | From the defect (Å) | Offset x, y, z (Å) | Moved (Å) | Moment (μB) |
|---|---|---|---|---|
| Fe13 (the defect's) | 0.00 | 0.00 0.00 0.00 | 0.04 | 3.63 |
| I50 | 2.81 | 2.00 1.13 −1.62 | 0.05 | 0.11 |
| I37 | 2.83 | 2.04 −1.16 1.57 | 0.08 | 0.10 |
| I108 | 2.85 | −2.07 −1.14 1.59 | 0.04 | 0.11 |
| I97 | 2.86 | −0.04 2.36 1.62 | 0.07 | 0.09 |
| I103 | 2.86 | −2.08 1.16 −1.59 | 0.05 | 0.10 |
| I43 | 2.87 | 0.00 −2.36 −1.64 | 0.07 | 0.10 |
| Ni15 | 3.97 | 3.97 −0.04 −0.03 | 0.02 | 1.47 |
| Fe11 | 3.99 | 1.92 3.49 0.00 | 0.02 | 3.62 |
| Fe3 | 4.02 | −1.96 −3.52 −0.01 | 0.03 | 3.62 |
| Ni23 | 4.05 | −4.05 0.02 −0.04 | 0.03 | 1.47 |
| Fe5 | 4.08 | 2.03 −3.54 0.01 | 0.03 | 3.62 |
| Fe9 | 4.12 | −2.09 3.55 −0.01 | 0.03 | 3.62 |
| I48 | 4.82 | 3.95 2.26 1.61 | 0.02 | 0.11 |

VASP's levels round the last filled one were these, in eV.

```
 spin component 1
 k-point     1 :       0.1880    0.3950    0.5000
  band No.  band energies     occupation
    463       2.3826      1.00000
    464       2.3910      1.00000
    465       2.4258      1.00000
    466       2.4457      1.00000
    467       2.5336      1.00000
    468       2.6157      1.00000
    469       5.7719      0.00000
    470       5.8994      0.00000
    471       5.9382      0.00000
    472       5.9979      0.00000
    473       6.0147      0.00000
    474       6.1412      0.00000
 spin component 2
 k-point     1 :       0.1880    0.3950    0.5000
  band No.  band energies     occupation
    390       2.2835      1.00000
    391       2.2955      1.00000
    392       2.3185      1.00000
    393       2.3262      1.00000
    394       2.3686      1.00000
    395       4.1918      0.72782
    396       4.2090      0.27218
    397       4.3156      0.00000
    398       4.3385      0.00000
    399       4.3500      0.00000
    400       4.3857      0.00000
    401       4.3969      0.00000
```

The mean potential at the atoms differs from the perfect cell's so that −0.033 eV is added to each, and the perfect cell's highest filled level, 2.502 eV, is taken away. The shares are from VASP's projections on the atoms.

| Spin | Band | Level (eV) | Filling | Atoms spanned | Largest shares |
|---|---|---|---|---|---|
| up | 468 | 0.08 | 1.00 | 48.1 | I76 3%, I40 3%, I88 3% |
| up | 469 | 3.24 | 0.00 | 38.6 | Zn27 4%, Zn25 4%, Zn31 4% |
| down | 395 | 1.66 | 0.73 | 8.4 | Ni16 20%, Ni24 17%, Ni20 13% |
| down | 396 | 1.67 | 0.27 | 8.4 | Ni15 18%, Ni23 18%, Ni19 14% |

The orbital that holds the electron, or part of it, spans 8.4 atoms and lies near the conduction band's edge, so the electron has gone to the band. From this start the defect doesn't localise that carrier, so this isn't counted as a charge state of its own. The carrier is taken as free, which leaves out any weaker binding.

##### Its transition levels

Only charge 0 counts as a state of its own, so no level is found.

#### The Ni vacancy, on site Ni1

##### Charge +1

VASP printed this energy after each step of the relaxation, in eV, and then these last iterations.

```
   1 F= -.21831781E+04 E0= -.21831781E+04  d E =-.310287E-15  mag=    73.0000
   1 F= -.21836083E+04 E0= -.21836083E+04  d E =-.218361E+04  mag=    73.0000
   2 F= -.21837684E+04 E0= -.21837684E+04  d E =-.218377E+04  mag=    73.0000
   3 F= -.21837853E+04 E0= -.21837853E+04  d E =-.218379E+04  mag=    73.0000
   4 F= -.21837979E+04 E0= -.21837979E+04  d E =-.218380E+04  mag=    73.0000
   5 F= -.21837270E+04 E0= -.21837270E+04  d E =-.218373E+04  mag=    73.0000
   6 F= -.21838003E+04 E0= -.21838003E+04  d E =-.218380E+04  mag=    73.0000
   7 F= -.21837967E+04 E0= -.21837967E+04  d E =-.218380E+04  mag=    73.0000
   8 F= -.21837968E+04 E0= -.21837968E+04  d E =-.218380E+04  mag=    73.0000
   9 F= -.21837989E+04 E0= -.21837989E+04  d E =-.218380E+04  mag=    73.0000
  10 F= -.21837955E+04 E0= -.21837955E+04  d E =-.218380E+04  mag=    73.0000
  11 F= -.21838010E+04 E0= -.21838010E+04  d E =-.218380E+04  mag=    73.0000
  12 F= -.21832060E+04 E0= -.21832060E+04  d E =-.218321E+04  mag=    73.0000
   1 F= -.21838066E+04 E0= -.21838066E+04  d E =-.280882E-21  mag=    73.0000
   1 F= -.21837123E+04 E0= -.21837123E+04  d E =-.575304E-22  mag=    73.0000
   1 F= -.21837958E+04 E0= -.21837958E+04  d E =-.696068E-22  mag=    73.0000
   1 F= -.21837999E+04 E0= -.21837999E+04  d E =-.318428E-22  mag=    73.0000
   1 F= -.21838104E+04 E0= -.21838104E+04  d E =-.507538E-22  mag=    73.0000
   1 F= -.21838127E+04 E0= -.21838127E+04  d E =-.173232E-22  mag=    73.0000
   1 F= -.21838170E+04 E0= -.21838170E+04  d E =-.162758E-22  mag=    73.0000

       N       E                     dE             d eps       ncg     rms          rms(c)
DAV:   1    -0.218381696880E+04   -0.21838E+04   -0.30877E-04  1050   0.399E-02    0.578E-02
DAV:   2    -0.218381696867E+04    0.13678E-06   -0.72239E-05  1050   0.198E-02    0.500E-02
DAV:   3    -0.218381697014E+04   -0.14717E-05   -0.20708E-05  1005   0.918E-03
   1 F= -.21838170E+04 E0= -.21838170E+04  d E =-.162758E-22  mag=    73.0000

  free  energy   TOTEN  =     -2183.81697014 eV
  energy  without entropy=    -2183.81697014  energy(sigma->0) =    -2183.81697014
```

It has 3 holes more than the nominal charges would give. It started from the perfect crystal's positions, with the bonds round one or two ions bent to hold the extra charge, slightly shaken. In 20 steps F fell by 0.64 eV, E0 ended at −2183.8170 eV, and the largest force ended at 0.029 eV/Å. The cell's moment is 73.00 μB, against 72.00 without the defect. The relaxation and the second sampling of k took 255 min of wall time on 60 CPU cores.

Its atoms are Fe 1 to 12, Ni 13 to 23, Zn 24 to 35 and I 36 to 107. These are the relaxed atoms nearest to the defect, and any others that moved far, with the moments that VASP found in their spheres.

| Atom | From the defect (Å) | Offset x, y, z (Å) | Moved (Å) | Moment (μB) |
|---|---|---|---|---|
| I106 | 2.87 | 2.08 1.23 1.56 | 0.15 | 0.21 |
| I40 | 2.90 | −2.08 −1.22 −1.62 | 0.13 | 0.20 |
| I87 | 2.90 | −2.11 1.25 1.55 | 0.16 | 0.20 |
| I53 | 2.94 | 2.15 −1.19 −1.60 | 0.17 | 0.12 |
| I51 | 2.95 | 0.01 −2.46 1.63 | 0.17 | 0.18 |
| I89 | 2.97 | −0.03 2.48 −1.63 | 0.19 | 0.23 |
| Fe4 | 3.86 | −1.87 −3.38 −0.03 | 0.15 | 3.89 |
| Fe12 | 3.92 | 1.96 3.40 0.01 | 0.10 | 3.89 |
| Ni22 | 3.98 | −3.98 0.00 −0.02 | 0.03 | 1.55 |
| Fe6 | 3.98 | 2.06 −3.41 −0.04 | 0.11 | 3.63 |
| Fe10 | 3.99 | −2.05 3.42 −0.02 | 0.09 | 3.89 |
| Ni15 | 3.99 | 3.99 −0.04 −0.01 | 0.04 | 1.55 |
| I46 | 4.81 | −3.91 −2.30 1.60 | 0.07 | 0.19 |
| I100 | 4.83 | 3.90 2.32 −1.66 | 0.09 | 0.19 |

VASP's levels round the last filled one were these, in eV.

```
 spin component 1
 k-point     1 :       0.1880    0.3950    0.5000
  band No.  band energies     occupation
    458       2.3062      1.00000
    459       2.3325      1.00000
    460       2.3452      1.00000
    461       2.3540      1.00000
    462       2.3927      1.00000
    463       2.5326      1.00000
    464       5.5789      0.00000
    465       5.7355      0.00000
    466       5.9596      0.00000
    467       6.0320      0.00000
    468       6.1421      0.00000
    469       6.1564      0.00000
 spin component 2
 k-point     1 :       0.1880    0.3950    0.5000
  band No.  band energies     occupation
    385       2.2229      1.00000
    386       2.2567      1.00000
    387       2.3032      1.00000
    388       2.3190      1.00000
    389       2.3242      1.00000
    390       2.3869      1.00000
    391       3.0747      0.00000
    392       3.1027      0.00000
    393       3.1183      0.00000
    394       3.1481      0.00000
    395       3.2456      0.00000
    396       3.2917      0.00000
```

The mean potential at the atoms differs from the perfect cell's so that +0.123 eV is added to each, and the perfect cell's highest filled level, 2.502 eV, is taken away. The shares are from VASP's projections on the atoms.

| Spin | Band | Level (eV) | Filling | Atoms spanned | Largest shares |
|---|---|---|---|---|---|
| up | 463 | 0.15 | 1.00 | 32.3 | I36 4%, I60 4%, I84 4% |
| up | 464 | 3.20 | 0.00 | 17.2 | Fe12 14%, Fe8 10%, Fe4 10% |
| down | 390 | 0.01 | 1.00 | 27.7 | I69 6%, I57 6%, I105 6% |
| down | 391 | 0.70 | 0.00 | 3 | Fe12 55%, Fe10 8%, I100 8% |
| down | 392 | 0.72 | 0.00 | 3.2 | Fe10 54%, Fe12 13%, I94 7% |
| down | 393 | 0.74 | 0.00 | 3.8 | Fe10 42%, Fe12 28%, Fe4 5% |
| down | 394 | 0.77 | 0.00 | 5.5 | Fe10 29%, Fe12 26%, Fe4 15% |
| down | 395 | 0.87 | 0.00 | 4.1 | Fe4 36%, Fe10 32%, Fe12 9% |
| down | 396 | 0.91 | 0.00 | 2.6 | Fe10 56%, Fe12 26%, Fe4 5% |

VASP's potentials at the atoms were these, in eV.

```
       1 -51.8740       2 -52.4702       3 -51.8521       4 -54.2311       5 -51.8756
       6 -52.1312       7 -51.8647       8 -52.3217       9 -51.8786      10 -54.3865
      11 -51.8584      12 -54.3408      13 -94.8778      14 -94.4684      15 -94.7729
      16 -94.4828      17 -94.8431      18 -94.4664      19 -95.0589      20 -94.4813
      21 -94.4633      22 -94.8834      23 -94.4788      24 -41.4558      25 -41.5108
      26 -41.4604      27 -41.4934      28 -41.4645      29 -41.4972      30 -41.4633
      31 -41.5153      32 -41.4657      33 -41.5065      34 -41.4617      35 -41.5137
      36 -97.4101      37 -97.4554      38 -97.2953      39 -97.9227      40 -97.6280
      41 -97.9996      42 -97.4696      43 -97.3890      44 -97.3891      45 -97.3635
      46 -98.0719      47 -97.4130      48 -97.4377      49 -97.4198      50 -97.2962
      51 -97.5650      52 -98.0289      53 -97.2149      54 -97.4301      55 -97.3830
      56 -97.3931      57 -97.3424      58 -98.0633      59 -97.3924      60 -97.4176
      61 -97.4546      62 -97.2983      63 -97.8743      64 -97.7864      65 -97.7900
      66 -97.4822      67 -97.3652      68 -97.3947      69 -97.3584      70 -97.6801
      71 -97.4120      72 -97.4386      73 -97.4075      74 -97.2950      75 -98.1379
      76 -98.1190      77 -98.1297      78 -97.4317      79 -97.3385      80 -97.4011
      81 -97.3741      82 -97.8070      83 -97.3874      84 -97.4091      85 -97.4381
      86 -97.3055      87 -97.7374      88 -98.0652      89 -97.9982      90 -97.4719
      91 -97.3703      92 -97.3956      93 -97.3695      94 -98.3678      95 -97.4153
      96 -97.4378      97 -97.4228      98 -97.2916      99 -98.0922     100 -98.1273
     101 -97.9457     102 -97.4362     103 -97.3761     104 -97.3948     105 -97.3725
     106 -97.6849     107 -97.3816
```

The point-charge model gives +0.142 eV for the images. Beyond 6.89 Å the 64 far atoms' potentials differ from the model's by +0.054 V, with a scatter of 0.067 V. So E_corr = 0.142 − (+1)(0.054) = +0.089 eV.

E_defect − E_perfect = −2183.8170 − (−2193.7874) = 9.970 eV.

With the second sampling of k the same atoms gave this.

```
   1 F= -.21837448E+04 E0= -.21837448E+04  d E =-.194308E-17  mag=    73.0000
```

There the difference is −2183.7448 − (−2193.8189) = 10.074 eV. The error bar is √(0.104² + 0.067² + 0.003²), which is rounded to 0.13 eV.

Against the pure elements, with E_F = 0, E_f = 9.970 + (0.089) + (−10.284) + (+1)(2.486) = 2.26 ± 0.13 eV. It becomes 2.26 + (−1.58) = 0.68 eV when I-rich and 2.26 + (−0.10) = 2.16 eV when I-poor.

##### Charge 0

VASP printed this energy after each step of the relaxation, in eV, and then these last iterations.

```
   1 F= -.21808780E+04 E0= -.21808780E+04  d E =-.187307E-12  mag=    72.0000
   1 F= -.21811841E+04 E0= -.21811841E+04  d E =-.218118E+04  mag=    72.0000
   2 F= -.21812893E+04 E0= -.21812893E+04  d E =-.218129E+04  mag=    72.0000
   3 F= -.21812984E+04 E0= -.21812984E+04  d E =-.218130E+04  mag=    72.0000
   4 F= -.21813190E+04 E0= -.21813190E+04  d E =-.218132E+04  mag=    72.0000
   5 F= -.21813212E+04 E0= -.21813212E+04  d E =-.218132E+04  mag=    72.0000
   1 F= -.21813246E+04 E0= -.21813246E+04  d E =-.436270E-12  mag=    72.0000

       N       E                     dE             d eps       ncg     rms          rms(c)
DAV:   1    -0.218132458327E+04   -0.21813E+04   -0.25005E-04  1215   0.347E-02    0.423E-02
DAV:   2    -0.218132458885E+04   -0.55822E-05   -0.61877E-05  1065   0.210E-02    0.347E-02
DAV:   3    -0.218132459248E+04   -0.36286E-05   -0.16619E-05  1050   0.950E-03    0.397E-02
DAV:   4    -0.218132458412E+04    0.83540E-05   -0.89630E-06  1050   0.132E-02
   1 F= -.21813246E+04 E0= -.21813246E+04  d E =-.436270E-12  mag=    72.0000

  free  energy   TOTEN  =     -2181.32458412 eV
  energy  without entropy=    -2181.32458412  energy(sigma->0) =    -2181.32458412
```

It has 2 holes more than the nominal charges would give. It started from PET-MAD's structure, with the bonds round one or two ions bent to hold the extra charge, slightly shaken. In 7 steps F fell by 0.45 eV, E0 ended at −2181.3246 eV, and the largest force ended at 0.019 eV/Å. The cell's moment is 72.00 μB, against 72.00 without the defect. The relaxation took 205 min of wall time on 60 CPU cores.

Its atoms are Fe 1 to 12, Ni 13 to 23, Zn 24 to 35 and I 36 to 107. These are the relaxed atoms nearest to the defect, and any others that moved far, with the moments that VASP found in their spheres.

| Atom | From the defect (Å) | Offset x, y, z (Å) | Moved (Å) | Moment (μB) |
|---|---|---|---|---|
| I106 | 2.86 | 2.06 1.21 1.58 | 0.12 | 0.20 |
| I40 | 2.89 | −2.08 −1.22 −1.60 | 0.12 | 0.20 |
| I87 | 2.92 | −2.13 1.21 1.59 | 0.15 | 0.12 |
| I53 | 2.92 | 2.14 −1.20 −1.59 | 0.15 | 0.12 |
| I51 | 2.95 | 0.02 −2.44 1.65 | 0.16 | 0.17 |
| I89 | 2.96 | 0.00 2.46 −1.65 | 0.17 | 0.17 |
| Fe4 | 3.86 | −1.87 −3.38 −0.01 | 0.14 | 3.89 |
| Fe12 | 3.87 | 1.88 3.38 0.01 | 0.13 | 3.89 |
| Ni22 | 3.98 | −3.98 0.04 0.01 | 0.04 | 1.55 |
| Ni15 | 3.98 | 3.98 −0.04 0.00 | 0.02 | 1.55 |
| Fe10 | 3.99 | −2.05 3.42 0.01 | 0.09 | 3.63 |
| Fe6 | 3.99 | 2.06 −3.42 −0.02 | 0.09 | 3.63 |
| I46 | 4.83 | −3.91 −2.31 1.62 | 0.06 | 0.18 |
| I100 | 4.83 | 3.91 2.31 −1.62 | 0.06 | 0.18 |

VASP's levels round the last filled one were these, in eV.

```
 spin component 1
 k-point     1 :       0.1880    0.3950    0.5000
  band No.  band energies     occupation
    458       2.2487      1.00000
    459       2.2668      1.00000
    460       2.2802      1.00000
    461       2.3345      1.00000
    462       2.3695      1.00000
    463       2.4333      1.00000
    464       5.7877      0.00000
    465       5.9027      0.00000
    466       5.9575      0.00000
    467       6.0271      0.00000
    468       6.0962      0.00000
    469       6.1118      0.00000
 spin component 2
 k-point     1 :       0.1880    0.3950    0.5000
  band No.  band energies     occupation
    386       2.1811      1.00000
    387       2.1920      1.00000
    388       2.2103      1.00000
    389       2.2425      1.00000
    390       2.2658      1.00000
    391       2.2995      1.00000
    392       3.3940      0.00000
    393       3.4282      0.00000
    394       3.5756      0.00000
    395       3.6315      0.00000
    396       3.6724      0.00000
    397       3.6862      0.00000
```

The mean potential at the atoms differs from the perfect cell's so that +0.092 eV is added to each, and the perfect cell's highest filled level, 2.502 eV, is taken away. The shares are from VASP's projections on the atoms.

| Spin | Band | Level (eV) | Filling | Atoms spanned | Largest shares |
|---|---|---|---|---|---|
| up | 463 | 0.02 | 1.00 | 59.3 | I87 3% |
| up | 464 | 3.38 | 0.00 | 48 | Fe4 6%, Fe12 6%, Fe8 5% |
| down | 391 | −0.11 | 1.00 | 12.9 | Fe6 17%, I53 14%, Fe10 13% |
| down | 392 | 0.98 | 0.00 | 4 | Fe4 41%, Fe12 28%, I46 5% |
| down | 393 | 1.02 | 0.00 | 3.9 | Fe12 39%, Fe4 30%, I100 5% |
| down | 394 | 1.17 | 0.00 | 3.8 | Fe4 39%, Fe12 32%, Ni19 5% |
| down | 395 | 1.22 | 0.00 | 3.2 | Fe4 42%, Fe12 37%, Ni19 4% |
| down | 396 | 1.26 | 0.00 | 3.1 | Fe4 41%, Fe12 39%, Ni19 3% |
| down | 397 | 1.28 | 0.00 | 3.3 | Fe4 39%, Fe12 38% |

E_defect − E_perfect = −2181.3246 − (−2193.7874) = 12.463 eV.

The error bar lacks the part for the sampling of k, which wasn't measured. The error bar is √(0.000² + 0.001²), which is rounded to 0.01 eV.

Against the pure elements, with E_F = 0, E_f = 12.463 + (−10.284) = 2.18 ± 0.01 eV. It becomes 2.18 + (−1.58) = 0.60 eV when I-rich and 2.18 + (−0.10) = 2.08 eV when I-poor.

##### Charge −1

VASP printed this energy after each step of the relaxation, in eV, and then these last iterations.

```
   1 F= -.21779908E+04 E0= -.21779908E+04  d E =-.122770E-22  mag=    71.0000
   1 F= -.21782831E+04 E0= -.21782831E+04  d E =-.217828E+04  mag=    71.0000
   2 F= -.21784423E+04 E0= -.21784423E+04  d E =-.217844E+04  mag=    71.0000
   3 F= -.21784573E+04 E0= -.21784573E+04  d E =-.217846E+04  mag=    71.0000
   4 F= -.21784667E+04 E0= -.21784667E+04  d E =-.217847E+04  mag=    71.0000
   5 F= -.21784695E+04 E0= -.21784695E+04  d E =-.217847E+04  mag=    71.0000
   6 F= -.21784710E+04 E0= -.21784710E+04  d E =-.217847E+04  mag=    71.0000
   7 F= -.21784698E+04 E0= -.21784698E+04  d E =-.217847E+04  mag=    71.0000
   8 F= -.21784725E+04 E0= -.21784725E+04  d E =-.217847E+04  mag=    71.0000
   9 F= -.21784495E+04 E0= -.21784495E+04  d E =-.217845E+04  mag=    71.0000
  10 F= -.21784731E+04 E0= -.21784731E+04  d E =-.217847E+04  mag=    71.0000
  11 F= -.21784641E+04 E0= -.21784641E+04  d E =-.217846E+04  mag=    71.0000
  12 F= -.21784726E+04 E0= -.21784726E+04  d E =-.217847E+04  mag=    71.0000
   1 F= -.21784716E+04 E0= -.21784716E+04  d E =-.829929E-21  mag=    71.0000

       N       E                     dE             d eps       ncg     rms          rms(c)
DAV:   1    -0.217847163347E+04   -0.21785E+04   -0.48568E-04  1485   0.419E-02    0.605E-02
DAV:   2    -0.217847163718E+04   -0.37062E-05   -0.71831E-05  1050   0.238E-02    0.605E-02
DAV:   3    -0.217847163914E+04   -0.19602E-05   -0.25940E-05  1050   0.100E-02    0.710E-02
DAV:   4    -0.217847163778E+04    0.13630E-05   -0.99596E-06  1050   0.151E-02
   1 F= -.21784716E+04 E0= -.21784716E+04  d E =-.829929E-21  mag=    71.0000

  free  energy   TOTEN  =     -2178.47163778 eV
  energy  without entropy=    -2178.47163778  energy(sigma->0) =    -2178.47163778
```

It has 1 hole more than the nominal charges would give. It started from the perfect crystal's positions, with the bonds round one or two ions bent to hold the extra charge, slightly shaken. In 14 steps F fell by 0.48 eV, E0 ended at −2178.4716 eV, and the largest force ended at 0.040 eV/Å. The cell's moment is 71.00 μB, against 72.00 without the defect. The relaxation and the second sampling of k took 143 min of wall time on 60 CPU cores.

Its atoms are Fe 1 to 12, Ni 13 to 23, Zn 24 to 35 and I 36 to 107. These are the relaxed atoms nearest to the defect, and any others that moved far, with the moments that VASP found in their spheres.

| Atom | From the defect (Å) | Offset x, y, z (Å) | Moved (Å) | Moment (μB) |
|---|---|---|---|---|
| I106 | 2.87 | 2.07 1.21 1.57 | 0.12 | 0.19 |
| I87 | 2.90 | −2.13 1.20 1.56 | 0.14 | 0.12 |
| I51 | 2.93 | 0.06 −2.43 1.64 | 0.15 | 0.10 |
| I40 | 2.94 | −2.13 −1.16 −1.67 | 0.16 | 0.11 |
| I89 | 2.94 | 0.02 2.44 −1.64 | 0.16 | 0.17 |
| I53 | 2.95 | 2.17 −1.17 −1.61 | 0.18 | 0.10 |
| Fe4 | 3.86 | −1.86 −3.38 −0.07 | 0.16 | 3.62 |
| Fe12 | 3.88 | 1.88 3.39 0.02 | 0.13 | 3.89 |
| Fe6 | 3.96 | 2.00 −3.42 −0.04 | 0.12 | 3.62 |
| Ni22 | 3.97 | −3.97 0.01 −0.05 | 0.06 | 1.55 |
| Fe10 | 3.99 | −2.06 3.42 −0.01 | 0.09 | 3.62 |
| Ni15 | 4.01 | 4.01 −0.04 −0.01 | 0.04 | 1.54 |
| I46 | 4.84 | −3.97 −2.26 1.62 | 0.04 | 0.12 |
| I100 | 4.86 | 3.95 2.33 −1.62 | 0.05 | 0.17 |

VASP's levels round the last filled one were these, in eV.

```
 spin component 1
 k-point     1 :       0.1880    0.3950    0.5000
  band No.  band energies     occupation
    458       2.4899      1.00000
    459       2.5194      1.00000
    460       2.5539      1.00000
    461       2.6086      1.00000
    462       2.6490      1.00000
    463       2.7772      1.00000
    464       5.6947      0.00000
    465       5.8381      0.00000
    466       5.8593      0.00000
    467       5.9471      0.00000
    468       5.9623      0.00000
    469       6.0099      0.00000
 spin component 2
 k-point     1 :       0.1880    0.3950    0.5000
  band No.  band energies     occupation
    387       2.3611      1.00000
    388       2.4727      1.00000
    389       2.5081      1.00000
    390       2.5365      1.00000
    391       2.5810      1.00000
    392       2.6442      1.00000
    393       3.6793      0.00000
    394       3.8324      0.00000
    395       3.8710      0.00000
    396       3.9302      0.00000
    397       3.9695      0.00000
    398       4.0318      0.00000
```

The mean potential at the atoms differs from the perfect cell's so that +0.062 eV is added to each, and the perfect cell's highest filled level, 2.502 eV, is taken away. The shares are from VASP's projections on the atoms.

| Spin | Band | Level (eV) | Filling | Atoms spanned | Largest shares |
|---|---|---|---|---|---|
| up | 460 | 0.11 | 1.00 | 17.9 | I51 14%, I40 11%, I87 7% |
| up | 461 | 0.17 | 1.00 | 19.3 | I40 13%, I53 9%, I51 8% |
| up | 462 | 0.21 | 1.00 | 12.7 | I53 18%, I40 16%, I87 6% |
| up | 463 | 0.34 | 1.00 | 22.3 | I40 12%, I53 7%, I41 7% |
| up | 464 | 3.25 | 0.00 | 36.9 | Zn30 6%, Zn26 5%, Zn28 5% |
| down | 391 | 0.14 | 1.00 | 10.4 | Fe4 22%, Fe6 16%, I87 7% |
| down | 392 | 0.20 | 1.00 | 13.2 | I53 15%, I40 13%, Fe6 11% |
| down | 393 | 1.24 | 0.00 | 2.1 | Fe12 67%, I94 9%, I100 9% |
| down | 394 | 1.39 | 0.00 | 2.3 | Fe12 65%, I89 9%, I106 6% |
| down | 395 | 1.43 | 0.00 | 1.3 | Fe12 86%, Ni15 3%, Ni19 3% |
| down | 396 | 1.49 | 0.00 | 1.3 | Fe12 87%, I106 3% |
| down | 397 | 1.53 | 0.00 | 1.5 | Fe12 82% |

VASP's potentials at the atoms were these, in eV.

```
       1 -52.1326       2 -51.8120       3 -52.1148       4 -51.5458       5 -52.1332
       6 -51.5311       7 -52.1139       8 -51.7261       9 -52.1330      10 -51.6677
      11 -52.1082      12 -53.7894      13 -94.2266      14 -94.7031      15 -94.2678
      16 -94.7247      17 -94.2575      18 -94.7055      19 -94.3770      20 -94.7220
      21 -94.7094      22 -94.1820      23 -94.7261      24 -41.8439      25 -41.8109
      26 -41.8573      27 -41.7835      28 -41.8604      29 -41.8032      30 -41.8593
      31 -41.8134      32 -41.8611      33 -41.7892      34 -41.8423      35 -41.8133
      36 -97.6984      37 -97.6859      38 -97.6924      39 -97.2993      40 -96.5688
      41 -97.2669      42 -97.7088      43 -97.6160      44 -97.7110      45 -97.7338
      46 -97.2585      47 -97.7053      48 -97.7265      49 -97.6543      50 -97.6962
      51 -96.8045      52 -97.1939      53 -96.6138      54 -97.6643      55 -97.6160
      56 -97.7273      57 -97.7013      58 -97.2307      59 -97.6749      60 -97.7040
      61 -97.6839      62 -97.7034      63 -97.2543      64 -97.2755      65 -97.2710
      66 -97.7149      67 -97.6162      68 -97.7287      69 -97.7302      70 -97.2241
      71 -97.7038      72 -97.7263      73 -97.6446      74 -97.6925      75 -97.2159
      76 -97.2354      77 -97.3796      78 -97.6679      79 -97.5760      80 -97.7333
      81 -97.7394      82 -97.2252      83 -97.6733      84 -97.6924      85 -97.6650
      86 -97.7049      87 -96.7655      88 -97.5459      89 -97.1438      90 -97.6968
      91 -97.5883      92 -97.7195      93 -97.7056      94 -97.5510      95 -97.7034
      96 -97.7311      97 -97.6472      98 -97.6931      99 -97.4997     100 -97.6222
     101 -97.2995     102 -97.6753     103 -97.5987     104 -97.7112     105 -97.7389
     106 -97.1692     107 -97.6712
```

The point-charge model gives +0.142 eV for the images. Beyond 6.89 Å the 64 far atoms' potentials differ from the model's by +0.053 V, with a scatter of 0.049 V. So E_corr = 0.142 − (−1)(0.053) = +0.195 eV.

E_defect − E_perfect = −2178.4716 − (−2193.7874) = 15.316 eV.

With the second sampling of k the same atoms gave this.

```
   1 F= -.21784280E+04 E0= -.21784280E+04  d E =-.487236E-14  mag=    71.0000
```

There the difference is −2178.4280 − (−2193.8189) = 15.391 eV. The error bar is √(0.075² + 0.049² + 0.004²), which is rounded to 0.09 eV.

Against the pure elements, with E_F = 0, E_f = 15.316 + (0.195) + (−10.284) + (−1)(2.486) = 2.74 ± 0.09 eV. It becomes 2.74 + (−1.58) = 1.16 eV when I-rich and 2.74 + (−0.10) = 2.64 eV when I-poor.

##### Charge −2

VASP printed this energy after each step of the relaxation, in eV, and then these last iterations.

```
   1 F= -.21749163E+04 E0= -.21749163E+04  d E =-.168689E-11  mag=    70.0000
   1 F= -.21751966E+04 E0= -.21751966E+04  d E =-.217520E+04  mag=    70.0000
   2 F= -.21753453E+04 E0= -.21753453E+04  d E =-.217535E+04  mag=    70.0000
   3 F= -.21753563E+04 E0= -.21753563E+04  d E =-.217536E+04  mag=    70.0000
   4 F= -.21753682E+04 E0= -.21753682E+04  d E =-.217537E+04  mag=    70.0000
   5 F= -.21753712E+04 E0= -.21753712E+04  d E =-.217537E+04  mag=    70.0000
   6 F= -.21753725E+04 E0= -.21753725E+04  d E =-.217537E+04  mag=    70.0000
   7 F= -.21753696E+04 E0= -.21753696E+04  d E =-.217537E+04  mag=    70.0000
   8 F= -.21753745E+04 E0= -.21753745E+04  d E =-.217537E+04  mag=    70.0000
   9 F= -.21753527E+04 E0= -.21753527E+04  d E =-.217535E+04  mag=    70.0000
  10 F= -.21753753E+04 E0= -.21753753E+04  d E =-.217538E+04  mag=    70.0000
  11 F= -.21753752E+04 E0= -.21753752E+04  d E =-.217538E+04  mag=    70.0000
  12 F= -.21753724E+04 E0= -.21753724E+04  d E =-.217537E+04  mag=    70.0000
   1 F= -.21753758E+04 E0= -.21753758E+04  d E =-.846184E-16  mag=    70.0000

       N       E                     dE             d eps       ncg     rms          rms(c)
DAV:   1    -0.217537574952E+04   -0.21754E+04   -0.28910E-04  1185   0.486E-02    0.531E-02
DAV:   2    -0.217537575473E+04   -0.52113E-05   -0.10504E-04  1050   0.327E-02    0.357E-02
DAV:   3    -0.217537575487E+04   -0.13644E-06   -0.29650E-05  1050   0.116E-02    0.447E-02
DAV:   4    -0.217537575873E+04   -0.38641E-05   -0.15433E-05  1050   0.176E-02
   1 F= -.21753758E+04 E0= -.21753758E+04  d E =-.846184E-16  mag=    70.0000

  free  energy   TOTEN  =     -2175.37575873 eV
  energy  without entropy=    -2175.37575873  energy(sigma->0) =    -2175.37575873
```

At this charge every ion could keep its nominal one. It started from the perfect crystal's positions, slightly shaken. In 14 steps F fell by 0.46 eV, E0 ended at −2175.3758 eV, and the largest force ended at 0.018 eV/Å. The cell's moment is 70.00 μB, against 72.00 without the defect. The relaxation took 205 min of wall time on 60 CPU cores.

Its atoms are Fe 1 to 12, Ni 13 to 23, Zn 24 to 35 and I 36 to 107. These are the relaxed atoms nearest to the defect, and any others that moved far, with the moments that VASP found in their spheres.

| Atom | From the defect (Å) | Offset x, y, z (Å) | Moved (Å) | Moment (μB) |
|---|---|---|---|---|
| I106 | 2.89 | 2.11 1.15 1.60 | 0.13 | 0.10 |
| I87 | 2.91 | −2.15 1.19 1.57 | 0.15 | 0.10 |
| I51 | 2.92 | 0.05 −2.42 1.63 | 0.14 | 0.10 |
| I53 | 2.96 | 2.17 −1.19 −1.62 | 0.18 | 0.10 |
| I89 | 2.96 | −0.03 2.44 −1.67 | 0.16 | 0.10 |
| I40 | 2.96 | −2.14 −1.17 −1.67 | 0.18 | 0.10 |
| Fe4 | 3.88 | −1.88 −3.39 −0.06 | 0.14 | 3.62 |
| Fe12 | 3.89 | 1.89 3.40 0.03 | 0.12 | 3.62 |
| Fe10 | 3.97 | −2.00 3.43 −0.01 | 0.10 | 3.62 |
| Fe6 | 3.97 | 2.00 −3.43 −0.05 | 0.11 | 3.62 |
| Ni15 | 3.98 | 3.98 −0.02 0.00 | 0.02 | 1.54 |
| Ni22 | 3.98 | −3.98 0.01 −0.04 | 0.05 | 1.54 |
| I46 | 4.86 | −3.99 −2.28 1.60 | 0.03 | 0.12 |
| I100 | 4.87 | 3.99 2.28 −1.64 | 0.04 | 0.12 |

VASP's levels round the last filled one were these, in eV.

```
 spin component 1
 k-point     1 :       0.1880    0.3950    0.5000
  band No.  band energies     occupation
    458       2.8143      1.00000
    459       2.8433      1.00000
    460       2.8525      1.00000
    461       2.9232      1.00000
    462       2.9396      1.00000
    463       3.1192      1.00000
    464       5.5366      0.00000
    465       5.6859      0.00000
    466       5.7495      0.00000
    467       5.7835      0.00000
    468       5.8292      0.00000
    469       5.8923      0.00000
 spin component 2
 k-point     1 :       0.1880    0.3950    0.5000
  band No.  band energies     occupation
    388       2.7312      1.00000
    389       2.8120      1.00000
    390       2.8228      1.00000
    391       2.8444      1.00000
    392       2.9042      1.00000
    393       2.9465      1.00000
    394       3.9048      0.00000
    395       3.9112      0.00000
    396       3.9170      0.00000
    397       3.9683      0.00000
    398       3.9708      0.00000
    399       3.9924      0.00000
```

The mean potential at the atoms differs from the perfect cell's so that +0.032 eV is added to each, and the perfect cell's highest filled level, 2.502 eV, is taken away. The shares are from VASP's projections on the atoms.

| Spin | Band | Level (eV) | Filling | Atoms spanned | Largest shares |
|---|---|---|---|---|---|
| up | 458 | 0.34 | 1.00 | 22.6 | I40 9%, I106 7%, I51 7% |
| up | 459 | 0.37 | 1.00 | 22.2 | I40 8%, I101 7%, I77 7% |
| up | 460 | 0.38 | 1.00 | 18.3 | I106 12%, I53 11%, I89 9% |
| up | 461 | 0.45 | 1.00 | 22.5 | I106 9%, I40 8%, I89 7% |
| up | 462 | 0.47 | 1.00 | 14.7 | I53 15%, I87 11%, I106 11% |
| up | 463 | 0.65 | 1.00 | 25.7 | I106 8%, I40 8%, I89 5% |
| up | 464 | 3.07 | 0.00 | 32.8 | Zn30 6%, Zn28 6%, Zn26 6% |
| down | 388 | 0.26 | 1.00 | 6.8 | Fe6 29%, Fe10 19%, Fe12 11% |
| down | 389 | 0.34 | 1.00 | 5.6 | Fe4 35%, Fe10 19%, I87 8% |
| down | 390 | 0.35 | 1.00 | 11.6 | Fe12 20%, I40 12%, I106 8% |
| down | 391 | 0.37 | 1.00 | 10.4 | Fe6 18%, I106 16%, Fe12 14% |
| down | 392 | 0.43 | 1.00 | 18.5 | I87 10%, Fe6 9%, I53 8% |
| down | 393 | 0.48 | 1.00 | 18 | Fe10 11%, I40 9%, I106 9% |
| down | 394 | 1.44 | 0.00 | 5.4 | Ni20 25%, Ni16 24%, Ni23 24% |
| down | 395 | 1.44 | 0.00 | 7.5 | Ni16 20%, Ni23 17%, Ni20 16% |
| down | 396 | 1.45 | 0.00 | 5.6 | Ni14 26%, Ni21 24%, Ni18 22% |
| down | 397 | 1.50 | 0.00 | 7.7 | Ni23 22%, Ni16 21%, Ni20 14% |
| down | 398 | 1.50 | 0.00 | 7.8 | Ni14 19%, Ni20 17%, Ni18 15% |
| down | 399 | 1.52 | 0.00 | 7.6 | Ni21 20%, Ni14 20%, Ni18 19% |

VASP's potentials at the atoms were these, in eV.

```
       1 -52.2518       2 -51.5038       3 -52.2353       4 -51.2934       5 -52.2517
       6 -51.2961       7 -52.2389       8 -51.4926       9 -52.2535      10 -51.3091
      11 -52.2301      12 -51.2775      13 -93.9627      14 -94.8262      15 -93.8934
      16 -94.8463      17 -93.9591      18 -94.8278      19 -94.0059      20 -94.8418
      21 -94.8237      22 -93.9208      23 -94.8411      24 -42.0520      25 -41.9612
      26 -42.0518      27 -41.9355      28 -42.0640      29 -41.9602      30 -42.0587
      31 -41.9598      32 -42.0512      33 -41.9372      34 -42.0513      35 -41.9606
      36 -97.8403      37 -97.8027      38 -97.9035      39 -97.0264      40 -96.3502
      41 -97.0323      42 -97.8084      43 -97.7391      44 -97.8872      45 -97.9018
      46 -97.0305      47 -97.8452      48 -97.8736      49 -97.7649      50 -97.9054
      51 -96.5823      52 -96.9066      53 -96.3601      54 -97.7795      55 -97.7419
      56 -97.8884      57 -97.8925      58 -96.9698      59 -97.8159      60 -97.8437
      61 -97.7987      62 -97.9089      63 -96.9976      64 -96.9920      65 -97.0300
      66 -97.8257      67 -97.7393      68 -97.8998      69 -97.9214      70 -97.0087
      71 -97.8455      72 -97.8711      73 -97.7613      74 -97.9075      75 -97.0150
      76 -97.0135      77 -97.0151      78 -97.7848      79 -97.7017      80 -97.8932
      81 -97.9233      82 -96.9978      83 -97.8168      84 -97.8421      85 -97.7706
      86 -97.9064      87 -96.3879      88 -96.9635      89 -96.5476      90 -97.8113
      91 -97.7072      92 -97.8728      93 -97.8954      94 -96.9123      95 -97.8439
      96 -97.8710      97 -97.7556      98 -97.8947      99 -97.0299     100 -97.0204
     101 -97.0366     102 -97.7684     103 -97.7008     104 -97.8885     105 -97.9014
     106 -96.3401     107 -97.8181
```

The point-charge model gives +0.570 eV for the images. Beyond 6.89 Å the 64 far atoms' potentials differ from the model's by +0.055 V, with a scatter of 0.094 V. So E_corr = 0.570 − (−2)(0.055) = +0.680 eV.

E_defect − E_perfect = −2175.3758 − (−2193.7874) = 18.412 eV.

The error bar lacks the part for the sampling of k, which wasn't measured. The error bar is √(0.000² + 0.188² + 0.002²), which is rounded to 0.19 eV.

Against the pure elements, with E_F = 0, E_f = 18.412 + (0.680) + (−10.284) + (−2)(2.486) = 3.84 ± 0.19 eV. It becomes 3.84 + (−1.58) = 2.25 eV when I-rich and 3.84 + (−0.10) = 3.74 eV when I-poor.

##### Its transition levels

Its lowest states cross where E_F = (2.74 − (2.18))/1 = 0.56 eV, from 0 to −1 and E_F = (3.84 − (2.74))/1 = 1.10 eV, from −1 to −2.

#### The Ni interstitial, from void 8

##### Charge +2, from void 2

VASP printed this energy after each step of the relaxation, in eV, and then these last iterations.

```
   1 F= -.22093446E+04 E0= -.22093446E+04  d E =-.178545E-11  mag=    74.0000
   1 F= -.22095933E+04 E0= -.22095933E+04  d E =-.220959E+04  mag=    74.0000
   2 F= -.22096684E+04 E0= -.22096684E+04  d E =-.220967E+04  mag=    74.0000
   3 F= -.22097455E+04 E0= -.22097455E+04  d E =-.220975E+04  mag=    74.0000
   4 F= -.22097513E+04 E0= -.22097513E+04  d E =-.220975E+04  mag=    74.0000
   5 F= -.22097763E+04 E0= -.22097763E+04  d E =-.220978E+04  mag=    74.0000
   6 F= -.22097750E+04 E0= -.22097750E+04  d E =-.220978E+04  mag=    74.0000
   7 F= -.22097811E+04 E0= -.22097811E+04  d E =-.220978E+04  mag=    74.0000
   8 F= -.22097748E+04 E0= -.22097748E+04  d E =-.220977E+04  mag=    74.0000
   9 F= -.22097844E+04 E0= -.22097844E+04  d E =-.220978E+04  mag=    74.0000
  10 F= -.22097586E+04 E0= -.22097586E+04  d E =-.220976E+04  mag=    74.0000
  11 F= -.22097900E+04 E0= -.22097900E+04  d E =-.220979E+04  mag=    74.0000
  12 F= -.22097893E+04 E0= -.22097893E+04  d E =-.220979E+04  mag=    74.0000
  13 F= -.22097850E+04 E0= -.22097850E+04  d E =-.220978E+04  mag=    74.0000
  14 F= -.22097734E+04 E0= -.22097734E+04  d E =-.220977E+04  mag=    74.0000
  15 F= -.22097581E+04 E0= -.22097581E+04  d E =-.220976E+04  mag=    74.0000
  16 F= -.22097694E+04 E0= -.22097694E+04  d E =-.220977E+04  mag=    74.0000
   1 F= -.22097702E+04 E0= -.22097702E+04  d E =-.518467E-21  mag=    74.0000
   1 F= -.22097914E+04 E0= -.22097914E+04  d E =-.213788E-17  mag=    74.0000

       N       E                     dE             d eps       ncg     rms          rms(c)
DAV:   1    -0.220979137724E+04   -0.22098E+04   -0.11498E-03  1110   0.822E-02    0.774E-02
DAV:   2    -0.220979141773E+04   -0.40494E-04   -0.46702E-04  1080   0.473E-02    0.669E-02
DAV:   3    -0.220979142776E+04   -0.10028E-04   -0.11669E-04  1080   0.215E-02
   1 F= -.22097914E+04 E0= -.22097914E+04  d E =-.213788E-17  mag=    74.0000

  free  energy   TOTEN  =     -2209.79142776 eV
  energy  without entropy=    -2209.79142776  energy(sigma->0) =    -2209.79142776
```

At this charge every ion could keep its nominal one. It started from PET-OMat's structure, slightly shaken. In 19 steps F fell by 0.45 eV, E0 ended at −2209.7914 eV, and the largest force ended at 0.039 eV/Å. The cell's moment is 74.00 μB, against 72.00 without the defect. The relaxation and the second sampling of k took 189 min of wall time on 60 CPU cores.

Its atoms are Fe 1 to 12, Ni 13 to 25, Zn 26 to 37 and I 38 to 109. These are the relaxed atoms nearest to the defect, and any others that moved far, with the moments that VASP found in their spheres.

| Atom | From the defect (Å) | Offset x, y, z (Å) | Moved (Å) | Moment (μB) |
|---|---|---|---|---|
| Ni25 (the defect's) | 0.00 | 0.00 0.00 0.00 |  | 1.56 |
| I103 | 2.70 | 1.83 1.09 1.66 | 0.19 | 0.14 |
| I102 | 2.71 | −0.10 −2.29 1.43 | 0.39 | 0.11 |
| I90 | 2.74 | −2.03 1.04 1.51 | 0.35 | 0.14 |
| I69 | 2.77 | −0.06 2.20 −1.67 | 0.11 | 0.04 |
| I57 | 2.79 | 1.92 −1.14 −1.67 | 0.12 | 0.04 |
| I94 | 3.43 | −1.98 −1.18 −2.55 | 0.06 | 0.01 |
| Zn37 | 3.80 | 1.85 1.08 −3.14 | 0.23 | 0.00 |
| Ni17 | 3.98 | −0.14 2.25 3.28 | 0.12 | 1.55 |
| Fe2 | 4.04 | 1.91 −1.28 3.31 | 0.08 | 3.63 |
| Fe12 | 4.09 | −2.10 −1.27 3.27 | 0.13 | 3.63 |
| I101 | 4.84 | −0.12 −0.07 4.84 | 0.16 | 0.12 |
| I67 | 4.87 | −0.16 4.54 1.75 | 0.06 | 0.12 |
| I43 | 4.95 | 3.93 −2.45 1.76 | 0.08 | 0.13 |

VASP's levels round the last filled one were these, in eV.

```
 spin component 1
 k-point     1 :       0.1880    0.3950    0.5000
  band No.  band energies     occupation
    468       2.5718      1.00000
    469       2.5811      1.00000
    470       2.6355      1.00000
    471       2.6489      1.00000
    472       2.6709      1.00000
    473       2.8521      1.00000
    474       5.0573      0.00000
    475       5.7936      0.00000
    476       5.8611      0.00000
    477       5.9293      0.00000
    478       6.0033      0.00000
    479       6.0628      0.00000
 spin component 2
 k-point     1 :       0.1880    0.3950    0.5000
  band No.  band energies     occupation
    394       2.4266      1.00000
    395       2.4589      1.00000
    396       2.4679      1.00000
    397       2.5370      1.00000
    398       2.6179      1.00000
    399       2.6441      1.00000
    400       3.3050      0.00000
    401       3.3763      0.00000
    402       3.7679      0.00000
    403       3.8984      0.00000
    404       3.9332      0.00000
    405       3.9747      0.00000
```

The mean potential at the atoms differs from the perfect cell's so that −0.034 eV is added to each, and the perfect cell's highest filled level, 2.502 eV, is taken away. The shares are from VASP's projections on the atoms.

| Spin | Band | Level (eV) | Filling | Atoms spanned | Largest shares |
|---|---|---|---|---|---|
| up | 471 | 0.11 | 1.00 | 31.8 | I56 4%, I61 4%, I62 4% |
| up | 472 | 0.13 | 1.00 | 24.5 | I73 6%, I74 6%, I50 6% |
| up | 473 | 0.32 | 1.00 | 31.4 | I38 4%, I61 4%, I62 4% |
| up | 474 | 2.52 | 0.00 | 8.9 | Ni25 30%, Zn31 8%, Zn27 7% |
| down | 399 | 0.11 | 1.00 | 18 | Fe11 11%, Fe1 9%, Fe3 9% |
| down | 400 | 0.77 | 0.00 | 1.7 | Ni25 75%, Ni23 13%, I103 3% |
| down | 401 | 0.84 | 0.00 | 2.2 | Ni25 65%, Ni19 10%, Ni15 6% |
| down | 402 | 1.23 | 0.00 | 4.5 | Ni15 35%, Ni19 29%, Ni23 13% |
| down | 403 | 1.36 | 0.00 | 2.9 | Ni17 57%, Ni13 10%, Ni21 6% |
| down | 404 | 1.40 | 0.00 | 5.5 | Ni19 32%, Ni15 21%, Ni23 17% |
| down | 405 | 1.44 | 0.00 | 3.4 | Ni17 52%, Ni15 10%, Ni13 8% |

VASP's potentials at the atoms were these, in eV.

```
       1 -51.5520       2 -52.3032       3 -51.5363       4 -52.1135       5 -51.5494
       6 -52.1393       7 -51.5386       8 -52.1109       9 -51.5502      10 -52.0989
      11 -51.5389      12 -52.2250      13 -94.7648      14 -94.1463      15 -94.8248
      16 -94.1530      17 -94.9091      18 -94.1495      19 -94.8588      20 -94.1575
      21 -94.6826      22 -94.1458      23 -94.8295      24 -94.1639      25 -95.3533
      26 -41.5167      27 -41.8611      28 -41.5212      29 -41.6089      30 -41.5145
      31 -41.8700      32 -41.5275      33 -41.6094      34 -41.5783      35 -41.6460
      36 -41.4920      37 -41.7554      38 -97.0929      39 -97.1190      40 -97.3166
      41 -97.7838      42 -97.6671      43 -97.8208      44 -97.1466      45 -97.6081
      46 -97.6225      47 -97.5599      48 -97.6330      49 -97.1010      50 -97.1140
      51 -97.0900      52 -97.3190      53 -97.6171      54 -97.7289      55 -97.7117
      56 -97.0989      57 -97.8643      58 -97.4935      59 -97.4152      60 -97.7209
      61 -97.0696      62 -97.0910      63 -97.1203      64 -97.3246      65 -97.7594
      66 -97.7057      67 -97.7389      68 -97.1449      69 -97.8646      70 -97.6189
      71 -97.5792      72 -97.7402      73 -97.1030      74 -97.1126      75 -97.0865
      76 -97.3084      77 -97.6416      78 -97.6918      79 -97.7282      80 -97.1050
      81 -97.6110      82 -97.5015      83 -97.4119      84 -97.7025      85 -97.0730
      86 -97.0932      87 -97.1182      88 -97.3357      89 -97.6577      90 -98.0139
      91 -97.6842      92 -97.1414      93 -97.4811      94 -97.6675      95 -97.4366
      96 -97.7432      97 -97.0946      98 -97.1190      99 -97.0837     100 -97.3288
     101 -97.9257     102 -97.9346     103 -98.1389     104 -97.1057     105 -97.4858
     106 -97.5502     107 -97.5043     108 -97.7207     109 -97.0707
```

The point-charge model gives +0.570 eV for the images. Beyond 6.89 Å the 61 far atoms' potentials differ from the model's by +0.051 V, with a scatter of 0.086 V. So E_corr = 0.570 − (+2)(0.051) = +0.469 eV.

E_defect − E_perfect = −2209.7914 − (−2193.7874) = −16.004 eV.

With the second sampling of k the same atoms gave this.

```
   1 F= -.22097533E+04 E0= -.22097533E+04  d E =-.110312E-15  mag=    74.0000
```

There the difference is −2209.7533 − (−2193.8189) = −15.934 eV. The error bar is √(0.070² + 0.173² + 0.006²), which is rounded to 0.19 eV.

Against the pure elements, with E_F = 0, E_f = −16.004 + (0.469) − (−10.284) + (+2)(2.486) = −0.28 ± 0.19 eV. It becomes −0.28 − (−1.58) = 1.30 eV when I-rich and −0.28 − (−0.10) = −0.18 eV when I-poor.

##### Charge +2, another start

VASP printed this energy after each step of the relaxation, in eV, and then these last iterations.

```
   1 F= -.22085820E+04 E0= -.22085777E+04  d E =-.860461E-02  mag=    74.0000
   1 F= -.22087681E+04 E0= -.22087634E+04  d E =-.220877E+04  mag=    74.0000
   2 F= -.22088175E+04 E0= -.22088129E+04  d E =-.220882E+04  mag=    74.0000
   1 F= -.22088506E+04 E0= -.22088459E+04  d E =-.952388E-02  mag=    74.0000
   1 F= -.22088053E+04 E0= -.22088001E+04  d E =-.104518E-01  mag=    74.0000
   1 F= -.22088532E+04 E0= -.22088481E+04  d E =-.220885E+04  mag=    74.0000
   2 F= -.22085708E+04 E0= -.22085645E+04  d E =-.220857E+04  mag=    74.0000
   3 F= -.22088201E+04 E0= -.22088143E+04  d E =-.220882E+04  mag=    74.0000
   4 F= -.22088862E+04 E0= -.22088809E+04  d E =-.220889E+04  mag=    74.0000
   5 F= -.22088611E+04 E0= -.22088556E+04  d E =-.220886E+04  mag=    74.0000
   6 F= -.22089105E+04 E0= -.22089052E+04  d E =-.220891E+04  mag=    74.0000
   7 F= -.22088948E+04 E0= -.22088893E+04  d E =-.220889E+04  mag=    74.0000
   8 F= -.22089362E+04 E0= -.22089306E+04  d E =-.220894E+04  mag=    74.0000
   1 F= -.22089665E+04 E0= -.22089612E+04  d E =-.106897E-01  mag=    74.0000

       N       E                     dE             d eps       ncg     rms          rms(c)
DAV:   1    -0.220896799417E+04   -0.22090E+04   -0.16077E-02  1275   0.244E-01    0.847E-01
DAV:   2    -0.220896666050E+04    0.13337E-02   -0.23167E-03  1185   0.135E-01    0.688E-01
DAV:   3    -0.220896654717E+04    0.11334E-03   -0.78915E-04  1080   0.508E-02
   1 F= -.22089665E+04 E0= -.22089612E+04  d E =-.106897E-01  mag=    74.0000

  free  energy   TOTEN  =     -2208.96654717 eV
  energy  without entropy=    -2208.95585751  energy(sigma->0) =    -2208.96120234
```

At this charge every ion could keep its nominal one. It started from PET-MAD's structure, slightly shaken. In 14 steps F fell by 0.38 eV, E0 ended at −2208.9612 eV, and the largest force ended at 0.340 eV/Å. The relaxation hadn't ended, with about 0.11 eV still to gain, so the energy is an upper bound. The cell's moment is 74.00 μB, against 72.00 without the defect. The last 10 of those steps, a run of their own, took 205 min of wall time on 60 CPU cores.

Its atoms are Fe 1 to 12, Ni 13 to 25, Zn 26 to 37 and I 38 to 109. These are the relaxed atoms nearest to the defect, and any others that moved far, with the moments that VASP found in their spheres.

| Atom | From the defect (Å) | Offset x, y, z (Å) | Moved (Å) | Moment (μB) |
|---|---|---|---|---|
| Ni25 (the defect's) | 0.00 | 0.00 0.00 0.00 |  | 1.07 |
| I109 | 2.53 | 0.26 −2.35 0.91 | 0.31 | 0.12 |
| I104 | 2.55 | 0.05 0.08 −2.55 | 0.14 | 0.13 |
| I97 | 2.56 | −1.97 1.38 0.87 | 0.20 | 0.12 |
| Ni22 | 2.56 | −2.05 −1.08 −1.10 | 0.28 | 1.54 |
| I98 | 2.61 | 2.14 1.25 0.82 | 0.11 | 0.12 |
| Ni24 | 2.69 | 2.31 −1.17 −0.74 | 0.25 | 1.54 |
| Fe9 | 2.72 | 0.05 2.57 −0.88 | 0.11 | 3.64 |
| I86 | 4.41 | −3.82 −2.12 0.62 | 0.07 | 0.14 |
| I87 | 4.58 | −1.84 −3.36 −2.51 | 0.04 | 0.13 |
| I44 | 4.63 | 2.14 −3.33 −2.41 | 0.07 | 0.12 |
| I99 | 4.68 | −3.95 0.12 −2.52 | 0.11 | 0.14 |
| Fe3 | 4.70 | 0.18 −4.61 −0.90 | 0.07 | 3.62 |
| I51 | 4.74 | 4.09 0.05 −2.40 | 0.07 | 0.14 |

These pairs are much closer than any of their kind in the perfect crystal: Ni–Ni at 2.56 Å, Ni–Ni at 2.69 Å and Fe–Ni at 2.72 Å.

VASP's levels round the last filled one were these, in eV.

```
 spin component 1
 k-point     1 :       0.1880    0.3950    0.5000
  band No.  band energies     occupation
    468       2.3883      1.00000
    469       2.4213      1.00000
    470       2.4389      1.00000
    471       2.4661      1.00000
    472       2.4733      1.00000
    473       2.6492      1.00000
    474       5.6301      0.00000
    475       5.7072      0.00000
    476       5.8209      0.00000
    477       6.0954      0.00000
    478       6.1885      0.00000
    479       6.2044      0.00000
 spin component 2
 k-point     1 :       0.1880    0.3950    0.5000
  band No.  band energies     occupation
    394       2.3437      1.00000
    395       2.3744      1.00000
    396       2.3997      1.00000
    397       2.4166      1.00000
    398       2.4609      0.93202
    399       2.4706      0.78931
    400       2.4903      0.27866
    401       3.5984      0.00000
    402       3.7070      0.00000
    403       3.7458      0.00000
    404       3.7834      0.00000
    405       3.9423      0.00000
```

The mean potential at the atoms differs from the perfect cell's so that −0.008 eV is added to each, and the perfect cell's highest filled level, 2.502 eV, is taken away. The shares are from VASP's projections on the atoms.

| Spin | Band | Level (eV) | Filling | Atoms spanned | Largest shares |
|---|---|---|---|---|---|
| up | 473 | 0.14 | 1.00 | 29.4 | I102 5%, I55 5%, I78 5% |
| up | 474 | 3.12 | 0.00 | 9.8 | Ni22 27%, Ni25 10%, I104 5% |
| down | 399 | −0.04 | 0.79 | 7.9 | Ni25 33%, Fe9 8%, Fe8 5% |
| down | 400 | −0.02 | 0.28 | 29.6 | Ni25 11%, I106 5%, I70 5% |
| down | 401 | 1.09 | 0.00 | 3.2 | Ni22 46%, Ni24 30%, Ni25 5% |
| down | 402 | 1.20 | 0.00 | 2 | Ni22 71%, Ni24 6%, I87 4% |
| down | 403 | 1.24 | 0.00 | 3 | Ni24 56%, Ni22 14%, Ni25 4% |
| down | 404 | 1.27 | 0.00 | 3.1 | Ni24 52%, Ni22 22%, I38 3% |
| down | 405 | 1.43 | 0.00 | 3.7 | Ni25 41%, Fe9 31%, Ni24 7% |

Some of these orbitals are only partly filled, so a further distortion or another spin state could lower the energy.

VASP's potentials at the atoms were these, in eV.

```
       1 -52.1215       2 -51.9156       3 -52.1941       4 -51.9168       5 -52.1733
       6 -51.7789       7 -52.2600       8 -51.8897       9 -52.7037      10 -51.9253
      11 -52.2183      12 -51.7700      13 -94.4674      14 -94.7371      15 -94.3242
      16 -94.7386      17 -94.3859      18 -94.7277      19 -94.3212      20 -94.7519
      21 -94.3945      22 -95.0658      23 -94.2958      24 -95.0503      25 -93.7977
      26 -41.4136      27 -41.3690      28 -41.4163      29 -41.3729      30 -41.4159
      31 -41.3650      32 -41.4092      33 -41.3681      34 -41.4142      35 -41.3651
      36 -41.4114      37 -41.3738      38 -97.8263      39 -97.6981      40 -97.2898
      41 -97.3772      42 -97.3003      43 -97.3939      44 -97.8754      45 -97.2121
      46 -97.3192      47 -97.3347      48 -97.2824      49 -97.6700      50 -97.6978
      51 -97.8689      52 -97.2803      53 -97.3649      54 -97.2715      55 -97.2816
      56 -97.6618      57 -97.2135      58 -97.3294      59 -97.3458      60 -97.3264
      61 -97.6630      62 -97.7884      63 -97.7841      64 -97.3024      65 -97.3162
      66 -97.2912      67 -97.3204      68 -97.8750      69 -97.2055      70 -97.3345
      71 -97.3167      72 -97.3274      73 -97.6400      74 -97.7260      75 -97.6667
      76 -97.2858      77 -97.4990      78 -97.2520      79 -97.3078      80 -97.6908
      81 -97.2037      82 -97.3211      83 -97.3235      84 -97.3260      85 -97.7347
      86 -97.7873      87 -97.8534      88 -97.2933      89 -97.3583      90 -97.2640
      91 -97.3874      92 -97.6314      93 -97.2082      94 -97.3056      95 -97.3264
      96 -97.2857      97 -98.1841      98 -98.2051      99 -97.8787     100 -97.2655
     101 -97.4431     102 -97.2224     103 -97.3388     104 -98.2570     105 -97.2111
     106 -97.3313     107 -97.3489     108 -97.3179     109 -98.0702
```

The point-charge model gives +0.570 eV for the images. Beyond 6.89 Å the 68 far atoms' potentials differ from the model's by +0.093 V, with a scatter of 0.143 V. So E_corr = 0.570 − (+2)(0.093) = +0.384 eV.

E_defect − E_perfect = −2208.9612 − (−2193.7874) = −15.174 eV.

The error bar lacks the part for the sampling of k, which wasn't measured. The error bar is √(0.000² + 0.286² + 0.107²), which is rounded to 0.31 eV.

Against the pure elements, with E_F = 0, E_f = −15.174 + (0.384) − (−10.284) + (+2)(2.486) = 0.46 ± 0.31 eV. It becomes 0.46 − (−1.58) = 2.05 eV when I-rich and 0.46 − (−0.10) = 0.56 eV when I-poor. The first start shown for this charge has a formation energy lower by 0.745 eV, and that one counts.

##### Charge +1

VASP printed this energy after each step of the relaxation, in eV, and then these last iterations.

```
   1 F= -.22059399E+04 E0= -.22059399E+04  d E =-.529545E-20  mag=    73.0000
   1 F= -.22063238E+04 E0= -.22063238E+04  d E =-.220632E+04  mag=    73.0000
   2 F= -.22064169E+04 E0= -.22064169E+04  d E =-.220642E+04  mag=    73.0000
   3 F= -.22064716E+04 E0= -.22064716E+04  d E =-.220647E+04  mag=    73.0000
   4 F= -.22064992E+04 E0= -.22064992E+04  d E =-.220650E+04  mag=    73.0000
   5 F= -.22065061E+04 E0= -.22065061E+04  d E =-.220651E+04  mag=    73.0000
   6 F= -.22065159E+04 E0= -.22065159E+04  d E =-.220652E+04  mag=    73.0000
   7 F= -.22065087E+04 E0= -.22065087E+04  d E =-.220651E+04  mag=    73.0000
   8 F= -.22065289E+04 E0= -.22065289E+04  d E =-.220653E+04  mag=    73.0000
   9 F= -.22065090E+04 E0= -.22065090E+04  d E =-.220651E+04  mag=    73.0000
  10 F= -.22065360E+04 E0= -.22065360E+04  d E =-.220654E+04  mag=    73.0000
  11 F= -.22065384E+04 E0= -.22065384E+04  d E =-.220654E+04  mag=    73.0000
  12 F= -.22065385E+04 E0= -.22065385E+04  d E =-.220654E+04  mag=    73.0000
  13 F= -.22065380E+04 E0= -.22065380E+04  d E =-.220654E+04  mag=    73.0000
  14 F= -.22065415E+04 E0= -.22065415E+04  d E =-.220654E+04  mag=    73.0000
  15 F= -.22065435E+04 E0= -.22065435E+04  d E =-.220654E+04  mag=    73.0000
  16 F= -.22065472E+04 E0= -.22065472E+04  d E =-.220655E+04  mag=    73.0000
  17 F= -.22065478E+04 E0= -.22065478E+04  d E =-.220655E+04  mag=    73.0000
  18 F= -.22065499E+04 E0= -.22065499E+04  d E =-.220655E+04  mag=    73.0000
  19 F= -.22065499E+04 E0= -.22065499E+04  d E =-.220655E+04  mag=    73.0000
  20 F= -.22065523E+04 E0= -.22065523E+04  d E =-.220655E+04  mag=    73.0000
  21 F= -.22065514E+04 E0= -.22065514E+04  d E =-.220655E+04  mag=    73.0000
   1 F= -.22065503E+04 E0= -.22065503E+04  d E =-.689982E-21  mag=    73.0000

       N       E                     dE             d eps       ncg     rms          rms(c)
DAV:   1    -0.220655029384E+04   -0.22066E+04   -0.35906E-04  1380   0.500E-02    0.505E-02
DAV:   2    -0.220655029842E+04   -0.45834E-05   -0.73933E-05  1155   0.298E-02    0.387E-02
DAV:   3    -0.220655030593E+04   -0.75084E-05   -0.12544E-05  1080   0.155E-02    0.362E-02
DAV:   4    -0.220655031864E+04   -0.12710E-04   -0.78479E-06  1080   0.125E-02
   1 F= -.22065503E+04 E0= -.22065503E+04  d E =-.689982E-21  mag=    73.0000

  free  energy   TOTEN  =     -2206.55031864 eV
  energy  without entropy=    -2206.55031864  energy(sigma->0) =    -2206.55031864
```

It has 1 electron more than the nominal charges would give. It started from PET-MAD's structure, with the bonds round one or two ions bent to hold the extra charge, slightly shaken. In 23 steps F fell by 0.61 eV, E0 ended at −2206.5503 eV, and the largest force ended at 0.049 eV/Å. The cell's moment is 73.00 μB, against 72.00 without the defect. The relaxation and the second sampling of k took 170 min of wall time on 60 CPU cores.

Its atoms are Fe 1 to 12, Ni 13 to 25, Zn 26 to 37 and I 38 to 109. These are the relaxed atoms nearest to the defect, and any others that moved far, with the moments that VASP found in their spheres.

| Atom | From the defect (Å) | Offset x, y, z (Å) | Moved (Å) | Moment (μB) |
|---|---|---|---|---|
| Ni25 (the defect's) | 0.00 | 0.00 0.00 0.00 |  | 0.98 |
| I97 | 2.53 | −2.10 1.22 0.72 | 0.20 | 0.11 |
| I98 | 2.54 | 2.16 1.15 0.70 | 0.19 | 0.11 |
| I109 | 2.56 | 0.05 −2.46 0.68 | 0.19 | 0.12 |
| I104 | 2.61 | 0.03 −0.09 −2.61 | 0.04 | 0.13 |
| Fe9 | 2.64 | −0.04 2.45 −0.99 | 0.14 | 3.61 |
| Ni22 | 2.66 | −2.06 −1.29 −1.09 | 0.15 | 1.54 |
| Ni24 | 2.71 | 2.16 −1.28 −1.03 | 0.14 | 1.54 |
| I86 | 4.60 | −3.96 −2.29 0.52 | 0.02 | 0.14 |
| I88 | 4.62 | 0.08 2.36 3.97 | 0.04 | 0.01 |
| I100 | 4.68 | 2.11 −1.15 4.01 | 0.06 | 0.00 |
| I38 | 4.73 | 4.08 −2.34 0.54 | 0.03 | 0.14 |
| I99 | 4.73 | −3.96 −0.07 −2.59 | 0.01 | 0.14 |
| I62 | 4.76 | −0.07 4.73 0.56 | 0.04 | 0.13 |

These pairs are much closer than any of their kind in the perfect crystal: Fe–Ni at 2.64 Å, Ni–Ni at 2.66 Å and Ni–Ni at 2.71 Å.

VASP's levels round the last filled one were these, in eV.

```
 spin component 1
 k-point     1 :       0.1880    0.3950    0.5000
  band No.  band energies     occupation
    468       2.4061      1.00000
    469       2.4394      1.00000
    470       2.4431      1.00000
    471       2.4667      1.00000
    472       2.4946      1.00000
    473       2.6480      1.00000
    474       5.6971      0.00000
    475       5.7585      0.00000
    476       5.8621      0.00000
    477       6.0993      0.00000
    478       6.1957      0.00000
    479       6.2418      0.00000
 spin component 2
 k-point     1 :       0.1880    0.3950    0.5000
  band No.  band energies     occupation
    395       2.3565      1.00000
    396       2.3733      1.00000
    397       2.3801      1.00000
    398       2.4136      1.00000
    399       2.4216      1.00000
    400       2.4852      1.00000
    401       3.6976      0.00000
    402       3.7426      0.00000
    403       3.7670      0.00000
    404       3.8553      0.00000
    405       4.0275      0.00000
    406       4.1085      0.00000
```

The mean potential at the atoms differs from the perfect cell's so that −0.026 eV is added to each, and the perfect cell's highest filled level, 2.502 eV, is taken away. The shares are from VASP's projections on the atoms.

| Spin | Band | Level (eV) | Filling | Atoms spanned | Largest shares |
|---|---|---|---|---|---|
| up | 473 | 0.12 | 1.00 | 31.4 | I91 5%, I53 4%, I102 4% |
| up | 474 | 3.17 | 0.00 | 20.4 | Fe11 10%, Fe3 10%, Fe9 9% |
| down | 400 | −0.04 | 1.00 | 27.7 | I70 6%, I58 6%, I106 6% |
| down | 401 | 1.17 | 0.00 | 3.1 | Ni24 52%, Ni22 22%, Ni20 4% |
| down | 402 | 1.22 | 0.00 | 2.2 | Ni24 67%, Ni22 11%, I44 4% |
| down | 403 | 1.24 | 0.00 | 1.7 | Ni22 76%, I87 5%, I97 3% |
| down | 404 | 1.33 | 0.00 | 3.7 | Ni22 43%, Ni24 27%, I104 3% |
| down | 405 | 1.50 | 0.00 | 3.3 | Ni20 48%, Ni16 27%, Fe11 4% |
| down | 406 | 1.58 | 0.00 | 3.7 | Ni18 40%, Ni14 33%, Fe9 5% |

VASP's potentials at the atoms were these, in eV.

```
       1 -52.1326       2 -51.7823       3 -52.1955       4 -51.8128       5 -52.1730
       6 -51.7688       7 -52.1965       8 -51.7672       9 -52.3441      10 -51.7887
      11 -52.2026      12 -51.7947      13 -94.4051      14 -94.6795      15 -94.3630
      16 -94.7272      17 -94.3890      18 -94.6771      19 -94.4549      20 -94.7837
      21 -94.3162      22 -95.0114      23 -94.3678      24 -95.0492      25 -93.3292
      26 -41.4038      27 -41.3604      28 -41.4098      29 -41.3635      30 -41.4074
      31 -41.3565      32 -41.4093      33 -41.3610      34 -41.4093      35 -41.3608
      36 -41.4080      37 -41.3606      38 -97.7814      39 -97.6219      40 -97.2679
      41 -97.3506      42 -97.3409      43 -97.3478      44 -97.9601      45 -97.1867
      46 -97.2598      47 -97.2958      48 -97.2993      49 -97.6854      50 -97.7339
      51 -97.8094      52 -97.2755      53 -97.2571      54 -97.3702      55 -97.2959
      56 -97.6530      57 -97.1985      58 -97.2711      59 -97.2996      60 -97.4020
      61 -97.6540      62 -97.7429      63 -97.7680      64 -97.2896      65 -97.3600
      66 -97.2982      67 -97.3328      68 -97.8043      69 -97.1879      70 -97.2703
      71 -97.2775      72 -97.3457      73 -97.5996      74 -97.8408      75 -97.6730
      76 -97.2721      77 -97.3919      78 -97.3204      79 -97.3438      80 -97.6660
      81 -97.1830      82 -97.2719      83 -97.2868      84 -97.3225      85 -97.7016
      86 -97.7932      87 -97.8531      88 -97.2865      89 -97.3286      90 -97.3133
      91 -97.2376      92 -97.7252      93 -97.1938      94 -97.2610      95 -97.2907
      96 -97.4692      97 -98.0863      98 -98.0994      99 -97.8142     100 -97.2558
     101 -97.3938     102 -97.3028     103 -97.3196     104 -98.2118     105 -97.1957
     106 -97.2779     107 -97.2890     108 -97.3253     109 -98.0795
```

The point-charge model gives +0.142 eV for the images. Beyond 6.89 Å the 68 far atoms' potentials differ from the model's by −0.046 V, with a scatter of 0.092 V. So E_corr = 0.142 − (+1)(−0.046) = +0.188 eV.

E_defect − E_perfect = −2206.5503 − (−2193.7874) = −12.763 eV.

With the second sampling of k the same atoms gave this.

```
   1 F= -.22065732E+04 E0= -.22065732E+04  d E =-.595657E-14  mag=    73.0000
```

There the difference is −2206.5732 − (−2193.8189) = −12.754 eV. The error bar is √(0.009² + 0.092² + 0.005²), which is rounded to 0.09 eV.

Against the pure elements, with E_F = 0, E_f = −12.763 + (0.188) − (−10.284) + (+1)(2.486) = 0.19 ± 0.09 eV. It becomes 0.19 − (−1.58) = 1.78 eV when I-rich and 0.19 − (−0.10) = 0.29 eV when I-poor.

##### Charge 0

VASP printed this energy after each step of the relaxation, in eV, and then these last iterations.

```
   1 F= -.22024507E+04 E0= -.22024507E+04  d E =-.230262E-16  mag=    72.0000
   1 F= -.22028152E+04 E0= -.22028152E+04  d E =-.220282E+04  mag=    72.0000
   1 F= -.22028162E+04 E0= -.22028162E+04  d E =-.292372E-23  mag=    72.0000
   1 F= -.22027531E+04 E0= -.22027531E+04  d E =-.106467E-15  mag=    72.0000
   1 F= -.22028236E+04 E0= -.22028236E+04  d E =-.220282E+04  mag=    72.0000
   2 F= -.22028913E+04 E0= -.22028913E+04  d E =-.220289E+04  mag=    72.0000
   3 F= -.22028748E+04 E0= -.22028748E+04  d E =-.220287E+04  mag=    72.0000
   4 F= -.22029371E+04 E0= -.22029371E+04  d E =-.220294E+04  mag=    72.0000
   5 F= -.22029411E+04 E0= -.22029411E+04  d E =-.220294E+04  mag=    72.0000
   6 F= -.22029430E+04 E0= -.22029430E+04  d E =-.220294E+04  mag=    72.0000
   7 F= -.22029659E+04 E0= -.22029659E+04  d E =-.220297E+04  mag=    72.0000
   8 F= -.22025987E+04 E0= -.22025987E+04  d E =-.220260E+04  mag=    72.0000
   9 F= -.22029831E+04 E0= -.22029831E+04  d E =-.220298E+04  mag=    72.0000
  10 F= -.22029922E+04 E0= -.22029922E+04  d E =-.220299E+04  mag=    72.0000
  11 F= -.22029985E+04 E0= -.22029985E+04  d E =-.220300E+04  mag=    72.0000
  12 F= -.22030108E+04 E0= -.22030108E+04  d E =-.220301E+04  mag=    72.0000
   1 F= -.22030122E+04 E0= -.22030122E+04  d E =-.508417E-15  mag=    72.0000

       N       E                     dE             d eps       ncg     rms          rms(c)
DAV:   1    -0.220301220477E+04   -0.22030E+04   -0.75363E-04  1095   0.114E-01    0.114E-01
DAV:   2    -0.220301221411E+04   -0.93472E-05   -0.19867E-04  1080   0.318E-02    0.965E-02
DAV:   3    -0.220301221274E+04    0.13745E-05   -0.40191E-05  1080   0.987E-03
   1 F= -.22030122E+04 E0= -.22030122E+04  d E =-.508417E-15  mag=    72.0000

  free  energy   TOTEN  =     -2203.01221274 eV
  energy  without entropy=    -2203.01221274  energy(sigma->0) =    -2203.01221274
```

It has 2 electrons more than the nominal charges would give. It started from PET-MAD's structure, with the bonds round one or two ions bent to hold the extra charge, slightly shaken. In 17 steps F fell by 0.56 eV, E0 ended at −2203.0122 eV, and the largest force ended at 0.075 eV/Å. The cell's moment is 72.00 μB, against 72.00 without the defect. The last 14 of those steps, a run of their own, took 205 min of wall time on 60 CPU cores.

Its atoms are Fe 1 to 12, Ni 13 to 25, Zn 26 to 37 and I 38 to 109. These are the relaxed atoms nearest to the defect, and any others that moved far, with the moments that VASP found in their spheres.

| Atom | From the defect (Å) | Offset x, y, z (Å) | Moved (Å) | Moment (μB) |
|---|---|---|---|---|
| Ni25 (the defect's) | 0.00 | 0.00 0.00 0.00 |  | 0.94 |
| Ni24 | 2.44 | 2.21 −1.01 −0.17 | 0.52 | 1.33 |
| Ni22 | 2.45 | −2.18 −0.63 −0.93 | 0.41 | 1.32 |
| I104 | 2.49 | −0.19 0.51 −2.43 | 0.37 | 0.10 |
| I109 | 2.51 | 0.21 −2.11 1.35 | 0.48 | 0.08 |
| I98 | 2.70 | 1.97 1.49 1.09 | 0.10 | 0.10 |
| I97 | 2.73 | −2.06 1.50 0.97 | 0.07 | 0.10 |
| Fe9 | 2.86 | −0.11 2.77 −0.72 | 0.15 | 3.61 |
| I87 | 4.18 | −1.88 −3.06 −2.15 | 0.10 | 0.11 |
| I44 | 4.22 | 2.06 −3.08 −2.01 | 0.18 | 0.11 |
| Fe3 | 4.35 | 0.10 −4.33 −0.48 | 0.14 | 3.62 |
| I86 | 4.43 | −3.93 −1.85 0.89 | 0.10 | 0.12 |
| I51 | 4.44 | 3.94 0.27 −2.03 | 0.17 | 0.12 |
| I99 | 4.82 | −4.21 0.43 −2.30 | 0.26 | 0.11 |
| I38 | 4.87 | 4.29 −2.00 1.16 | 0.34 | 0.11 |

These pairs are much closer than any of their kind in the perfect crystal: Ni–Ni at 2.44 Å, Ni–Ni at 2.45 Å and Fe–Ni at 2.86 Å.

VASP's levels round the last filled one were these, in eV.

```
 spin component 1
 k-point     1 :       0.1880    0.3950    0.5000
  band No.  band energies     occupation
    468       2.3612      1.00000
    469       2.3749      1.00000
    470       2.3870      1.00000
    471       2.4176      1.00000
    472       2.4934      1.00000
    473       2.5863      1.00000
    474       5.9062      0.00000
    475       5.9877      0.00000
    476       6.0205      0.00000
    477       6.0882      0.00000
    478       6.1533      0.00000
    479       6.2009      0.00000
 spin component 2
 k-point     1 :       0.1880    0.3950    0.5000
  band No.  band energies     occupation
    396       2.2793      1.00000
    397       2.3002      1.00000
    398       2.3319      1.00000
    399       2.5393      1.00000
    400       3.0117      1.00000
    401       3.0349      1.00000
    402       4.2019      0.00000
    403       4.2181      0.00000
    404       4.2410      0.00000
    405       4.2639      0.00000
    406       4.3028      0.00000
    407       4.3080      0.00000
```

The mean potential at the atoms differs from the perfect cell's so that −0.056 eV is added to each, and the perfect cell's highest filled level, 2.502 eV, is taken away. The shares are from VASP's projections on the atoms.

| Spin | Band | Level (eV) | Filling | Atoms spanned | Largest shares |
|---|---|---|---|---|---|
| up | 473 | 0.03 | 1.00 | 41.1 | I109 4%, Ni25 4%, I75 4% |
| up | 474 | 3.35 | 0.00 | 57.6 | Zn28 3%, Zn30 3%, Zn32 3% |
| down | 400 | 0.45 | 1.00 | 4 | Ni25 35%, Ni24 27%, Ni22 23% |
| down | 401 | 0.48 | 1.00 | 3.9 | Ni25 45%, Ni22 18%, Ni24 11% |
| down | 402 | 1.64 | 0.00 | 6.9 | Ni19 26%, Ni15 22%, Ni22 11% |

E_defect − E_perfect = −2203.0122 − (−2193.7874) = −9.225 eV.

The error bar lacks the part for the sampling of k, which wasn't measured. The error bar is √(0.000² + 0.027²), which is rounded to 0.03 eV.

Against the pure elements, with E_F = 0, E_f = −9.225 − (−10.284) = 1.06 ± 0.03 eV. It becomes 1.06 − (−1.58) = 2.64 eV when I-rich and 1.06 − (−0.10) = 1.16 eV when I-poor.

##### Charge −1

VASP printed this energy after each step of the relaxation, in eV, and then these last iterations.

```
   1 F= -.21981535E+04 E0= -.21981532E+04  d E =-.527842E-03  mag=    71.0000
   1 F= -.21985515E+04 E0= -.21985509E+04  d E =-.219855E+04  mag=    71.0000
   2 F= -.21985616E+04 E0= -.21985608E+04  d E =-.219856E+04  mag=    71.0000
   3 F= -.21985637E+04 E0= -.21985631E+04  d E =-.219856E+04  mag=    71.0000
   4 F= -.21985684E+04 E0= -.21985676E+04  d E =-.219857E+04  mag=    71.0000
   5 F= -.21985848E+04 E0= -.21985839E+04  d E =-.219858E+04  mag=    71.0000
   6 F= -.21986101E+04 E0= -.21986089E+04  d E =-.219861E+04  mag=    71.0000
   7 F= -.21986270E+04 E0= -.21986252E+04  d E =-.219863E+04  mag=    71.0000
   8 F= -.21986271E+04 E0= -.21986245E+04  d E =-.219863E+04  mag=    71.0000
   9 F= -.21976583E+04 E0= -.21976549E+04  d E =-.219766E+04  mag=    71.0000
  10 F= -.21985966E+04 E0= -.21985931E+04  d E =-.219860E+04  mag=    71.0000
  11 F= -.21986452E+04 E0= -.21986416E+04  d E =-.219865E+04  mag=    71.0000
  12 F= -.21986564E+04 E0= -.21986525E+04  d E =-.219866E+04  mag=    71.0000
  13 F= -.21986897E+04 E0= -.21986856E+04  d E =-.219869E+04  mag=    71.0000
  14 F= -.21985061E+04 E0= -.21985015E+04  d E =-.219851E+04  mag=    71.0000
  15 F= -.21987040E+04 E0= -.21986995E+04  d E =-.219870E+04  mag=    71.0000
  16 F= -.21986441E+04 E0= -.21986394E+04  d E =-.219864E+04  mag=    71.0000
  17 F= -.21987177E+04 E0= -.21987131E+04  d E =-.219872E+04  mag=    71.0000
  18 F= -.21986955E+04 E0= -.21986907E+04  d E =-.219870E+04  mag=    71.0000
  19 F= -.21987264E+04 E0= -.21987217E+04  d E =-.219873E+04  mag=    71.0000
  20 F= -.21987277E+04 E0= -.21987232E+04  d E =-.219873E+04  mag=    71.0000
  21 F= -.21987219E+04 E0= -.21987173E+04  d E =-.219872E+04  mag=    71.0000
  22 F= -.21987239E+04 E0= -.21987192E+04  d E =-.219872E+04  mag=    71.0000
  23 F= -.21987264E+04 E0= -.21987219E+04  d E =-.219873E+04  mag=    71.0000
  24 F= -.21987339E+04 E0= -.21987294E+04  d E =-.219873E+04  mag=    71.0000
  25 F= -.21987350E+04 E0= -.21987305E+04  d E =-.219874E+04  mag=    71.0000
  26 F= -.21987315E+04 E0= -.21987268E+04  d E =-.219873E+04  mag=    71.0000
  27 F= -.21987324E+04 E0= -.21987278E+04  d E =-.219873E+04  mag=    71.0000
  28 F= -.21987382E+04 E0= -.21987335E+04  d E =-.219874E+04  mag=    71.0000
  29 F= -.21987352E+04 E0= -.21987306E+04  d E =-.219874E+04  mag=    71.0000
  30 F= -.21984121E+04 E0= -.21984074E+04  d E =-.219841E+04  mag=    71.0000
  31 F= -.21986943E+04 E0= -.21986896E+04  d E =-.219869E+04  mag=    71.0000
   1 F= -.21987415E+04 E0= -.21987367E+04  d E =-.946997E-02  mag=    71.0000
   1 F= -.21987312E+04 E0= -.21987267E+04  d E =-.899523E-02  mag=    71.0000
   1 F= -.21987537E+04 E0= -.21987496E+04  d E =-.831101E-02  mag=    71.0000

       N       E                     dE             d eps       ncg     rms          rms(c)
DAV:   1    -0.219875553436E+04   -0.21988E+04   -0.18411E-02  1725   0.533E-01    0.144E+00
DAV:   2    -0.219875448241E+04    0.10519E-02   -0.63719E-03  1560   0.156E-01    0.114E+00
DAV:   3    -0.219875372649E+04    0.75592E-03   -0.89155E-04  1080   0.896E-02
   1 F= -.21987537E+04 E0= -.21987496E+04  d E =-.831101E-02  mag=    71.0000

  free  energy   TOTEN  =     -2198.75372649 eV
  energy  without entropy=    -2198.74541548  energy(sigma->0) =    -2198.74957099
```

It started from PET-MAD's structure, with the bonds round one or two ions bent to hold the extra charge, slightly shaken. In 35 steps F fell by 0.60 eV, E0 ended at −2198.7496 eV, and the largest force ended at 0.113 eV/Å. The cell's moment is 71.00 μB, against 72.00 without the defect. The relaxation took 390 min of wall time on 60 CPU cores.

Its atoms are Fe 1 to 12, Ni 13 to 25, Zn 26 to 37 and I 38 to 109. These are the relaxed atoms nearest to the defect, and any others that moved far, with the moments that VASP found in their spheres.

| Atom | From the defect (Å) | Offset x, y, z (Å) | Moved (Å) | Moment (μB) |
|---|---|---|---|---|
| Ni25 (the defect's) | 0.00 | 0.00 0.00 0.00 |  | 0.86 |
| Ni24 | 2.47 | 2.24 −1.01 −0.23 | 0.48 | 1.16 |
| Ni22 | 2.48 | −2.21 −0.64 −0.94 | 0.43 | 1.15 |
| I104 | 2.53 | −0.19 0.49 −2.47 | 0.41 | 0.07 |
| I109 | 2.57 | 0.16 −2.15 1.39 | 0.50 | 0.06 |
| I98 | 2.67 | 1.96 1.47 1.05 | 0.08 | 0.10 |
| I97 | 2.69 | −2.03 1.47 0.99 | 0.09 | 0.09 |
| Fe9 | 2.82 | −0.09 2.73 −0.67 | 0.11 | 3.61 |
| I87 | 4.20 | −1.91 −3.07 −2.13 | 0.08 | 0.10 |
| I44 | 4.21 | 2.04 −3.07 −2.03 | 0.13 | 0.09 |
| Fe3 | 4.30 | 0.07 −4.27 −0.47 | 0.11 | 3.62 |
| I86 | 4.47 | −3.97 −1.86 0.89 | 0.09 | 0.11 |
| I51 | 4.48 | 3.97 0.28 −2.06 | 0.11 | 0.11 |
| Fe11 | 4.81 | 3.96 2.67 −0.61 | 0.08 | 3.62 |
| I38 | 4.86 | 4.27 −2.01 1.15 | 0.33 | 0.10 |

These pairs are much closer than any of their kind in the perfect crystal: Ni–Ni at 2.47 Å, Ni–Ni at 2.48 Å and Fe–Ni at 2.82 Å.

VASP's levels round the last filled one were these, in eV.

```
 spin component 1
 k-point     1 :       0.1880    0.3950    0.5000
  band No.  band energies     occupation
    468       2.5387      1.00000
    469       2.5512      1.00000
    470       2.6052      1.00000
    471       2.7408      1.00000
    472       2.7813      1.00000
    473       2.8243      1.00000
    474       5.8042      0.00000
    475       5.9413      0.00000
    476       5.9703      0.00000
    477       6.0346      0.00000
    478       6.0490      0.00000
    479       6.1745      0.00000
 spin component 2
 k-point     1 :       0.1880    0.3950    0.5000
  band No.  band energies     occupation
    397       2.4997      1.00000
    398       2.8100      1.00000
    399       2.8786      1.00000
    400       3.1229      1.00000
    401       3.7241      1.00000
    402       4.1731      0.78290
    403       4.1952      0.21710
    404       4.2800      0.00000
    405       4.2961      0.00000
    406       4.3734      0.00000
    407       4.3989      0.00000
    408       4.4188      0.00000
```

The mean potential at the atoms differs from the perfect cell's so that −0.093 eV is added to each, and the perfect cell's highest filled level, 2.502 eV, is taken away. The shares are from VASP's projections on the atoms.

| Spin | Band | Level (eV) | Filling | Atoms spanned | Largest shares |
|---|---|---|---|---|---|
| up | 471 | 0.15 | 1.00 | 16.2 | Ni24 13%, Ni25 12%, I38 8% |
| up | 472 | 0.19 | 1.00 | 14.5 | Ni25 15%, Ni24 11%, Ni22 10% |
| up | 473 | 0.23 | 1.00 | 12.7 | Ni25 19%, Ni22 13%, I104 10% |
| up | 474 | 3.21 | 0.00 | 37.3 | Zn29 5%, Zn37 5%, Zn33 5% |
| down | 398 | 0.21 | 1.00 | 3.7 | Ni25 48%, Fe9 12%, Ni24 9% |
| down | 399 | 0.28 | 1.00 | 2.9 | Ni25 55%, Ni22 14%, Ni24 11% |
| down | 400 | 0.53 | 1.00 | 3.6 | Ni25 46%, Ni22 21%, Ni24 15% |
| down | 401 | 1.13 | 1.00 | 4.5 | Ni22 31%, Ni24 28%, Ni25 21% |
| down | 402 | 1.58 | 0.78 | 5.9 | Ni24 27%, Ni22 22%, Ni25 21% |
| down | 403 | 1.60 | 0.22 | 4.7 | Ni15 38%, Ni19 20%, Ni23 17% |

The orbital that holds the electron, or part of it, spans 4.7 atoms and lies near the conduction band's edge, so the electron has gone to the band. From this start the defect doesn't localise that carrier, so this isn't counted as a charge state of its own. The carrier is taken as free, which leaves out any weaker binding.

##### Its transition levels

Its lowest states cross where E_F = (0.19 − (−0.28))/1 = 0.48 eV, from +2 to +1 and E_F = (1.06 − (0.19))/1 = 0.86 eV, from +1 to 0.

#### The Ni-on-Zn antisite, on site Zn1

##### Charge +1

VASP printed this energy after each step of the relaxation, in eV, and then these last iterations.

```
   1 F= -.21962417E+04 E0= -.21962382E+04  d E =-.707804E-02  mag=    71.1505
   1 F= -.21963987E+04 E0= -.21963949E+04  d E =-.219640E+04  mag=    71.9646
   2 F= -.21965227E+04 E0= -.21965188E+04  d E =-.219652E+04  mag=    71.3955
   3 F= -.21965302E+04 E0= -.21965267E+04  d E =-.219653E+04  mag=    71.3073
   4 F= -.21965401E+04 E0= -.21965366E+04  d E =-.219654E+04  mag=    71.3107
   5 F= -.21965415E+04 E0= -.21965380E+04  d E =-.219654E+04  mag=    71.3102
   6 F= -.21965432E+04 E0= -.21965396E+04  d E =-.219654E+04  mag=    71.3114
   1 F= -.21965454E+04 E0= -.21965420E+04  d E =-.684701E-02  mag=    71.2927

       N       E                     dE             d eps       ncg     rms          rms(c)
...
DAV:   4    -0.219653865512E+04    0.62024E-01   -0.17451E-01  2715   0.103E+00    0.871E-01
DAV:   5    -0.219654776664E+04   -0.91115E-02   -0.11459E-01  2190   0.509E-01    0.646E-01
DAV:   6    -0.219654667007E+04    0.10966E-02   -0.41890E-03  2505   0.222E-01    0.485E-01
DAV:   7    -0.219654583454E+04    0.83553E-03   -0.22871E-03  2190   0.131E-01    0.334E-01
DAV:   8    -0.219654525379E+04    0.58075E-03   -0.23962E-03  2340   0.137E-01    0.152E-01
DAV:   9    -0.219654540239E+04   -0.14860E-03   -0.15286E-03  1965   0.874E-02
   1 F= -.21965454E+04 E0= -.21965420E+04  d E =-.684701E-02  mag=    71.2927

  free  energy   TOTEN  =     -2196.54540239 eV
  energy  without entropy=    -2196.53855538  energy(sigma->0) =    -2196.54197889
```

It started from the perfect crystal's positions, with the bonds round one or two ions bent to hold the extra charge, slightly shaken. In 8 steps F fell by 0.30 eV, E0 ended at −2196.5420 eV, and the largest force ended at 0.024 eV/Å. The cell's moment is 71.30 μB, against 72.00 without the defect. The relaxation and the second sampling of k took 42 min of wall time on 60 CPU cores.

Its atoms are Fe 1 to 12, Ni 13 to 25, Zn 26 to 36 and I 37 to 108. These are the relaxed atoms nearest to the defect, and any others that moved far, with the moments that VASP found in their spheres.

| Atom | From the defect (Å) | Offset x, y, z (Å) | Moved (Å) | Moment (μB) |
|---|---|---|---|---|
| Ni25 (the defect's) | 0.00 | 0.00 0.00 0.00 | 0.12 | 0.13 |
| I93 | 2.54 | −0.64 −0.39 2.42 | 0.06 | −0.04 |
| I99 | 2.56 | 0.30 −2.09 −1.45 | 0.12 | −0.03 |
| I87 | 2.56 | −1.65 1.29 −1.48 | 0.12 | −0.03 |
| I106 | 2.58 | 2.21 1.28 −0.39 | 0.12 | 0.06 |
| Zn34 | 3.91 | −2.88 −1.69 2.03 | 0.01 | 0.00 |
| Zn32 | 4.01 | −1.94 3.51 −0.12 | 0.07 | 0.00 |
| Zn28 | 4.02 | 2.12 −3.42 −0.12 | 0.07 | 0.00 |
| Zn36 | 4.07 | 3.05 1.78 2.01 | 0.01 | 0.00 |
| I94 | 4.23 | −3.63 −2.14 −0.42 | 0.01 | 0.00 |
| I81 | 4.72 | −2.69 3.10 2.34 | 0.04 | 0.00 |
| I68 | 4.72 | 1.22 3.07 3.37 | 0.01 | 0.00 |
| I57 | 4.73 | 1.39 −3.87 2.33 | 0.04 | 0.00 |
| I56 | 4.74 | 3.29 −0.44 3.39 | 0.02 | 0.01 |

VASP's levels round the last filled one were these, in eV.

```
 spin component 1
 k-point     1 :       0.1880    0.3950    0.5000
  band No.  band energies     occupation
    461       2.2597      1.00000
    462       2.2740      1.00000
    463       2.2826      1.00000
    464       2.3151      1.00000
    465       2.3616      1.00000
    466       2.4005      0.99417
    467       2.4507      0.15354
    468       3.3617      0.00000
    469       5.9035      0.00000
    470       5.9885      0.00000
    471       6.0196      0.00000
    472       6.0846      0.00000
 spin component 2
 k-point     1 :       0.1880    0.3950    0.5000
  band No.  band energies     occupation
    390       2.1850      1.00000
    391       2.1934      1.00000
    392       2.2253      1.00000
    393       2.2775      1.00000
    394       2.3384      1.00000
    395       2.4214      0.85228
    396       3.7320      0.00000
    397       4.1212      0.00000
    398       4.1258      0.00000
    399       4.1369      0.00000
    400       4.1718      0.00000
    401       4.1839      0.00000
```

The mean potential at the atoms differs from the perfect cell's so that +0.012 eV is added to each, and the perfect cell's highest filled level, 2.502 eV, is taken away. The shares are from VASP's projections on the atoms.

| Spin | Band | Level (eV) | Filling | Atoms spanned | Largest shares |
|---|---|---|---|---|---|
| up | 466 | −0.09 | 0.99 | 81.6 | I105 3% |
| up | 467 | −0.04 | 0.15 | 63.5 | none above 3% |
| up | 468 | 0.87 | 0.00 | 1.8 | Ni25 74%, I93 7%, I99 7% |
| down | 395 | −0.07 | 0.85 | 21 | I106 12%, I93 7%, I70 7% |
| down | 396 | 1.24 | 0.00 | 1.4 | Ni25 84%, I106 6%, I99 3% |

The orbital that holds the hole, or part of it, spans 63.5 atoms and lies near the valence band's edge, so the hole has gone to the band. From this start the defect doesn't localise that carrier, so this isn't counted as a charge state of its own. The carrier is taken as free, which leaves out any weaker binding.

##### Charge 0

VASP printed this energy after each step of the relaxation, in eV, and then these last iterations.

```
   1 F= -.21946322E+04 E0= -.21946322E+04  d E =-.107633E-19  mag=    74.0000
   1 F= -.21947249E+04 E0= -.21947249E+04  d E =-.219472E+04  mag=    74.0000
   2 F= -.21947343E+04 E0= -.21947343E+04  d E =-.219473E+04  mag=    74.0000
   3 F= -.21947373E+04 E0= -.21947373E+04  d E =-.219474E+04  mag=    74.0000
   4 F= -.21947389E+04 E0= -.21947389E+04  d E =-.219474E+04  mag=    74.0000
   5 F= -.21947411E+04 E0= -.21947411E+04  d E =-.219474E+04  mag=    74.0000
   6 F= -.21947360E+04 E0= -.21947360E+04  d E =-.219474E+04  mag=    74.0000
   7 F= -.21947436E+04 E0= -.21947436E+04  d E =-.219474E+04  mag=    74.0000
   8 F= -.21947385E+04 E0= -.21947385E+04  d E =-.219474E+04  mag=    74.0000
   9 F= -.21947452E+04 E0= -.21947452E+04  d E =-.219475E+04  mag=    74.0000
  10 F= -.21947194E+04 E0= -.21947194E+04  d E =-.219472E+04  mag=    74.0000
  11 F= -.21947452E+04 E0= -.21947452E+04  d E =-.219475E+04  mag=    74.0000
  12 F= -.21947463E+04 E0= -.21947463E+04  d E =-.219475E+04  mag=    74.0000
   1 F= -.21947406E+04 E0= -.21947406E+04  d E =-.492922E-20  mag=    74.0000

       N       E                     dE             d eps       ncg     rms          rms(c)
DAV:   1    -0.219474059235E+04   -0.21947E+04   -0.42703E-04  1350   0.879E-02    0.762E-02
DAV:   2    -0.219474059392E+04   -0.15685E-05   -0.13102E-04  1125   0.400E-02    0.480E-02
DAV:   3    -0.219474058835E+04    0.55706E-05   -0.29140E-05  1050   0.179E-02    0.479E-02
DAV:   4    -0.219474058960E+04   -0.12484E-05   -0.18991E-05  1050   0.110E-02
   1 F= -.21947406E+04 E0= -.21947406E+04  d E =-.492922E-20  mag=    74.0000

  free  energy   TOTEN  =     -2194.74058960 eV
  energy  without entropy=    -2194.74058960  energy(sigma->0) =    -2194.74058960
```

At this charge every ion could keep its nominal one. It started from PET-MAD's structure, slightly shaken. In 14 steps F fell by 0.11 eV, E0 ended at −2194.7406 eV, and the largest force ended at 0.058 eV/Å. The cell's moment is 74.00 μB, against 72.00 without the defect. The relaxation and the second sampling of k took 146 min of wall time on 60 CPU cores.

Its atoms are Fe 1 to 12, Ni 13 to 25, Zn 26 to 36 and I 37 to 108. These are the relaxed atoms nearest to the defect, and any others that moved far, with the moments that VASP found in their spheres.

| Atom | From the defect (Å) | Offset x, y, z (Å) | Moved (Å) | Moment (μB) |
|---|---|---|---|---|
| Ni25 (the defect's) | 0.00 | 0.00 0.00 0.00 | 0.09 | 1.60 |
| I93 | 2.57 | −0.69 −0.39 2.45 | 0.08 | 0.04 |
| I99 | 2.59 | 0.28 −2.13 −1.44 | 0.10 | 0.06 |
| I87 | 2.59 | −1.70 1.30 −1.46 | 0.11 | 0.06 |
| I106 | 2.60 | 2.21 1.29 −0.42 | 0.06 | 0.06 |
| Zn34 | 3.96 | −2.92 −1.70 2.06 | 0.05 | 0.00 |
| Zn36 | 4.02 | 3.01 1.78 1.99 | 0.03 | 0.00 |
| Zn32 | 4.04 | −1.98 3.52 −0.11 | 0.06 | 0.00 |
| Zn28 | 4.05 | 2.11 −3.45 −0.11 | 0.06 | 0.00 |
| I94 | 4.24 | −3.64 −2.12 −0.40 | 0.05 | 0.00 |
| I56 | 4.70 | 3.24 −0.44 3.38 | 0.02 | 0.00 |
| I68 | 4.71 | 1.19 3.07 3.37 | 0.03 | 0.00 |
| I57 | 4.73 | 1.36 −3.89 2.34 | 0.04 | 0.00 |
| I81 | 4.75 | −2.74 3.10 2.34 | 0.04 | 0.00 |

VASP's levels round the last filled one were these, in eV.

```
 spin component 1
 k-point     1 :       0.1880    0.3950    0.5000
  band No.  band energies     occupation
    463       2.3063      1.00000
    464       2.3184      1.00000
    465       2.3281      1.00000
    466       2.3369      1.00000
    467       2.4396      1.00000
    468       2.5051      1.00000
    469       5.9044      0.00000
    470       5.9957      0.00000
    471       6.0316      0.00000
    472       6.1074      0.00000
    473       6.1290      0.00000
    474       6.1850      0.00000
 spin component 2
 k-point     1 :       0.1880    0.3950    0.5000
  band No.  band energies     occupation
    389       2.2156      1.00000
    390       2.2379      1.00000
    391       2.2514      1.00000
    392       2.2598      1.00000
    393       2.2781      1.00000
    394       2.3006      1.00000
    395       3.8089      0.00000
    396       3.8250      0.00000
    397       4.1959      0.00000
    398       4.2014      0.00000
    399       4.2123      0.00000
    400       4.2475      0.00000
```

The mean potential at the atoms differs from the perfect cell's so that −0.016 eV is added to each, and the perfect cell's highest filled level, 2.502 eV, is taken away. The shares are from VASP's projections on the atoms.

| Spin | Band | Level (eV) | Filling | Atoms spanned | Largest shares |
|---|---|---|---|---|---|
| up | 468 | −0.01 | 1.00 | 61.5 | none above 3% |
| up | 469 | 3.39 | 0.00 | 55.7 | Fe8 4%, Fe4 4%, Fe12 4% |
| down | 394 | −0.22 | 1.00 | 47 | I105 6%, I45 5%, I46 5% |
| down | 395 | 1.29 | 0.00 | 1.4 | Ni25 84%, I99 5%, I93 4% |
| down | 396 | 1.31 | 0.00 | 1.3 | Ni25 86%, I106 4%, I87 4% |

E_defect − E_perfect = −2194.7406 − (−2193.7874) = −0.953 eV.

With the second sampling of k the same atoms gave this.

```
   1 F= -.21947038E+04 E0= -.21947038E+04  d E =-.303410E-11  mag=    74.0000
```

There the difference is −2194.7038 − (−2193.8189) = −0.885 eV. The error bar is √(0.068² + 0.010²), which is rounded to 0.07 eV.

Against the pure elements, with E_F = 0, E_f = −0.953 + (−8.558) − (−10.284) = 0.77 ± 0.07 eV. It becomes 0.77 + (−2.00) − (−1.58) = 0.36 eV when I-rich and 0.77 + (−0.51) − (−0.10) = 0.36 eV when I-poor.

##### Charge 0, another start, from Zn3

VASP printed this energy after each step of the relaxation, in eV, and then these last iterations.

```
   1 F= -.21946150E+04 E0= -.21946150E+04  d E =-.253450E-18  mag=    74.0000
   1 F= -.21946750E+04 E0= -.21946750E+04  d E =-.219467E+04  mag=    74.0000
   2 F= -.21946846E+04 E0= -.21946846E+04  d E =-.219468E+04  mag=    74.0000
   3 F= -.21946908E+04 E0= -.21946908E+04  d E =-.219469E+04  mag=    74.0000
   4 F= -.21946932E+04 E0= -.21946932E+04  d E =-.219469E+04  mag=    74.0000
   5 F= -.21946957E+04 E0= -.21946957E+04  d E =-.219470E+04  mag=    74.0000
   6 F= -.21946969E+04 E0= -.21946969E+04  d E =-.219470E+04  mag=    74.0000
   7 F= -.21946987E+04 E0= -.21946987E+04  d E =-.219470E+04  mag=    74.0000
   8 F= -.21946990E+04 E0= -.21946990E+04  d E =-.219470E+04  mag=    74.0000
   1 F= -.21947011E+04 E0= -.21947011E+04  d E =-.554206E-12  mag=    74.0000

       N       E                     dE             d eps       ncg     rms          rms(c)
DAV:   1    -0.219470112370E+04   -0.21947E+04   -0.24971E-04  1140   0.342E-02    0.379E-02
DAV:   2    -0.219470112424E+04   -0.54180E-06   -0.44880E-05  1110   0.198E-02    0.282E-02
DAV:   3    -0.219470112600E+04   -0.17603E-05   -0.91334E-06  1005   0.103E-02    0.289E-02
DAV:   4    -0.219470112464E+04    0.13587E-05   -0.70651E-06  1005   0.784E-03
   1 F= -.21947011E+04 E0= -.21947011E+04  d E =-.554206E-12  mag=    74.0000

  free  energy   TOTEN  =     -2194.70112464 eV
  energy  without entropy=    -2194.70112464  energy(sigma->0) =    -2194.70112464
```

At this charge every ion could keep its nominal one. It started from PET-OMat's structure, slightly shaken. In 10 steps F fell by 0.09 eV, E0 ended at −2194.7011 eV, and the largest force ended at 0.025 eV/Å. The cell's moment is 74.00 μB, against 72.00 without the defect. The relaxation and the second sampling of k took 189 min of wall time on 60 CPU cores.

Its atoms are Fe 1 to 12, Ni 13 to 25, Zn 26 to 36 and I 37 to 108. These are the relaxed atoms nearest to the defect, and any others that moved far, with the moments that VASP found in their spheres.

| Atom | From the defect (Å) | Offset x, y, z (Å) | Moved (Å) | Moment (μB) |
|---|---|---|---|---|
| Ni25 (the defect's) | 0.00 | 0.00 0.00 0.00 | 0.13 | 1.60 |
| I105 | 2.57 | −0.71 −0.39 2.44 | 0.12 | 0.04 |
| I39 | 2.59 | 0.30 −2.10 −1.48 | 0.11 | 0.06 |
| I94 | 2.59 | 2.20 1.30 −0.45 | 0.06 | 0.06 |
| I75 | 2.59 | −1.71 1.28 −1.47 | 0.14 | 0.06 |
| Zn36 | 3.96 | −2.94 −1.69 2.04 | 0.07 | 0.00 |
| Zn35 | 4.01 | 3.00 1.79 1.96 | 0.02 | 0.00 |
| Zn26 | 4.04 | 2.11 −3.45 −0.15 | 0.06 | 0.00 |
| Zn30 | 4.05 | −2.00 3.52 −0.16 | 0.07 | 0.00 |
| I106 | 4.24 | −3.65 −2.11 −0.43 | 0.07 | 0.00 |
| I92 | 4.66 | 3.23 −0.45 3.33 | 0.03 | 0.00 |
| I104 | 4.70 | 1.18 3.08 3.34 | 0.03 | 0.00 |
| I45 | 4.71 | 1.35 −3.89 2.30 | 0.03 | 0.00 |
| I69 | 4.75 | −2.75 3.11 2.30 | 0.04 | 0.00 |

VASP's levels round the last filled one were these, in eV.

```
 spin component 1
 k-point     1 :       0.1880    0.3950    0.5000
  band No.  band energies     occupation
    463       2.3091      1.00000
    464       2.3225      1.00000
    465       2.3317      1.00000
    466       2.3440      1.00000
    467       2.4540      1.00000
    468       2.5149      1.00000
    469       5.8999      0.00000
    470       5.9973      0.00000
    471       6.0207      0.00000
    472       6.0970      0.00000
    473       6.1383      0.00000
    474       6.1837      0.00000
 spin component 2
 k-point     1 :       0.1880    0.3950    0.5000
  band No.  band energies     occupation
    389       2.2146      1.00000
    390       2.2309      1.00000
    391       2.2390      1.00000
    392       2.2566      1.00000
    393       2.2764      1.00000
    394       2.2987      1.00000
    395       3.8213      0.00000
    396       3.8339      0.00000
    397       4.1778      0.00000
    398       4.1859      0.00000
    399       4.1987      0.00000
    400       4.2431      0.00000
```

The mean potential at the atoms differs from the perfect cell's so that −0.015 eV is added to each, and the perfect cell's highest filled level, 2.502 eV, is taken away. The shares are from VASP's projections on the atoms.

| Spin | Band | Level (eV) | Filling | Atoms spanned | Largest shares |
|---|---|---|---|---|---|
| up | 468 | 0.00 | 1.00 | 59.5 | I67 3%, I73 3% |
| up | 469 | 3.38 | 0.00 | 55.1 | Fe4 4%, Fe8 4%, Fe12 4% |
| down | 394 | −0.22 | 1.00 | 42.2 | I93 7%, I57 5%, I58 5% |
| down | 395 | 1.30 | 0.00 | 1.4 | Ni25 85%, I39 5%, I105 4% |
| down | 396 | 1.32 | 0.00 | 1.3 | Ni25 86%, I94 4%, I75 4% |

E_defect − E_perfect = −2194.7011 − (−2193.7874) = −0.914 eV.

With the second sampling of k the same atoms gave this.

```
   1 F= -.21946932E+04 E0= -.21946932E+04  d E =-.764302E-19  mag=    74.0000
```

There the difference is −2194.6932 − (−2193.8189) = −0.874 eV. The error bar is √(0.039² + 0.001²), which is rounded to 0.04 eV.

Against the pure elements, with E_F = 0, E_f = −0.914 + (−8.558) − (−10.284) = 0.81 ± 0.04 eV. It becomes 0.81 + (−2.00) − (−1.58) = 0.40 eV when I-rich and 0.81 + (−0.51) − (−0.10) = 0.40 eV when I-poor. The first start shown for this charge has a formation energy lower by 0.039 eV, and that one counts.

##### Charge −1

VASP printed this energy after each step of the relaxation, in eV, and then these last iterations.

```
   1 F= -.21904707E+04 E0= -.21904662E+04  d E =-.896963E-02  mag=    73.0000
   1 F= -.21906071E+04 E0= -.21906029E+04  d E =-.219061E+04  mag=    73.0000
   2 F= -.21899377E+04 E0= -.21899339E+04  d E =-.218994E+04  mag=    73.0000
   3 F= -.21905548E+04 E0= -.21905509E+04  d E =-.219055E+04  mag=    73.0000
   4 F= -.21906687E+04 E0= -.21906646E+04  d E =-.219067E+04  mag=    73.0000
   5 F= -.21906776E+04 E0= -.21906736E+04  d E =-.219068E+04  mag=    73.0000
   6 F= -.21906679E+04 E0= -.21906639E+04  d E =-.219067E+04  mag=    73.0000
   7 F= -.21904793E+04 E0= -.21904751E+04  d E =-.219048E+04  mag=    73.0000
   8 F= -.21906693E+04 E0= -.21906651E+04  d E =-.219067E+04  mag=    73.0000
   9 F= -.21906758E+04 E0= -.21906716E+04  d E =-.219068E+04  mag=    73.0000
  10 F= -.21906614E+04 E0= -.21906572E+04  d E =-.219066E+04  mag=    73.0000
   1 F= -.21906671E+04 E0= -.21906631E+04  d E =-.803528E-02  mag=    73.0000

       N       E                     dE             d eps       ncg     rms          rms(c)
DAV:   1    -0.219067086665E+04   -0.21907E+04   -0.13805E-02  1125   0.492E-01    0.235E+00
DAV:   2    -0.219066710790E+04    0.37587E-02   -0.63585E-03  1260   0.187E-01    0.118E+00
DAV:   3    -0.219066714686E+04   -0.38966E-04   -0.20083E-03  1110   0.963E-02
   1 F= -.21906671E+04 E0= -.21906631E+04  d E =-.803528E-02  mag=    73.0000

  free  energy   TOTEN  =     -2190.66714686 eV
  energy  without entropy=    -2190.65911158  energy(sigma->0) =    -2190.66312922
```

It started from the perfect crystal's positions, with the bonds round one or two ions bent to hold the extra charge, slightly shaken. In 12 steps F fell by 0.20 eV, E0 ended at −2190.6631 eV, and the largest force ended at 0.150 eV/Å. The relaxation hadn't ended, with about 0.06 eV still to gain, so the energy is an upper bound. The cell's moment is 73.00 μB, against 72.00 without the defect. The relaxation and the second sampling of k took 180 min of wall time on 60 CPU cores.

Its atoms are Fe 1 to 12, Ni 13 to 25, Zn 26 to 36 and I 37 to 108. These are the relaxed atoms nearest to the defect, and any others that moved far, with the moments that VASP found in their spheres.

| Atom | From the defect (Å) | Offset x, y, z (Å) | Moved (Å) | Moment (μB) |
|---|---|---|---|---|
| Ni25 (the defect's) | 0.00 | 0.00 0.00 0.00 | 0.06 | 1.24 |
| I93 | 2.61 | −0.76 −0.47 2.45 | 0.08 | 0.01 |
| I106 | 2.62 | 2.22 1.31 −0.48 | 0.08 | 0.02 |
| I87 | 2.64 | −1.76 1.28 −1.48 | 0.10 | 0.03 |
| I99 | 2.64 | 0.22 −2.20 −1.44 | 0.06 | 0.02 |
| Zn36 | 3.97 | 2.99 1.76 1.93 | 0.11 | 0.00 |
| Zn34 | 4.01 | −2.97 −1.74 2.05 | 0.01 | 0.00 |
| Zn32 | 4.02 | −2.00 3.49 −0.15 | 0.11 | 0.00 |
| Zn28 | 4.03 | 2.03 −3.48 −0.12 | 0.07 | 0.00 |
| I94 | 4.29 | −3.67 −2.17 −0.42 | 0.04 | 0.00 |
| I68 | 4.69 | 1.18 3.05 3.37 | 0.06 | 0.00 |
| I56 | 4.71 | 3.24 −0.45 3.39 | 0.05 | 0.00 |
| I81 | 4.77 | −2.78 3.10 2.32 | 0.08 | 0.00 |
| I57 | 4.80 | 1.34 −3.96 2.35 | 0.05 | 0.00 |

VASP's levels round the last filled one were these, in eV.

```
 spin component 1
 k-point     1 :       0.1880    0.3950    0.5000
  band No.  band energies     occupation
    463       2.3410      1.00000
    464       2.3777      1.00000
    465       2.4133      1.00000
    466       2.4469      1.00000
    467       2.5232      1.00000
    468       2.5638      1.00000
    469       5.8940      0.00000
    470       5.9832      0.00000
    471       6.0118      0.00000
    472       6.0871      0.00000
    473       6.1003      0.00000
    474       6.2342      0.00000
 spin component 2
 k-point     1 :       0.1880    0.3950    0.5000
  band No.  band energies     occupation
    390       2.2313      1.00000
    391       2.3063      1.00000
    392       2.3736      1.00000
    393       2.5119      1.00000
    394       2.8129      1.00000
    395       4.0554      0.79785
    396       4.0791      0.20015
    397       4.1079      0.00200
    398       4.1576      0.00000
    399       4.1724      0.00000
    400       4.1855      0.00000
    401       4.2156      0.00000
```

The mean potential at the atoms differs from the perfect cell's so that −0.018 eV is added to each, and the perfect cell's highest filled level, 2.502 eV, is taken away. The shares are from VASP's projections on the atoms.

| Spin | Band | Level (eV) | Filling | Atoms spanned | Largest shares |
|---|---|---|---|---|---|
| up | 468 | 0.04 | 1.00 | 10.4 | Ni25 21%, I106 14%, I87 11% |
| up | 469 | 3.37 | 0.00 | 51 | Fe8 5%, Fe4 5%, Fe12 5% |
| down | 394 | 0.29 | 1.00 | 2.3 | Ni25 64%, I87 10%, I93 9% |
| down | 395 | 1.53 | 0.80 | 2 | Ni25 70%, Ni22 5%, Ni14 3% |
| down | 396 | 1.56 | 0.20 | 7 | Ni15 25%, Ni23 24%, Ni19 12% |

The orbital that holds the electron, or part of it, spans 7 atoms and lies near the conduction band's edge, so the electron has gone to the band. From this start the defect doesn't localise that carrier, so this isn't counted as a charge state of its own. The carrier is taken as free, which leaves out any weaker binding.

##### Its transition levels

Only charge 0 counts as a state of its own, so no level is found.

#### The Ni-on-Fe antisite, on site Fe2

##### Charge +1

VASP printed this energy after each step of the relaxation, in eV, and then these last iterations.

```
   1 F= -.21933644E+04 E0= -.21933608E+04  d E =-.711790E-02  mag=    69.0009
   1 F= -.21935951E+04 E0= -.21935918E+04  d E =-.219360E+04  mag=    69.0029
   2 F= -.21936152E+04 E0= -.21936121E+04  d E =-.219362E+04  mag=    69.0034
   3 F= -.21936182E+04 E0= -.21936150E+04  d E =-.219362E+04  mag=    69.0025
   4 F= -.21936444E+04 E0= -.21936414E+04  d E =-.219364E+04  mag=    69.0024
   5 F= -.21936239E+04 E0= -.21936209E+04  d E =-.219362E+04  mag=    69.0022
   6 F= -.21936554E+04 E0= -.21936523E+04  d E =-.219366E+04  mag=    69.0025
   7 F= -.21936544E+04 E0= -.21936513E+04  d E =-.219365E+04  mag=    69.0019
   8 F= -.21936530E+04 E0= -.21936498E+04  d E =-.219365E+04  mag=    69.0015
   9 F= -.21936126E+04 E0= -.21936092E+04  d E =-.219361E+04  mag=    69.0008
  10 F= -.21934929E+04 E0= -.21934889E+04  d E =-.219349E+04  mag=    69.0001
  11 F= -.21936080E+04 E0= -.21936044E+04  d E =-.219361E+04  mag=    69.0002
  12 F= -.21936299E+04 E0= -.21936264E+04  d E =-.219363E+04  mag=    69.0005
  13 F= -.21934505E+04 E0= -.21934473E+04  d E =-.219345E+04  mag=    69.0029
   1 F= -.21936416E+04 E0= -.21936386E+04  d E =-.598467E-02  mag=    69.0007

       N       E                     dE             d eps       ncg     rms          rms(c)
DAV:   1    -0.219364182686E+04   -0.21936E+04   -0.12187E-02  1215   0.113E-01    0.356E-01
DAV:   2    -0.219364164749E+04    0.17937E-03   -0.77872E-04  1125   0.683E-02    0.318E-01
DAV:   3    -0.219364160042E+04    0.47064E-04   -0.23693E-04  1050   0.291E-02
   1 F= -.21936416E+04 E0= -.21936386E+04  d E =-.598467E-02  mag=    69.0007

  free  energy   TOTEN  =     -2193.64160042 eV
  energy  without entropy=    -2193.63561575  energy(sigma->0) =    -2193.63860809
```

It started from the perfect crystal's positions, with the bonds round one or two ions bent to hold the extra charge, slightly shaken. In 15 steps F fell by 0.28 eV, E0 ended at −2193.6386 eV, and the largest force ended at 0.095 eV/Å. The cell's moment is 69.00 μB, against 72.00 without the defect. The relaxation and the second sampling of k took 324 min of wall time on 60 CPU cores.

Its atoms are Fe 1 to 11, Ni 12 to 24, Zn 25 to 36 and I 37 to 108. These are the relaxed atoms nearest to the defect, and any others that moved far, with the moments that VASP found in their spheres.

| Atom | From the defect (Å) | Offset x, y, z (Å) | Moved (Å) | Moment (μB) |
|---|---|---|---|---|
| Ni20 (the defect's) | 0.00 | 0.00 0.00 0.00 | 0.06 | 1.54 |
| I95 | 2.77 | 1.94 1.18 1.58 | 0.10 | 0.14 |
| I77 | 2.77 | −1.93 −1.20 −1.59 | 0.05 | 0.13 |
| I78 | 2.78 | −0.02 2.32 −1.53 | 0.08 | 0.15 |
| I88 | 2.78 | 0.05 −2.33 1.52 | 0.12 | 0.15 |
| I90 | 2.79 | 2.00 −1.17 −1.56 | 0.08 | 0.13 |
| I76 | 2.81 | −2.01 1.18 1.58 | 0.10 | 0.13 |
| Fe8 | 3.98 | −3.98 0.01 −0.02 | 0.09 | 3.61 |
| Ni18 | 3.98 | 1.94 3.48 0.01 | 0.06 | 1.54 |
| Ni23 | 3.99 | −1.95 −3.48 0.00 | 0.08 | 1.54 |
| Fe11 | 4.01 | 4.01 −0.01 −0.01 | 0.08 | 3.62 |
| Ni12 | 4.05 | −2.05 3.49 −0.02 | 0.09 | 1.54 |
| Ni21 | 4.05 | 2.06 −3.49 −0.02 | 0.09 | 1.54 |
| I89 | 4.86 | 3.94 2.38 −1.57 | 0.06 | 0.13 |

VASP's levels round the last filled one were these, in eV.

```
 spin component 1
 k-point     1 :       0.1880    0.3950    0.5000
  band No.  band energies     occupation
    462       2.2550      1.00000
    463       2.2690      1.00000
    464       2.2772      1.00000
    465       2.3329      1.00000
    466       2.3750      0.99999
    467       2.4212      0.87033
    468       2.4531      0.12983
    469       5.8818      0.00000
    470       5.9729      0.00000
    471       5.9912      0.00000
    472       6.0606      0.00000
    473       6.0818      0.00000
 spin component 2
 k-point     1 :       0.1880    0.3950    0.5000
  band No.  band energies     occupation
    393       2.1631      1.00000
    394       2.1943      1.00000
    395       2.2044      1.00000
    396       2.2498      1.00000
    397       2.3104      1.00000
    398       2.3863      0.99984
    399       4.0823      0.00000
    400       4.1058      0.00000
    401       4.1131      0.00000
    402       4.1517      0.00000
    403       4.1596      0.00000
    404       4.1685      0.00000
```

The mean potential at the atoms differs from the perfect cell's so that +0.021 eV is added to each, and the perfect cell's highest filled level, 2.502 eV, is taken away. The shares are from VASP's projections on the atoms.

| Spin | Band | Level (eV) | Filling | Atoms spanned | Largest shares |
|---|---|---|---|---|---|
| up | 467 | −0.06 | 0.87 | 69.1 | none above 3% |
| up | 468 | −0.03 | 0.13 | 58.2 | I91 3%, I50 3%, I73 3% |
| down | 398 | −0.10 | 1.00 | 29.4 | I58 5%, I94 5%, I70 5% |
| down | 399 | 1.60 | 0.00 | 5.1 | Ni13 33%, Ni17 22%, Ni22 19% |

The orbital that holds the hole, or part of it, spans 58.2 atoms and lies near the valence band's edge, so the hole has gone to the band. From this start the defect doesn't localise that carrier, so this isn't counted as a charge state of its own. The carrier is taken as free, which leaves out any weaker binding.

##### Charge 0

VASP printed this energy after each step of the relaxation, in eV, and then these last iterations.

```
   1 F= -.21909426E+04 E0= -.21909426E+04  d E =-.357139E-24  mag=    70.0000
   1 F= -.21911950E+04 E0= -.21911950E+04  d E =-.219120E+04  mag=    70.0000
   2 F= -.21912536E+04 E0= -.21912536E+04  d E =-.219125E+04  mag=    70.0000
   3 F= -.21912567E+04 E0= -.21912567E+04  d E =-.219126E+04  mag=    70.0000
   4 F= -.21912597E+04 E0= -.21912597E+04  d E =-.219126E+04  mag=    70.0000
   5 F= -.21912614E+04 E0= -.21912614E+04  d E =-.219126E+04  mag=    70.0000
   6 F= -.21912617E+04 E0= -.21912617E+04  d E =-.219126E+04  mag=    70.0000
   1 F= -.21912627E+04 E0= -.21912627E+04  d E =-.761928E-14  mag=    70.0000

       N       E                     dE             d eps       ncg     rms          rms(c)
DAV:   1    -0.219126266689E+04   -0.21913E+04   -0.13094E-04  1095   0.267E-02    0.341E-02
DAV:   2    -0.219126267112E+04   -0.42327E-05   -0.41120E-05  1110   0.169E-02    0.270E-02
DAV:   3    -0.219126267435E+04   -0.32251E-05   -0.11029E-05  1050   0.789E-03    0.311E-02
DAV:   4    -0.219126266569E+04    0.86642E-05   -0.62885E-06  1050   0.136E-02
   1 F= -.21912627E+04 E0= -.21912627E+04  d E =-.761928E-14  mag=    70.0000

  free  energy   TOTEN  =     -2191.26266569 eV
  energy  without entropy=    -2191.26266569  energy(sigma->0) =    -2191.26266569
```

At this charge every ion could keep its nominal one. It started from PET-MAD's structure, slightly shaken. In 8 steps F fell by 0.32 eV, E0 ended at −2191.2627 eV, and the largest force ended at 0.022 eV/Å. The cell's moment is 70.00 μB, against 72.00 without the defect. The relaxation and the second sampling of k took 121 min of wall time on 60 CPU cores.

Its atoms are Fe 1 to 11, Ni 12 to 24, Zn 25 to 36 and I 37 to 108. These are the relaxed atoms nearest to the defect, and any others that moved far, with the moments that VASP found in their spheres.

| Atom | From the defect (Å) | Offset x, y, z (Å) | Moved (Å) | Moment (μB) |
|---|---|---|---|---|
| Ni20 (the defect's) | 0.00 | 0.00 0.00 0.00 | 0.02 | 1.54 |
| I95 | 2.76 | 1.92 1.19 1.58 | 0.04 | 0.14 |
| I77 | 2.76 | −1.93 −1.18 −1.59 | 0.06 | 0.14 |
| I88 | 2.77 | 0.04 −2.32 1.53 | 0.07 | 0.16 |
| I78 | 2.78 | −0.04 2.33 −1.52 | 0.08 | 0.16 |
| I90 | 2.79 | 1.99 −1.17 −1.57 | 0.07 | 0.14 |
| I76 | 2.80 | −1.99 1.18 1.57 | 0.06 | 0.14 |
| Ni23 | 3.98 | −1.95 −3.47 0.00 | 0.03 | 1.54 |
| Ni18 | 3.98 | 1.94 3.48 0.01 | 0.02 | 1.54 |
| Fe8 | 3.99 | −3.99 0.01 −0.01 | 0.02 | 3.62 |
| Fe11 | 3.99 | 3.99 0.00 0.01 | 0.02 | 3.62 |
| Ni21 | 4.04 | 2.04 −3.49 0.00 | 0.02 | 1.54 |
| Ni12 | 4.06 | −2.05 3.50 −0.01 | 0.02 | 1.54 |
| I89 | 4.86 | 3.94 2.37 −1.58 | 0.02 | 0.13 |

VASP's levels round the last filled one were these, in eV.

```
 spin component 1
 k-point     1 :       0.1880    0.3950    0.5000
  band No.  band energies     occupation
    463       2.2929      1.00000
    464       2.3049      1.00000
    465       2.3120      1.00000
    466       2.3259      1.00000
    467       2.4272      1.00000
    468       2.4950      1.00000
    469       5.8822      0.00000
    470       5.9754      0.00000
    471       6.0112      0.00000
    472       6.0799      0.00000
    473       6.1129      0.00000
    474       6.1720      0.00000
 spin component 2
 k-point     1 :       0.1880    0.3950    0.5000
  band No.  band energies     occupation
    393       2.2075      1.00000
    394       2.2133      1.00000
    395       2.2281      1.00000
    396       2.2451      1.00000
    397       2.2597      1.00000
    398       2.3068      1.00000
    399       4.1690      0.00000
    400       4.1772      0.00000
    401       4.1989      0.00000
    402       4.2203      0.00000
    403       4.2415      0.00000
    404       4.2518      0.00000
```

The mean potential at the atoms differs from the perfect cell's so that −0.003 eV is added to each, and the perfect cell's highest filled level, 2.502 eV, is taken away. The shares are from VASP's projections on the atoms.

| Spin | Band | Level (eV) | Filling | Atoms spanned | Largest shares |
|---|---|---|---|---|---|
| up | 468 | −0.01 | 1.00 | 51.1 | I67 4%, I73 3%, I74 3% |
| up | 469 | 3.38 | 0.00 | 59.3 | Zn25 3%, Zn31 3%, Zn33 3% |
| down | 398 | −0.20 | 1.00 | 43.5 | I46 4%, I82 4%, I106 4% |
| down | 399 | 1.66 | 0.00 | 7.7 | Ni13 23%, Ni22 19%, Ni21 16% |

E_defect − E_perfect = −2191.2627 − (−2193.7874) = 2.525 eV.

With the second sampling of k the same atoms gave this.

```
   1 F= -.21912095E+04 E0= -.21912095E+04  d E =-.156001E-19  mag=    70.0000
```

There the difference is −2191.2095 − (−2193.8189) = 2.609 eV. The error bar is √(0.085² + 0.001²), which is rounded to 0.09 eV.

Against the pure elements, with E_F = 0, E_f = 2.525 + (−12.580) − (−10.284) = 0.23 ± 0.09 eV. It becomes 0.23 + (−1.84) − (−1.58) = −0.03 eV when I-rich and 0.23 + (−0.35) − (−0.10) = −0.03 eV when I-poor.

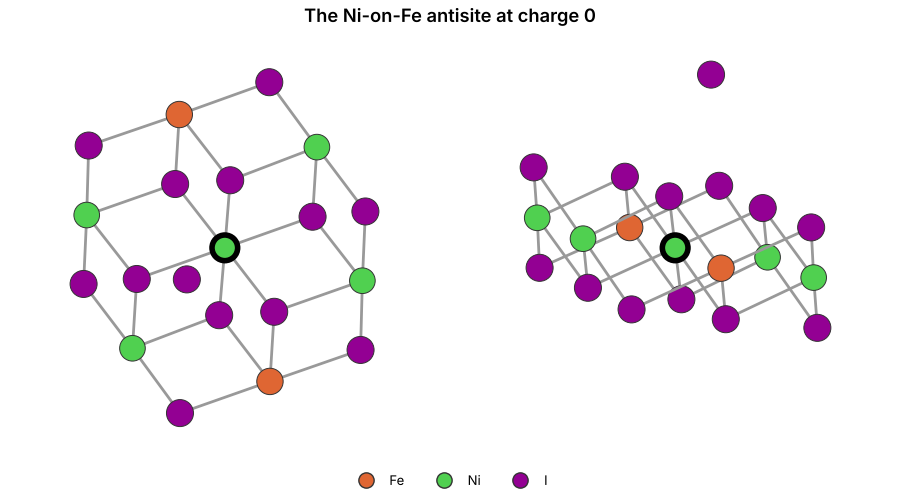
The relaxed atoms within 5.0 Å of the Ni-on-Fe antisite at charge 0, in two views. The defect's own atom has a thick black ring. No atom here has moved over 0.1 Å.

##### Charge 0, another start, from Fe4

VASP printed this energy after each step of the relaxation, in eV, and then these last iterations.

```
   1 F= -.21911692E+04 E0= -.21911692E+04  d E =-.452406E-11  mag=    70.0000
   1 F= -.21911976E+04 E0= -.21911976E+04  d E =-.219120E+04  mag=    70.0000
   2 F= -.21912095E+04 E0= -.21912095E+04  d E =-.219121E+04  mag=    70.0000
   3 F= -.21912040E+04 E0= -.21912040E+04  d E =-.219120E+04  mag=    70.0000
   4 F= -.21912074E+04 E0= -.21912074E+04  d E =-.219121E+04  mag=    70.0000
   5 F= -.21911715E+04 E0= -.21911715E+04  d E =-.219117E+04  mag=    70.0000
   6 F= -.21912153E+04 E0= -.21912153E+04  d E =-.219122E+04  mag=    70.0000
   7 F= -.21912147E+04 E0= -.21912147E+04  d E =-.219121E+04  mag=    70.0000
   8 F= -.21911999E+04 E0= -.21911999E+04  d E =-.219120E+04  mag=    70.0000
   9 F= -.21911923E+04 E0= -.21911923E+04  d E =-.219119E+04  mag=    70.0000
  10 F= -.21912025E+04 E0= -.21912025E+04  d E =-.219120E+04  mag=    70.0000
  11 F= -.21911726E+04 E0= -.21911726E+04  d E =-.219117E+04  mag=    70.0000
  12 F= -.21912162E+04 E0= -.21912162E+04  d E =-.219122E+04  mag=    70.0000
  13 F= -.21912185E+04 E0= -.21912185E+04  d E =-.219122E+04  mag=    70.0000
   1 F= -.21912192E+04 E0= -.21912192E+04  d E =-.229779E-12  mag=    70.0000

       N       E                     dE             d eps       ncg     rms          rms(c)
DAV:   1    -0.219121915693E+04   -0.21912E+04   -0.28753E-04  1005   0.660E-02    0.452E-02
DAV:   2    -0.219121917109E+04   -0.14159E-04   -0.15714E-04  1005   0.289E-02    0.349E-02
DAV:   3    -0.219121917359E+04   -0.25003E-05   -0.30135E-05  1005   0.102E-02
   1 F= -.21912192E+04 E0= -.21912192E+04  d E =-.229779E-12  mag=    70.0000

  free  energy   TOTEN  =     -2191.21917359 eV
  energy  without entropy=    -2191.21917359  energy(sigma->0) =    -2191.21917359
```

At this charge every ion could keep its nominal one. It started from PET-OMat's structure, slightly shaken. In 15 steps F fell by 0.05 eV, E0 ended at −2191.2192 eV, and the largest force ended at 0.058 eV/Å. The cell's moment is 70.00 μB, against 72.00 without the defect. The relaxation and the second sampling of k took 140 min of wall time on 60 CPU cores.

Its atoms are Fe 1 to 11, Ni 12 to 24, Zn 25 to 36 and I 37 to 108. These are the relaxed atoms nearest to the defect, and any others that moved far, with the moments that VASP found in their spheres.

| Atom | From the defect (Å) | Offset x, y, z (Å) | Moved (Å) | Moment (μB) |
|---|---|---|---|---|
| Ni20 (the defect's) | 0.00 | 0.00 0.00 0.00 | 0.01 | 1.54 |
| I90 | 2.76 | −1.95 −1.16 −1.58 | 0.05 | 0.14 |
| I100 | 2.76 | 1.95 1.16 1.57 | 0.06 | 0.14 |
| I107 | 2.78 | 0.03 −2.32 1.54 | 0.08 | 0.16 |
| I89 | 2.79 | −0.04 2.32 −1.55 | 0.08 | 0.16 |
| I95 | 2.80 | −1.97 1.19 1.58 | 0.09 | 0.14 |
| I101 | 2.80 | 1.97 −1.20 −1.58 | 0.05 | 0.14 |
| Ni21 | 3.99 | −1.95 −3.48 −0.01 | 0.03 | 1.54 |
| Ni16 | 3.99 | 1.95 3.48 0.00 | 0.02 | 1.54 |
| Fe2 | 3.99 | 3.99 −0.01 0.01 | 0.02 | 3.62 |
| Fe10 | 3.99 | −3.99 0.01 −0.01 | 0.02 | 3.62 |
| Ni18 | 4.04 | −2.04 3.49 0.02 | 0.04 | 1.54 |
| Ni14 | 4.05 | 2.04 −3.50 0.00 | 0.04 | 1.54 |
| I88 | 4.87 | −3.97 −2.35 1.55 | 0.02 | 0.13 |

VASP's levels round the last filled one were these, in eV.

```
 spin component 1
 k-point     1 :       0.1880    0.3950    0.5000
  band No.  band energies     occupation
    463       2.2925      1.00000
    464       2.3017      1.00000
    465       2.3193      1.00000
    466       2.3318      1.00000
    467       2.4438      1.00000
    468       2.5072      1.00000
    469       5.8804      0.00000
    470       5.9758      0.00000
    471       6.0119      0.00000
    472       6.0792      0.00000
    473       6.1129      0.00000
    474       6.1731      0.00000
 spin component 2
 k-point     1 :       0.1880    0.3950    0.5000
  band No.  band energies     occupation
    393       2.2077      1.00000
    394       2.2157      1.00000
    395       2.2247      1.00000
    396       2.2561      1.00000
    397       2.2581      1.00000
    398       2.3047      1.00000
    399       4.1455      0.00000
    400       4.1658      0.00000
    401       4.1858      0.00000
    402       4.2211      0.00000
    403       4.2277      0.00000
    404       4.2515      0.00000
```

The mean potential at the atoms differs from the perfect cell's so that −0.003 eV is added to each, and the perfect cell's highest filled level, 2.502 eV, is taken away. The shares are from VASP's projections on the atoms.

| Spin | Band | Level (eV) | Filling | Atoms spanned | Largest shares |
|---|---|---|---|---|---|
| up | 468 | 0.00 | 1.00 | 54.6 | I88 3%, I47 3%, I91 3% |
| up | 469 | 3.38 | 0.00 | 58.9 | Fe4 3%, Zn35 3%, Zn27 3% |
| down | 398 | −0.20 | 1.00 | 42.8 | I106 4%, I46 4%, I70 4% |
| down | 399 | 1.64 | 0.00 | 6 | Ni12 31%, Ni21 20%, Ni16 12% |

E_defect − E_perfect = −2191.2192 − (−2193.7874) = 2.568 eV.

With the second sampling of k the same atoms gave this.

```
   1 F= -.21912281E+04 E0= -.21912281E+04  d E =-.105663E-19  mag=    70.0000
```

There the difference is −2191.2281 − (−2193.8189) = 2.591 eV. The error bar is √(0.023² + 0.006²), which is rounded to 0.03 eV.

Against the pure elements, with E_F = 0, E_f = 2.568 + (−12.580) − (−10.284) = 0.27 ± 0.03 eV. It becomes 0.27 + (−1.84) − (−1.58) = 0.02 eV when I-rich and 0.27 + (−0.35) − (−0.10) = 0.02 eV when I-poor. The first start shown for this charge has a formation energy lower by 0.044 eV, and that one counts.

##### Charge −1

VASP printed this energy after each step of the relaxation, in eV, and then these last iterations.

```
   1 F= -.21865740E+04 E0= -.21865701E+04  d E =-.783120E-02  mag=    69.0000
   1 F= -.21865410E+04 E0= -.21865376E+04  d E =-.686250E-02  mag=    69.0000
   1 F= -.21868980E+04 E0= -.21868944E+04  d E =-.218690E+04  mag=    69.0000
   2 F= -.21867727E+04 E0= -.21867698E+04  d E =-.218677E+04  mag=    69.0000
   3 F= -.21869750E+04 E0= -.21869724E+04  d E =-.218697E+04  mag=    69.0000
   4 F= -.21869108E+04 E0= -.21869084E+04  d E =-.218691E+04  mag=    69.0000
   5 F= -.21870014E+04 E0= -.21869996E+04  d E =-.218700E+04  mag=    69.0000
   6 F= -.21870070E+04 E0= -.21870055E+04  d E =-.218701E+04  mag=    69.0000
   7 F= -.21870086E+04 E0= -.21870072E+04  d E =-.218701E+04  mag=    69.0000
   8 F= -.21870071E+04 E0= -.21870058E+04  d E =-.218701E+04  mag=    69.0000
   9 F= -.21870136E+04 E0= -.21870122E+04  d E =-.218701E+04  mag=    69.0000
   1 F= -.21870440E+04 E0= -.21870423E+04  d E =-.339073E-02  mag=    69.0000

       N       E                     dE             d eps       ncg     rms          rms(c)
DAV:   1    -0.218704521752E+04   -0.21870E+04   -0.14286E-02  1365   0.141E-01    0.116E+00
DAV:   2    -0.218704428638E+04    0.93114E-03   -0.18966E-03  1065   0.104E-01    0.783E-01
DAV:   3    -0.218704402217E+04    0.26421E-03   -0.11114E-03  1050   0.624E-02
   1 F= -.21870440E+04 E0= -.21870423E+04  d E =-.339073E-02  mag=    69.0000

  free  energy   TOTEN  =     -2187.04402217 eV
  energy  without entropy=    -2187.04063144  energy(sigma->0) =    -2187.04232680
```

It started from the perfect crystal's positions, with the bonds round one or two ions bent to hold the extra charge, slightly shaken. In 12 steps F fell by 0.47 eV, E0 ended at −2187.0423 eV, and the largest force ended at 0.064 eV/Å. The cell's moment is 69.00 μB, against 72.00 without the defect. The last 11 of those steps, a run of their own, took 205 min of wall time on 60 CPU cores.

Its atoms are Fe 1 to 11, Ni 12 to 24, Zn 25 to 36 and I 37 to 108. These are the relaxed atoms nearest to the defect, and any others that moved far, with the moments that VASP found in their spheres.

| Atom | From the defect (Å) | Offset x, y, z (Å) | Moved (Å) | Moment (μB) |
|---|---|---|---|---|
| Ni20 (the defect's) | 0.00 | 0.00 0.00 0.00 | 0.03 | 1.53 |
| I95 | 2.75 | 1.93 1.18 1.57 | 0.04 | 0.14 |
| I88 | 2.77 | 0.04 −2.32 1.51 | 0.08 | 0.15 |
| I77 | 2.78 | −1.94 −1.18 −1.60 | 0.06 | 0.14 |
| I78 | 2.78 | −0.03 2.31 −1.55 | 0.08 | 0.15 |
| I90 | 2.79 | 1.98 −1.18 −1.58 | 0.08 | 0.14 |
| I76 | 2.79 | −1.98 1.20 1.56 | 0.06 | 0.13 |
| Ni18 | 3.98 | 1.94 3.47 −0.01 | 0.01 | 1.54 |
| Fe8 | 3.98 | −3.98 0.02 −0.02 | 0.02 | 3.62 |
| Fe11 | 3.99 | 3.98 −0.03 0.00 | 0.02 | 3.62 |
| Ni23 | 3.99 | −1.93 −3.50 0.00 | 0.03 | 1.54 |
| Ni12 | 4.05 | −2.04 3.50 −0.02 | 0.02 | 1.47 |
| Ni21 | 4.06 | 2.04 −3.51 −0.02 | 0.03 | 1.47 |
| I89 | 4.85 | 3.94 2.35 −1.59 | 0.02 | 0.13 |

VASP's levels round the last filled one were these, in eV.

```
 spin component 1
 k-point     1 :       0.1880    0.3950    0.5000
  band No.  band energies     occupation
    463       2.3807      1.00000
    464       2.3905      1.00000
    465       2.4217      1.00000
    466       2.4395      1.00000
    467       2.5398      1.00000
    468       2.6125      1.00000
    469       5.7918      0.00000
    470       5.9176      0.00000
    471       5.9557      0.00000
    472       6.0123      0.00000
    473       6.0265      0.00000
    474       6.1533      0.00000
 spin component 2
 k-point     1 :       0.1880    0.3950    0.5000
  band No.  band energies     occupation
    394       2.2703      1.00000
    395       2.3042      1.00000
    396       2.3259      1.00000
    397       2.3458      1.00000
    398       2.3589      1.00000
    399       4.2054      0.93955
    400       4.2493      0.06040
    401       4.2827      0.00005
    402       4.2980      0.00000
    403       4.3221      0.00000
    404       4.3495      0.00000
    405       4.3599      0.00000
```

The mean potential at the atoms differs from the perfect cell's so that −0.041 eV is added to each, and the perfect cell's highest filled level, 2.502 eV, is taken away. The shares are from VASP's projections on the atoms.

| Spin | Band | Level (eV) | Filling | Atoms spanned | Largest shares |
|---|---|---|---|---|---|
| up | 468 | 0.07 | 1.00 | 49.9 | I59 4%, I83 4%, I107 4% |
| up | 469 | 3.25 | 0.00 | 38.5 | Zn25 4%, Zn29 4%, Zn33 4% |
| down | 399 | 1.66 | 0.94 | 8.2 | Ni13 18%, Ni17 16%, Ni12 14% |
| down | 400 | 1.71 | 0.06 | 10.8 | Ni12 16%, Ni17 13%, Ni16 13% |

The orbital that holds the electron, or part of it, spans 8.2 atoms and lies near the conduction band's edge, so the electron has gone to the band. From this start the defect doesn't localise that carrier, so this isn't counted as a charge state of its own. The carrier is taken as free, which leaves out any weaker binding.

##### Its transition levels

Only charge 0 counts as a state of its own, so no level is found.

#### The I vacancy, on site I24

##### Charge +1, from I13

VASP printed this energy after each step of the relaxation, in eV, and then these last iterations.

```
   1 F= -.21704404E+04 E0= -.21704404E+04  d E =-.327899E-18  mag=    72.0000
   1 F= -.21708345E+04 E0= -.21708345E+04  d E =-.217083E+04  mag=    72.0000
   2 F= -.21708959E+04 E0= -.21708959E+04  d E =-.217090E+04  mag=    72.0000
   3 F= -.21709492E+04 E0= -.21709492E+04  d E =-.217095E+04  mag=    72.0000
   4 F= -.21709534E+04 E0= -.21709534E+04  d E =-.217095E+04  mag=    72.0000
   5 F= -.21709435E+04 E0= -.21709435E+04  d E =-.217094E+04  mag=    72.0000
   6 F= -.21709250E+04 E0= -.21709250E+04  d E =-.217093E+04  mag=    72.0000
   7 F= -.21709558E+04 E0= -.21709558E+04  d E =-.217096E+04  mag=    72.0000
   8 F= -.21709563E+04 E0= -.21709563E+04  d E =-.217096E+04  mag=    72.0000
   9 F= -.21709658E+04 E0= -.21709658E+04  d E =-.217097E+04  mag=    72.0000
  10 F= -.21709426E+04 E0= -.21709426E+04  d E =-.217094E+04  mag=    72.0000
  11 F= -.21709656E+04 E0= -.21709656E+04  d E =-.217097E+04  mag=    72.0000
  12 F= -.21709689E+04 E0= -.21709689E+04  d E =-.217097E+04  mag=    72.0000
  13 F= -.21709635E+04 E0= -.21709635E+04  d E =-.217096E+04  mag=    72.0000
  14 F= -.21705553E+04 E0= -.21705553E+04  d E =-.217056E+04  mag=    72.0000
  15 F= -.21709267E+04 E0= -.21709267E+04  d E =-.217093E+04  mag=    72.0000
  16 F= -.21709506E+04 E0= -.21709506E+04  d E =-.217095E+04  mag=    72.0000
   1 F= -.21709673E+04 E0= -.21709673E+04  d E =-.199568E-13  mag=    72.0000

       N       E                     dE             d eps       ncg     rms          rms(c)
DAV:   1    -0.217096726696E+04   -0.21710E+04   -0.15161E-03  1125   0.699E-02    0.815E-02
DAV:   2    -0.217096729479E+04   -0.27825E-04   -0.30387E-04  1095   0.398E-02    0.604E-02
DAV:   3    -0.217096730308E+04   -0.82960E-05   -0.79740E-05  1050   0.155E-02
   1 F= -.21709673E+04 E0= -.21709673E+04  d E =-.199568E-13  mag=    72.0000

  free  energy   TOTEN  =     -2170.96730308 eV
  energy  without entropy=    -2170.96730308  energy(sigma->0) =    -2170.96730308
```

At this charge every ion could keep its nominal one. It started from the perfect crystal's positions, slightly shaken. In 18 steps F fell by 0.53 eV, E0 ended at −2170.9673 eV, and the largest force ended at 0.056 eV/Å. The cell's moment is 72.00 μB, against 72.00 without the defect. The relaxation and the second sampling of k took 181 min of wall time on 60 CPU cores.

Its atoms are Fe 1 to 12, Ni 13 to 24, Zn 25 to 36 and I 37 to 107. These are the relaxed atoms nearest to the defect, and any others that moved far, with the moments that VASP found in their spheres.

| Atom | From the defect (Å) | Offset x, y, z (Å) | Moved (Å) | Moment (μB) |
|---|---|---|---|---|
| Fe11 | 3.03 | 2.15 1.32 −1.69 | 0.24 | 3.62 |
| Ni24 | 3.07 | 0.00 −2.56 −1.70 | 0.28 | 1.55 |
| Fe9 | 3.10 | −2.25 1.30 −1.69 | 0.25 | 3.62 |
| I50 | 3.79 | 1.93 −1.13 −3.06 | 0.14 | 0.14 |
| I102 | 3.80 | −1.94 −1.16 −3.06 | 0.10 | 0.13 |
| I62 | 3.87 | −0.08 2.31 −3.10 | 0.14 | 0.11 |
| I48 | 3.93 | 3.93 0.00 0.05 | 0.07 | 0.12 |
| I107 | 3.93 | −1.95 −3.42 −0.01 | 0.05 | 0.14 |
| I37 | 3.96 | 1.97 −3.43 −0.05 | 0.05 | 0.14 |
| I84 | 3.96 | 1.89 3.48 0.01 | 0.10 | 0.14 |
| I96 | 3.96 | −3.96 0.02 0.03 | 0.05 | 0.12 |
| I98 | 3.99 | 0.08 −2.21 3.32 | 0.09 | 0.00 |
| I87 | 4.06 | −1.94 1.27 3.33 | 0.06 | 0.00 |
| I61 | 4.16 | −2.12 3.58 −0.05 | 0.04 | 0.14 |

VASP's levels round the last filled one were these, in eV.

```
 spin component 1
 k-point     1 :       0.1880    0.3950    0.5000
  band No.  band energies     occupation
    459       2.2754      1.00000
    460       2.2904      1.00000
    461       2.3103      1.00000
    462       2.3130      1.00000
    463       2.3624      1.00000
    464       2.4878      1.00000
    465       5.3797      0.00000
    466       5.6934      0.00000
    467       5.8237      0.00000
    468       5.9530      0.00000
    469       5.9958      0.00000
    470       6.0804      0.00000
 spin component 2
 k-point     1 :       0.1880    0.3950    0.5000
  band No.  band energies     occupation
    387       2.1909      1.00000
    388       2.2400      1.00000
    389       2.2636      1.00000
    390       2.2810      1.00000
    391       2.2938      1.00000
    392       2.3545      1.00000
    393       3.4259      0.00000
    394       3.6637      0.00000
    395       3.7700      0.00000
    396       3.8101      0.00000
    397       3.8464      0.00000
    398       3.8709      0.00000
```

The mean potential at the atoms differs from the perfect cell's so that +0.109 eV is added to each, and the perfect cell's highest filled level, 2.502 eV, is taken away. The shares are from VASP's projections on the atoms.

| Spin | Band | Level (eV) | Filling | Atoms spanned | Largest shares |
|---|---|---|---|---|---|
| up | 464 | 0.09 | 1.00 | 32.2 | I54 4%, I41 4%, I65 4% |
| up | 465 | 2.99 | 0.00 | 18.4 | Fe11 11%, Fe9 8%, Ni18 7% |
| down | 392 | −0.04 | 1.00 | 27.3 | I93 6%, I81 6%, I57 6% |
| down | 393 | 1.03 | 0.00 | 1.5 | Ni24 82%, I43 5%, Fe11 3% |
| down | 394 | 1.27 | 0.00 | 2.4 | Ni24 63%, Ni20 8%, Fe11 5% |
| down | 395 | 1.38 | 0.00 | 4.3 | Ni14 34%, Ni18 30%, Ni22 15% |
| down | 396 | 1.42 | 0.00 | 6.4 | Ni14 25%, Ni18 23%, Ni22 12% |
| down | 397 | 1.45 | 0.00 | 6.3 | Ni20 29%, Ni16 20%, Ni14 13% |
| down | 398 | 1.48 | 0.00 | 5.4 | Ni22 32%, Ni18 21%, Ni14 17% |

VASP's potentials at the atoms were these, in eV.

```
       1 -52.3275       2 -51.9166       3 -52.3285       4 -51.8999       5 -52.3406
       6 -51.9198       7 -52.3789       8 -51.8983       9 -52.5140      10 -51.9219
      11 -52.5893      12 -51.8975      13 -94.5185      14 -94.9741      15 -94.5047
      16 -94.9253      17 -94.5085      18 -94.9641      19 -94.5108      20 -94.9550
      21 -94.5234      22 -94.9197      23 -94.5032      24 -95.1897      25 -41.5314
      26 -41.4866      27 -41.5342      28 -41.4746      29 -41.5286      30 -41.4809
      31 -41.5347      32 -41.4789      33 -41.5305      34 -41.4812      35 -41.5328
      36 -41.4724      37 -97.9744      38 -97.8914      39 -97.4049      40 -97.4918
      41 -97.4306      42 -97.4686      43 -98.0753      44 -97.3057      45 -97.3948
      46 -97.4170      47 -97.5089      48 -97.9613      49 -97.8830      50 -98.1895
      51 -97.3982      52 -97.5197      53 -97.4521      54 -97.4515      55 -97.8713
      56 -97.3142      57 -97.3854      58 -97.3988      59 -97.4708      60 -97.8983
      61 -97.9230      62 -98.1248      63 -97.3980      64 -97.4849      65 -97.4288
      66 -97.4666      67 -97.9997      68 -97.3060      69 -97.3891      70 -97.4050
      71 -97.5154      72 -97.8925      73 -97.8745      74 -97.8547      75 -97.3947
      76 -97.5193      77 -97.4534      78 -97.4544      79 -97.8812      80 -97.3066
      81 -97.3968      82 -97.4034      83 -97.4683      84 -98.0360      85 -97.8624
      86 -97.8576      87 -97.4194      88 -97.4875      89 -97.4290      90 -97.4673
      91 -97.9167      92 -97.3016      93 -97.4040      94 -97.4042      95 -97.5051
      96 -97.9682      97 -97.8829      98 -97.4173      99 -97.5223     100 -97.4471
     101 -97.4523     102 -98.1088     103 -97.3062     104 -97.3951     105 -97.3756
     106 -97.4732     107 -97.9509
```

The point-charge model gives +0.142 eV for the images. Beyond 6.89 Å the 67 far atoms' potentials differ from the model's by +0.091 V, with a scatter of 0.110 V. So E_corr = 0.142 − (+1)(0.091) = +0.051 eV.

E_defect − E_perfect = −2170.9673 − (−2193.7874) = 22.820 eV.

With the second sampling of k the same atoms gave this.

```
   1 F= -.21709326E+04 E0= -.21709326E+04  d E =-.128261E-14  mag=    72.0000
```

There the difference is −2170.9326 − (−2193.8189) = 22.886 eV. The error bar is √(0.066² + 0.110² + 0.008²), which is rounded to 0.13 eV.

Against the pure elements, with E_F = 0, E_f = 22.820 + (0.051) + (−24.341) + (+1)(2.486) = 1.02 ± 0.13 eV. It becomes 1.02 + (0.01) = 1.03 eV when I-rich and 1.02 + (−0.73) = 0.29 eV when I-poor.

##### Charge +1, another start

VASP printed this energy after each step of the relaxation, in eV, and then these last iterations.

```
   1 F= -.21701960E+04 E0= -.21701960E+04  d E =-.300950E-19  mag=    72.0000
   1 F= -.21707046E+04 E0= -.21707046E+04  d E =-.217070E+04  mag=    72.0000
   2 F= -.21707770E+04 E0= -.21707770E+04  d E =-.217078E+04  mag=    72.0000
   3 F= -.21708428E+04 E0= -.21708428E+04  d E =-.217084E+04  mag=    72.0000
   4 F= -.21708467E+04 E0= -.21708467E+04  d E =-.217085E+04  mag=    72.0000
   5 F= -.21708545E+04 E0= -.21708545E+04  d E =-.217085E+04  mag=    72.0000
   1 F= -.21708658E+04 E0= -.21708658E+04  d E =-.202646E-15  mag=    72.0000
   1 F= -.21708747E+04 E0= -.21708747E+04  d E =-.245660E-11  mag=    72.0000
   1 F= -.21706300E+04 E0= -.21706300E+04  d E =-.174202E-13  mag=    72.0000
   1 F= -.21709256E+04 E0= -.21709256E+04  d E =-.184669E-24  mag=    72.0000
   1 F= -.21709320E+04 E0= -.21709320E+04  d E =-.395608E-12  mag=    72.0000
   1 F= -.21708031E+04 E0= -.21708031E+04  d E =-.587484E-14  mag=    72.0000
   1 F= -.21709292E+04 E0= -.21709292E+04  d E =-.409089E-12  mag=    72.0000
   1 F= -.21709351E+04 E0= -.21709351E+04  d E =-.235745E-11  mag=    72.0000
   1 F= -.21703474E+04 E0= -.21703474E+04  d E =-.250913E-14  mag=    72.0000
   1 F= -.21709313E+04 E0= -.21709313E+04  d E =-.802951E-16  mag=    72.0000
   1 F= -.21709287E+04 E0= -.21709287E+04  d E =-.217093E+04  mag=    72.0000
   2 F= -.21709295E+04 E0= -.21709295E+04  d E =-.217093E+04  mag=    72.0000
   3 F= -.21709322E+04 E0= -.21709322E+04  d E =-.217093E+04  mag=    72.0000
   4 F= -.21709329E+04 E0= -.21709329E+04  d E =-.217093E+04  mag=    72.0000
   1 F= -.21709342E+04 E0= -.21709342E+04  d E =-.368469E-15  mag=    72.0000

       N       E                     dE             d eps       ncg     rms          rms(c)
DAV:   1    -0.217093419263E+04   -0.21709E+04   -0.40706E-04  1050   0.111E-01    0.786E-02
DAV:   2    -0.217093421817E+04   -0.25544E-04   -0.31263E-04  1005   0.345E-02    0.550E-02
DAV:   3    -0.217093422227E+04   -0.41045E-05   -0.60988E-05  1005   0.139E-02
   1 F= -.21709342E+04 E0= -.21709342E+04  d E =-.368469E-15  mag=    72.0000

  free  energy   TOTEN  =     -2170.93422227 eV
  energy  without entropy=    -2170.93422227  energy(sigma->0) =    -2170.93422227
```

At this charge every ion could keep its nominal one. It started from the perfect crystal's positions, slightly shaken. In 21 steps F fell by 0.74 eV, E0 ended at −2170.9342 eV, and the largest force ended at 0.026 eV/Å. The cell's moment is 72.00 μB, against 72.00 without the defect. The last 6 of those steps, a run of their own, took 205 min of wall time on 60 CPU cores.

Its atoms are Fe 1 to 12, Ni 13 to 24, Zn 25 to 36 and I 37 to 107. These are the relaxed atoms nearest to the defect, and any others that moved far, with the moments that VASP found in their spheres.

| Atom | From the defect (Å) | Offset x, y, z (Å) | Moved (Å) | Moment (μB) |
|---|---|---|---|---|
| Ni22 | 3.03 | −2.18 1.26 −1.69 | 0.25 | 1.54 |
| Ni24 | 3.06 | 2.23 1.25 −1.67 | 0.28 | 1.55 |
| Fe3 | 3.10 | 0.07 −2.59 −1.70 | 0.24 | 3.62 |
| I103 | 3.74 | 0.02 2.19 −3.03 | 0.12 | 0.12 |
| I86 | 3.80 | −1.92 −1.11 −3.08 | 0.13 | 0.12 |
| I43 | 3.82 | 1.99 −1.12 −3.06 | 0.14 | 0.11 |
| I96 | 3.91 | −1.99 3.37 0.04 | 0.06 | 0.12 |
| I85 | 3.93 | −3.93 0.06 −0.02 | 0.08 | 0.14 |
| I97 | 3.93 | 2.02 3.37 0.02 | 0.05 | 0.12 |
| I49 | 3.96 | −1.82 −3.51 0.04 | 0.10 | 0.12 |
| I37 | 4.01 | 4.01 0.03 −0.02 | 0.04 | 0.14 |
| I99 | 4.11 | 2.02 1.14 3.40 | 0.04 | 0.00 |
| I72 | 4.15 | 2.09 −3.59 0.04 | 0.02 | 0.12 |
| Fe1 | 4.84 | −3.93 −2.36 −1.54 | 0.04 | 3.62 |

VASP's levels round the last filled one were these, in eV.

```
 spin component 1
 k-point     1 :       0.1880    0.3950    0.5000
  band No.  band energies     occupation
    459       2.2729      1.00000
    460       2.2914      1.00000
    461       2.3104      1.00000
    462       2.3137      1.00000
    463       2.3632      1.00000
    464       2.4910      1.00000
    465       5.4255      0.00000
    466       5.7158      0.00000
    467       5.7992      0.00000
    468       5.9842      0.00000
    469       6.0255      0.00000
    470       6.0832      0.00000
 spin component 2
 k-point     1 :       0.1880    0.3950    0.5000
  band No.  band energies     occupation
    387       2.1836      1.00000
    388       2.2298      1.00000
    389       2.2597      1.00000
    390       2.2825      1.00000
    391       2.2890      1.00000
    392       2.3540      1.00000
    393       3.3041      0.00000
    394       3.5318      0.00000
    395       3.6523      0.00000
    396       3.7622      0.00000
    397       3.8432      0.00000
    398       3.8724      0.00000
```

The mean potential at the atoms differs from the perfect cell's so that +0.108 eV is added to each, and the perfect cell's highest filled level, 2.502 eV, is taken away. The shares are from VASP's projections on the atoms.

| Spin | Band | Level (eV) | Filling | Atoms spanned | Largest shares |
|---|---|---|---|---|---|
| up | 464 | 0.10 | 1.00 | 32.2 | I54 4%, I102 4%, I89 4% |
| up | 465 | 3.03 | 0.00 | 18 | Fe3 12%, Fe1 8%, Fe9 8% |
| down | 392 | −0.04 | 1.00 | 27.3 | I57 6%, I93 6%, I69 6% |
| down | 393 | 0.91 | 0.00 | 2.7 | Ni24 54%, Ni22 29%, I50 3% |
| down | 394 | 1.14 | 0.00 | 3 | Ni22 45%, Ni24 35%, I98 3% |
| down | 395 | 1.26 | 0.00 | 4.1 | Ni24 37%, Ni22 32%, Fe3 4% |
| down | 396 | 1.37 | 0.00 | 5.7 | Ni22 35%, Ni24 17%, Ni20 9% |
| down | 397 | 1.45 | 0.00 | 3.8 | Ni16 42%, Ni20 28%, Ni22 4% |
| down | 398 | 1.48 | 0.00 | 3.4 | Ni14 40%, Ni18 37% |

VASP's potentials at the atoms were these, in eV.

```
       1 -52.3424       2 -51.9220       3 -52.5243       4 -51.9041       5 -52.3345
       6 -51.9239       7 -52.3359       8 -51.9023       9 -52.3432      10 -51.9237
      11 -52.3365      12 -51.8992      13 -94.5169      14 -94.9336      15 -94.5001
      16 -94.9641      17 -94.5182      18 -94.9067      19 -94.5029      20 -94.9418
      21 -94.5157      22 -95.1530      23 -94.5046      24 -95.2145      25 -41.5374
      26 -41.4849      27 -41.5412      28 -41.4824      29 -41.5367      30 -41.4824
      31 -41.5374      32 -41.4814      33 -41.5460      34 -41.4816      35 -41.5332
      36 -41.4846      37 -97.9557      38 -97.8770      39 -97.4106      40 -97.4836
      41 -97.4261      42 -97.4689      43 -98.1379      44 -97.3030      45 -97.4052
      46 -97.4141      47 -97.5011      48 -97.8866      49 -97.9683      50 -98.0069
      51 -97.4025      52 -97.5204      53 -97.4511      54 -97.4516      55 -97.8811
      56 -97.3052      57 -97.3986      58 -97.4134      59 -97.4568      60 -97.8462
      61 -97.8689      62 -97.8703      63 -97.4178      64 -97.4813      65 -97.4260
      66 -97.4707      67 -97.8985      68 -97.3009      69 -97.4004      70 -97.4089
      71 -97.5010      72 -97.9127      73 -97.9049      74 -97.9860      75 -97.3989
      76 -97.5210      77 -97.4518      78 -97.4479      79 -97.8646      80 -97.3083
      81 -97.3994      82 -97.4095      83 -97.4579      84 -97.8403      85 -97.9406
      86 -98.1171      87 -97.4261      88 -97.4807      89 -97.4200      90 -97.4722
      91 -97.9033      92 -97.3029      93 -97.3980      94 -97.4095      95 -97.4960
      96 -97.9733      97 -98.0067      98 -98.0263      99 -97.4175     100 -97.5182
     101 -97.4533     102 -97.4463     103 -98.0902     104 -97.3059     105 -97.4022
     106 -97.4170     107 -97.4658
```

The point-charge model gives +0.142 eV for the images. Beyond 6.89 Å the 68 far atoms' potentials differ from the model's by +0.101 V, with a scatter of 0.108 V. So E_corr = 0.142 − (+1)(0.101) = +0.042 eV.

E_defect − E_perfect = −2170.9342 − (−2193.7874) = 22.853 eV.

The error bar lacks the part for the sampling of k, which wasn't measured. The error bar is √(0.000² + 0.108² + 0.004²), which is rounded to 0.11 eV.

Against the pure elements, with E_F = 0, E_f = 22.853 + (0.042) + (−24.341) + (+1)(2.486) = 1.04 ± 0.11 eV. It becomes 1.04 + (0.01) = 1.05 eV when I-rich and 1.04 + (−0.73) = 0.31 eV when I-poor. The first start shown for this charge has a formation energy lower by 0.024 eV, and that one counts.

##### Charge 0, from I13

VASP printed this energy after each step of the relaxation, in eV, and then these last iterations.

```
   1 F= -.21671600E+04 E0= -.21671600E+04  d E =-.235602E-16  mag=    71.0000
   1 F= -.21673606E+04 E0= -.21673606E+04  d E =-.216736E+04  mag=    71.0000
   2 F= -.21673819E+04 E0= -.21673819E+04  d E =-.216738E+04  mag=    71.0000
   3 F= -.21674077E+04 E0= -.21674077E+04  d E =-.216741E+04  mag=    71.0000
   4 F= -.21674118E+04 E0= -.21674118E+04  d E =-.216741E+04  mag=    71.0000
   1 F= -.21674143E+04 E0= -.21674143E+04  d E =-.105297E-16  mag=    71.0000

       N       E                     dE             d eps       ncg     rms          rms(c)
DAV:   1    -0.216741431993E+04   -0.21674E+04   -0.29278E-04  1305   0.375E-02    0.433E-02
DAV:   2    -0.216741432714E+04   -0.72088E-05   -0.78481E-05  1065   0.224E-02    0.429E-02
DAV:   3    -0.216741432894E+04   -0.18000E-05   -0.23126E-05  1050   0.104E-02    0.522E-02
DAV:   4    -0.216741432699E+04    0.19514E-05   -0.94170E-06  1050   0.128E-02
   1 F= -.21674143E+04 E0= -.21674143E+04  d E =-.105297E-16  mag=    71.0000

  free  energy   TOTEN  =     -2167.41432699 eV
  energy  without entropy=    -2167.41432699  energy(sigma->0) =    -2167.41432699
```

It has 1 electron more than the nominal charges would give. It started from PET-OMat's structure, with the bonds round one or two ions bent to hold the extra charge, slightly shaken. In 6 steps F fell by 0.25 eV, E0 ended at −2167.4143 eV, and the largest force ended at 0.037 eV/Å. The cell's moment is 71.00 μB, against 72.00 without the defect. The relaxation took 205 min of wall time on 60 CPU cores.

Its atoms are Fe 1 to 12, Ni 13 to 24, Zn 25 to 36 and I 37 to 107. These are the relaxed atoms nearest to the defect, and any others that moved far, with the moments that VASP found in their spheres.

| Atom | From the defect (Å) | Offset x, y, z (Å) | Moved (Å) | Moment (μB) |
|---|---|---|---|---|
| Fe11 | 3.01 | 2.12 1.27 −1.72 | 0.22 | 3.60 |
| Ni24 | 3.10 | 0.01 −2.57 −1.74 | 0.31 | 1.06 |
| Fe9 | 3.11 | −2.25 1.27 −1.73 | 0.26 | 3.61 |
| I50 | 3.78 | 1.93 −1.13 −3.05 | 0.15 | 0.11 |
| I102 | 3.82 | −1.96 −1.13 −3.07 | 0.09 | 0.11 |
| I62 | 3.90 | −0.08 2.34 −3.12 | 0.11 | 0.10 |
| I107 | 3.93 | −1.97 −3.40 −0.01 | 0.03 | 0.10 |
| I48 | 3.94 | 3.94 0.02 0.04 | 0.07 | 0.11 |
| I84 | 3.94 | 1.88 3.47 0.00 | 0.11 | 0.13 |
| I37 | 3.99 | 2.02 −3.44 −0.04 | 0.02 | 0.11 |
| I98 | 4.00 | 0.09 −2.22 3.33 | 0.08 | 0.00 |
| I96 | 4.00 | −4.00 0.02 0.03 | 0.02 | 0.11 |
| I87 | 4.06 | −1.94 1.26 3.34 | 0.05 | 0.00 |
| I61 | 4.11 | −2.11 3.52 −0.06 | 0.08 | 0.14 |

VASP's levels round the last filled one were these, in eV.

```
 spin component 1
 k-point     1 :       0.1880    0.3950    0.5000
  band No.  band energies     occupation
    459       2.2096      1.00000
    460       2.2638      1.00000
    461       2.3225      1.00000
    462       2.3739      1.00000
    463       2.4324      1.00000
    464       2.7054      1.00000
    465       5.7076      0.00000
    466       5.8333      0.00000
    467       5.9040      0.00000
    468       5.9803      0.00000
    469       6.0113      0.00000
    470       6.0430      0.00000
 spin component 2
 k-point     1 :       0.1880    0.3950    0.5000
  band No.  band energies     occupation
    388       2.1522      1.00000
    389       2.1711      1.00000
    390       2.1950      1.00000
    391       2.4467      1.00000
    392       2.8507      1.00000
    393       3.7187      1.00000
    394       4.0731      0.00000
    395       4.0859      0.00000
    396       4.0983      0.00000
    397       4.1164      0.00000
    398       4.1319      0.00000
    399       4.1538      0.00000
```

The mean potential at the atoms differs from the perfect cell's so that +0.073 eV is added to each, and the perfect cell's highest filled level, 2.502 eV, is taken away. The shares are from VASP's projections on the atoms.

| Spin | Band | Level (eV) | Filling | Atoms spanned | Largest shares |
|---|---|---|---|---|---|
| up | 464 | 0.28 | 1.00 | 2.7 | Ni24 58%, I43 13%, I107 8% |
| up | 465 | 3.28 | 0.00 | 38.9 | Fe11 7%, Ni18 7%, Ni22 5% |
| down | 392 | 0.42 | 1.00 | 1.2 | Ni24 90% |
| down | 393 | 1.29 | 1.00 | 1.6 | Ni24 79%, I43 4%, Fe11 4% |
| down | 394 | 1.64 | 0.00 | 8.4 | Ni20 25%, Ni16 18%, Ni19 9% |

E_defect − E_perfect = −2167.4143 − (−2193.7874) = 26.373 eV.

The error bar lacks the part for the sampling of k, which wasn't measured. The error bar is √(0.000² + 0.002²), which is rounded to 0.01 eV.

Against the pure elements, with E_F = 0, E_f = 26.373 + (−24.341) = 2.03 ± 0.01 eV. It becomes 2.03 + (0.01) = 2.04 eV when I-rich and 2.03 + (−0.73) = 1.30 eV when I-poor.

##### Charge 0, another start

VASP printed this energy after each step of the relaxation, in eV, and then these last iterations.

```
   1 F= -.21667618E+04 E0= -.21667618E+04  d E =-.663513E-22  mag=    70.9998
   1 F= -.21669259E+04 E0= -.21669259E+04  d E =-.216693E+04  mag=    70.7004
   2 F= -.21670315E+04 E0= -.21670315E+04  d E =-.216703E+04  mag=    70.9966
   3 F= -.21670420E+04 E0= -.21670420E+04  d E =-.216704E+04  mag=    71.0243
   4 F= -.21671354E+04 E0= -.21671354E+04  d E =-.216714E+04  mag=    70.9996
   5 F= -.21671477E+04 E0= -.21671477E+04  d E =-.216715E+04  mag=    70.9999
   6 F= -.21671517E+04 E0= -.21671517E+04  d E =-.216715E+04  mag=    71.0002
   7 F= -.21671672E+04 E0= -.21671672E+04  d E =-.216717E+04  mag=    71.0001
   8 F= -.21671982E+04 E0= -.21671982E+04  d E =-.216720E+04  mag=    71.0000
   9 F= -.21671941E+04 E0= -.21671941E+04  d E =-.216719E+04  mag=    71.0002
  10 F= -.21671571E+04 E0= -.21671571E+04  d E =-.216716E+04  mag=    71.0006
  11 F= -.21671431E+04 E0= -.21671431E+04  d E =-.216714E+04  mag=    70.9999
  12 F= -.21671352E+04 E0= -.21671352E+04  d E =-.216714E+04  mag=    70.9999
  13 F= -.21671317E+04 E0= -.21671317E+04  d E =-.216713E+04  mag=    71.0000
   1 F= -.21671429E+04 E0= -.21671429E+04  d E =-.278951E-14  mag=    71.0000
   1 F= -.21671539E+04 E0= -.21671539E+04  d E =-.121655E-13  mag=    71.0000

       N       E                     dE             d eps       ncg     rms          rms(c)
...
DAV:  31    -0.216716268219E+04    0.49265E-02   -0.29515E-03  2115   0.233E-01    0.415E-01
DAV:  32    -0.216715927158E+04    0.34106E-02   -0.35521E-03  2370   0.205E-01    0.428E-01
DAV:  33    -0.216715358870E+04    0.56829E-02   -0.45411E-03  2385   0.284E-01    0.455E-01
DAV:  34    -0.216715237827E+04    0.12104E-02   -0.31455E-03  2265   0.163E-01    0.448E-01
DAV:  35    -0.216715366341E+04   -0.12851E-02   -0.47312E-04  1380   0.575E-02    0.431E-01
DAV:  36    -0.216715386830E+04   -0.20489E-03   -0.41895E-05  1095   0.187E-02
   1 F= -.21671539E+04 E0= -.21671539E+04  d E =-.121655E-13  mag=    71.0000

  free  energy   TOTEN  =     -2167.15386830 eV
  energy  without entropy=    -2167.15386830  energy(sigma->0) =    -2167.15386830
```

It has 1 electron more than the nominal charges would give. It started from PET-MAD's structure, with the bonds round one or two ions bent to hold the extra charge, slightly shaken. In 16 steps F fell by 0.39 eV, E0 ended at −2167.1539 eV, and the largest force ended at 0.095 eV/Å. The cell's moment is 71.00 μB, against 72.00 without the defect. The relaxation and the second sampling of k took 95 min of wall time on 60 CPU cores.

Its atoms are Fe 1 to 12, Ni 13 to 24, Zn 25 to 36 and I 37 to 107. These are the relaxed atoms nearest to the defect, and any others that moved far, with the moments that VASP found in their spheres.

| Atom | From the defect (Å) | Offset x, y, z (Å) | Moved (Å) | Moment (μB) |
|---|---|---|---|---|
| Ni24 | 3.02 | 2.16 1.24 −1.71 | 0.24 | 1.31 |
| Ni22 | 3.04 | −2.15 1.27 −1.73 | 0.26 | 1.33 |
| Fe3 | 3.15 | 0.09 −2.61 −1.75 | 0.29 | 3.62 |
| I103 | 3.75 | 0.01 2.20 −3.04 | 0.11 | 0.11 |
| I86 | 3.81 | −1.90 −1.14 −3.09 | 0.11 | 0.09 |
| I43 | 3.87 | 2.01 −1.17 −3.09 | 0.08 | 0.08 |
| I85 | 3.91 | −3.91 0.04 −0.03 | 0.08 | 0.12 |
| I97 | 3.93 | 1.98 3.39 0.02 | 0.03 | 0.09 |
| I96 | 3.96 | −2.02 3.41 0.05 | 0.02 | 0.09 |
| I49 | 3.97 | −1.84 −3.51 0.02 | 0.08 | 0.10 |
| I37 | 4.00 | 4.00 0.00 −0.02 | 0.02 | 0.12 |
| I99 | 4.11 | 2.05 1.14 3.38 | 0.03 | 0.00 |
| I72 | 4.14 | 2.04 −3.60 0.03 | 0.06 | 0.11 |
| Fe1 | 4.83 | −3.93 −2.35 −1.55 | 0.04 | 3.62 |

VASP's levels round the last filled one were these, in eV.

```
 spin component 1
 k-point     1 :       0.1880    0.3950    0.5000
  band No.  band energies     occupation
    459       2.2224      1.00000
    460       2.2641      1.00000
    461       2.2778      1.00000
    462       2.3253      1.00000
    463       2.3651      1.00000
    464       2.4262      1.00000
    465       5.7705      0.00000
    466       5.8382      0.00000
    467       5.8958      0.00000
    468       5.9372      0.00000
    469       6.0126      0.00000
    470       6.0641      0.00000
 spin component 2
 k-point     1 :       0.1880    0.3950    0.5000
  band No.  band energies     occupation
    388       2.1326      1.00000
    389       2.1424      1.00000
    390       2.1582      1.00000
    391       2.1714      1.00000
    392       2.1977      1.00000
    393       3.5593      1.00000
    394       3.8962      0.00000
    395       4.0087      0.00000
    396       4.0241      0.00000
    397       4.0344      0.00000
    398       4.0549      0.00000
    399       4.0911      0.00000
```

The mean potential at the atoms differs from the perfect cell's so that +0.076 eV is added to each, and the perfect cell's highest filled level, 2.502 eV, is taken away. The shares are from VASP's projections on the atoms.

| Spin | Band | Level (eV) | Filling | Atoms spanned | Largest shares |
|---|---|---|---|---|---|
| up | 464 | 0.00 | 1.00 | 46.3 | I86 6%, I103 5%, I85 3% |
| up | 465 | 3.34 | 0.00 | 60.8 | Fe3 6%, Zn27 3%, Zn31 3% |
| down | 393 | 1.13 | 1.00 | 2.9 | Ni24 43%, Ni22 40% |
| down | 394 | 1.47 | 0.00 | 3.7 | Ni22 37%, Ni24 35%, Ni20 5% |

E_defect − E_perfect = −2167.1539 − (−2193.7874) = 26.633 eV.

With the second sampling of k the same atoms gave this.

```
   1 F= -.21672759E+04 E0= -.21672759E+04  d E =-.123440E-17  mag=    70.9994
```

There the difference is −2167.2759 − (−2193.8189) = 26.543 eV. The error bar is √(0.091² + 0.049²), which is rounded to 0.10 eV.

Against the pure elements, with E_F = 0, E_f = 26.633 + (−24.341) = 2.29 ± 0.10 eV. It becomes 2.29 + (0.01) = 2.31 eV when I-rich and 2.29 + (−0.73) = 1.56 eV when I-poor. The first start shown for this charge has a formation energy lower by 0.260 eV, and that one counts.

##### Charge −1

VASP printed this energy after each step of the relaxation, in eV, and then these last iterations.

```
   1 F= -.21623377E+04 E0= -.21623356E+04  d E =-.422978E-02  mag=    70.0002
   1 F= -.21630246E+04 E0= -.21630226E+04  d E =-.216302E+04  mag=    70.0087
   2 F= -.21630907E+04 E0= -.21630887E+04  d E =-.216309E+04  mag=    69.9985
   3 F= -.21631543E+04 E0= -.21631504E+04  d E =-.216315E+04  mag=    69.9991
   4 F= -.21631735E+04 E0= -.21631697E+04  d E =-.216317E+04  mag=    70.0029
   5 F= -.21631776E+04 E0= -.21631737E+04  d E =-.216318E+04  mag=    70.0009
   6 F= -.21631741E+04 E0= -.21631701E+04  d E =-.216317E+04  mag=    70.0007
   7 F= -.21631800E+04 E0= -.21631758E+04  d E =-.216318E+04  mag=    70.0005
   1 F= -.21631991E+04 E0= -.21631954E+04  d E =-.732780E-02  mag=    70.0000

       N       E                     dE             d eps       ncg     rms          rms(c)
...
DAV:  11    -0.216319501543E+04   -0.36416E-02   -0.35125E-02  2460   0.638E-01    0.162E+00
DAV:  12    -0.216319297755E+04    0.20379E-02   -0.10651E-02  2625   0.564E-01    0.866E-01
DAV:  13    -0.216319570411E+04   -0.27266E-02   -0.10095E-02  2385   0.641E-01    0.314E-01
DAV:  14    -0.216319876004E+04   -0.30559E-02   -0.10713E-02  2580   0.343E-01    0.373E-01
DAV:  15    -0.216319904930E+04   -0.28926E-03   -0.20914E-03  1815   0.124E-01    0.379E-01
DAV:  16    -0.216319910549E+04   -0.56190E-04   -0.27187E-04  1095   0.592E-02
   1 F= -.21631991E+04 E0= -.21631954E+04  d E =-.732780E-02  mag=    70.0000

  free  energy   TOTEN  =     -2163.19910549 eV
  energy  without entropy=    -2163.19177769  energy(sigma->0) =    -2163.19544159
```

It started from the perfect crystal's positions, with the bonds round one or two ions bent to hold the extra charge, slightly shaken. In 9 steps F fell by 0.86 eV, E0 ended at −2163.1954 eV, and the largest force ended at 0.026 eV/Å. The cell's moment is 70.00 μB, against 72.00 without the defect. The relaxation and the second sampling of k took 156 min of wall time on 60 CPU cores.

Its atoms are Fe 1 to 12, Ni 13 to 24, Zn 25 to 36 and I 37 to 107. These are the relaxed atoms nearest to the defect, and any others that moved far, with the moments that VASP found in their spheres.

| Atom | From the defect (Å) | Offset x, y, z (Å) | Moved (Å) | Moment (μB) |
|---|---|---|---|---|
| Ni24 | 3.05 | 2.18 1.25 −1.72 | 0.27 | 1.19 |
| Ni22 | 3.05 | −2.17 1.27 −1.74 | 0.27 | 1.20 |
| Fe3 | 3.16 | 0.08 −2.61 −1.78 | 0.30 | 3.60 |
| I103 | 3.77 | 0.00 2.22 −3.05 | 0.09 | 0.09 |
| I86 | 3.81 | −1.90 −1.15 −3.10 | 0.11 | 0.09 |
| I43 | 3.86 | 2.01 −1.15 −3.09 | 0.09 | 0.08 |
| I85 | 3.92 | −3.92 0.04 −0.03 | 0.07 | 0.11 |
| I97 | 3.93 | 1.97 3.39 0.02 | 0.03 | 0.08 |
| I49 | 3.96 | −1.83 −3.52 0.02 | 0.09 | 0.10 |
| I96 | 3.98 | −2.05 3.41 0.05 | 0.03 | 0.08 |
| I37 | 3.99 | 3.99 0.02 −0.02 | 0.04 | 0.11 |
| I99 | 4.12 | 2.05 1.15 3.39 | 0.03 | 0.00 |
| I72 | 4.14 | 2.06 −3.60 0.03 | 0.04 | 0.11 |
| Fe1 | 4.82 | −3.92 −2.34 −1.55 | 0.04 | 3.62 |

VASP's levels round the last filled one were these, in eV.

```
 spin component 1
 k-point     1 :       0.1880    0.3950    0.5000
  band No.  band energies     occupation
    459       2.3406      1.00000
    460       2.3729      1.00000
    461       2.4562      1.00000
    462       2.4657      1.00000
    463       2.5118      1.00000
    464       2.6156      1.00000
    465       5.6869      0.00000
    466       5.8165      0.00000
    467       5.8312      0.00000
    468       5.8996      0.00000
    469       5.9116      0.00000
    470       6.0022      0.00000
 spin component 2
 k-point     1 :       0.1880    0.3950    0.5000
  band No.  band energies     occupation
    389       2.2538      1.00000
    390       2.2683      1.00000
    391       2.3179      1.00000
    392       2.3748      1.00000
    393       3.7936      1.00000
    394       4.0324      0.82362
    395       4.0587      0.17638
    396       4.1075      0.00001
    397       4.1624      0.00000
    398       4.1677      0.00000
    399       4.2064      0.00000
    400       4.2506      0.00000
```

The mean potential at the atoms differs from the perfect cell's so that +0.037 eV is added to each, and the perfect cell's highest filled level, 2.502 eV, is taken away. The shares are from VASP's projections on the atoms.

| Spin | Band | Level (eV) | Filling | Atoms spanned | Largest shares |
|---|---|---|---|---|---|
| up | 464 | 0.15 | 1.00 | 16.5 | I103 12%, Ni22 12%, Ni24 9% |
| up | 465 | 3.22 | 0.00 | 38.7 | Zn26 4%, Zn32 4%, Zn30 4% |
| down | 393 | 1.33 | 1.00 | 3.1 | Ni24 44%, Ni22 36%, Ni14 3% |
| down | 394 | 1.57 | 0.82 | 7.9 | Ni22 26%, Ni24 19%, Ni23 9% |
| down | 395 | 1.59 | 0.18 | 7.7 | Ni19 22%, Ni15 17%, Ni23 15% |

The orbital that holds the electron, or part of it, spans 7.7 atoms and lies near the conduction band's edge, so the electron has gone to the band. From this start the defect doesn't localise that carrier, so this isn't counted as a charge state of its own. The carrier is taken as free, which leaves out any weaker binding.

##### Its transition levels

Its lowest states cross where E_F = (2.03 − (1.02))/1 = 1.02 eV, from +1 to 0.

#### The I interstitial, from void 1

##### Charge +1

VASP printed this energy after each step of the relaxation, in eV, and then these last iterations.

```
   1 F= -.22173339E+04 E0= -.22173339E+04  d E =-.111716E-17  mag=    72.0005
   1 F= -.22185161E+04 E0= -.22185161E+04  d E =-.221852E+04  mag=    71.9997
   2 F= -.22189488E+04 E0= -.22189488E+04  d E =-.221895E+04  mag=    71.9999
   3 F= -.22190690E+04 E0= -.22190690E+04  d E =-.221907E+04  mag=    72.0000
   4 F= -.22191259E+04 E0= -.22191259E+04  d E =-.221913E+04  mag=    72.0000
   5 F= -.22191425E+04 E0= -.22191425E+04  d E =-.221914E+04  mag=    72.0000
   6 F= -.22191520E+04 E0= -.22191520E+04  d E =-.221915E+04  mag=    72.0000
   7 F= -.22191560E+04 E0= -.22191560E+04  d E =-.221916E+04  mag=    72.0000
   8 F= -.22191588E+04 E0= -.22191588E+04  d E =-.221916E+04  mag=    72.0001
   9 F= -.22191602E+04 E0= -.22191602E+04  d E =-.221916E+04  mag=    72.0000
  10 F= -.22191619E+04 E0= -.22191619E+04  d E =-.221916E+04  mag=    72.0000
   1 F= -.22191637E+04 E0= -.22191637E+04  d E =-.210073E-13  mag=    72.0000
   1 F= -.22189327E+04 E0= -.22189327E+04  d E =-.181749E-10  mag=    72.0215
   1 F= -.22191601E+04 E0= -.22191601E+04  d E =-.732248E-11  mag=    72.0113

       N       E                     dE             d eps       ncg     rms          rms(c)
...
DAV:  20    -0.221915704134E+04   -0.15646E-02   -0.13334E-02  2640   0.526E-01    0.561E-01
DAV:  21    -0.221915776075E+04   -0.71942E-03   -0.33478E-03  2160   0.195E-01    0.505E-01
DAV:  22    -0.221915854701E+04   -0.78626E-03   -0.93525E-04  1830   0.175E-01    0.415E-01
DAV:  23    -0.221915950711E+04   -0.96010E-03   -0.41632E-03  2430   0.391E-01    0.286E-01
DAV:  24    -0.221915988460E+04   -0.37749E-03   -0.23139E-03  2130   0.104E-01    0.234E-01
DAV:  25    -0.221916005630E+04   -0.17170E-03   -0.24073E-04  1230   0.777E-02
   1 F= -.22191601E+04 E0= -.22191601E+04  d E =-.732248E-11  mag=    72.0113

  free  energy   TOTEN  =     -2219.16005630 eV
  energy  without entropy=    -2219.16005630  energy(sigma->0) =    -2219.16005630
```

It has 2 holes more than the nominal charges would give. It started from PET-MAD's structure, with the bonds round one or two ions bent to hold the extra charge, slightly shaken. In 14 steps F fell by 1.83 eV, E0 ended at −2219.1601 eV, and the largest force ended at 0.093 eV/Å. The cell's moment is 72.00 μB, against 72.00 without the defect. The relaxation and the second sampling of k took 267 min of wall time on 60 CPU cores.

Its atoms are Fe 1 to 12, Ni 13 to 24, Zn 25 to 36 and I 37 to 109. These are the relaxed atoms nearest to the defect, and any others that moved far, with the moments that VASP found in their spheres.

| Atom | From the defect (Å) | Offset x, y, z (Å) | Moved (Å) | Moment (μB) |
|---|---|---|---|---|
| I109 (the defect's) | 0.00 | 0.00 0.00 0.00 |  | −0.26 |
| I89 | 2.97 | 1.53 0.98 2.35 | 0.38 | 0.02 |
| I104 | 3.43 | −2.57 −1.44 −1.75 | 0.37 | −0.07 |
| I93 | 3.55 | 1.64 −1.48 −2.78 | 0.40 | 0.00 |
| I90 | 3.58 | −0.60 −2.75 2.22 | 0.23 | 0.20 |
| I81 | 3.59 | −0.52 2.23 −2.77 | 0.39 | 0.00 |
| I78 | 3.60 | −2.67 0.90 2.24 | 0.20 | 0.21 |
| Zn34 | 4.10 | −0.61 −2.75 −2.98 | 0.25 | 0.00 |
| Zn32 | 4.16 | −2.73 0.89 −3.01 | 0.28 | 0.00 |
| I68 | 4.19 | 3.37 2.02 −1.46 | 0.09 | 0.00 |
| Fe12 | 4.34 | 1.50 −1.54 3.77 | 0.20 | 3.62 |
| Ni19 | 4.36 | −0.63 2.08 3.78 | 0.18 | 1.53 |
| Fe10 | 4.79 | −2.59 −1.50 3.74 | 0.15 | 3.89 |
| I101 | 4.79 | 3.39 −2.68 2.06 | 0.10 | 0.12 |
| Zn33 | 5.78 | 2.34 −0.97 −5.20 | 0.35 | 0.00 |
| Zn31 | 5.81 | 0.27 2.59 −5.19 | 0.35 | 0.00 |

These pairs are much closer than any of their kind in the perfect crystal: I–I at 2.97 Å.

VASP's levels round the last filled one were these, in eV.

```
 spin component 1
 k-point     1 :       0.1880    0.3950    0.5000
  band No.  band energies     occupation
    466       2.4868      1.00000
    467       2.5001      1.00000
    468       2.5362      1.00000
    469       2.6623      1.00000
    470       2.6690      1.00000
    471       2.8467      1.00000
    472       3.9736      0.00000
    473       5.7882      0.00000
    474       5.9147      0.00000
    475       6.1055      0.00000
    476       6.1629      0.00000
    477       6.2876      0.00000
 spin component 2
 k-point     1 :       0.1880    0.3950    0.5000
  band No.  band energies     occupation
    394       2.4443      1.00000
    395       2.4586      1.00000
    396       2.4966      1.00000
    397       2.5363      1.00000
    398       2.6298      1.00000
    399       2.9335      1.00000
    400       3.1925      0.00000
    401       3.2843      0.00000
    402       3.4618      0.00000
    403       3.4834      0.00000
    404       3.5199      0.00000
    405       3.9962      0.00000
```

The mean potential at the atoms differs from the perfect cell's so that −0.063 eV is added to each, and the perfect cell's highest filled level, 2.502 eV, is taken away. The shares are from VASP's projections on the atoms.

| Spin | Band | Level (eV) | Filling | Atoms spanned | Largest shares |
|---|---|---|---|---|---|
| up | 470 | 0.10 | 1.00 | 10.8 | I109 25%, I93 10%, I81 10% |
| up | 471 | 0.28 | 1.00 | 4.2 | I109 47%, I81 7%, I93 7% |
| up | 472 | 1.41 | 0.00 | 3.3 | I109 49%, I89 22%, I104 11% |
| down | 399 | 0.37 | 1.00 | 4.8 | I109 33%, Ni17 22%, I104 18% |
| down | 400 | 0.63 | 0.00 | 2.5 | Fe10 62%, I88 9%, I78 8% |
| down | 401 | 0.72 | 0.00 | 2.2 | Fe10 66%, I77 9%, I95 9% |
| down | 402 | 0.90 | 0.00 | 1.2 | Fe10 89%, Ni19 3% |
| down | 403 | 0.92 | 0.00 | 1.3 | Fe10 89%, Ni13 3%, Ni21 3% |
| down | 404 | 0.96 | 0.00 | 1.2 | Fe10 91% |
| down | 405 | 1.43 | 0.00 | 3.1 | Ni19 53%, Ni15 15%, Ni23 13% |

VASP's potentials at the atoms were these, in eV.

```
       1 -51.7433       2 -52.1197       3 -51.7157       4 -52.0533       5 -51.7321
       6 -52.0860       7 -51.7232       8 -52.1092       9 -51.7529      10 -54.2274
      11 -51.7184      12 -52.2017      13 -94.6781      14 -94.2999      15 -94.6627
      16 -94.3277      17 -94.0886      18 -94.3150      19 -94.7730      20 -94.3434
      21 -94.5693      22 -94.3136      23 -94.6546      24 -94.3296      25 -41.3251
      26 -41.3770      27 -41.3218      28 -41.3781      29 -41.3336      30 -41.3823
      31 -41.2859      32 -41.4164      33 -41.2938      34 -41.4122      35 -41.3194
      36 -41.3850      37 -97.2765      38 -97.3115      39 -97.1390      40 -97.6438
      41 -97.5733      42 -97.7300      43 -97.3424      44 -97.2668      45 -97.2543
      46 -97.2227      47 -97.5327      48 -97.2802      49 -97.3087      50 -97.2705
      51 -97.1447      52 -97.6531      53 -97.6639      54 -97.5956      55 -97.2948
      56 -97.2479      57 -97.2534      58 -97.2293      59 -97.6655      60 -97.2518
      61 -97.2959      62 -97.3179      63 -97.1362      64 -97.6852      65 -97.6247
      66 -97.5601      67 -97.3500      68 -97.2428      69 -97.2456      70 -97.2328
      71 -97.6344      72 -97.2854      73 -97.3102      74 -97.2751      75 -97.1395
      76 -98.0024      77 -97.9264      78 -98.0329      79 -97.3149      80 -97.2500
      81 -97.2025      82 -97.2693      83 -97.6194      84 -97.2477      85 -97.2746
      86 -97.3173      87 -97.2005      88 -98.0010      89 -98.2504      90 -97.9607
      91 -97.3637      92 -97.2720      93 -97.2167      94 -97.2397      95 -98.0255
      96 -97.2987      97 -97.3293      98 -97.3054      99 -97.1499     100 -97.6746
     101 -97.6661     102 -97.5659     103 -97.3029     104 -97.4551     105 -97.2280
     106 -97.2480     107 -97.6330     108 -97.2571     109 -96.9868
```

Fe10, 4.8 Å away, lies 2.2 V from the far atoms' median. So the alignment leaves out I76 and I88.

The point-charge model gives +0.142 eV for the images. Beyond 6.89 Å the 64 remaining far atoms' potentials differ from the model's by −0.041 V, with a scatter of 0.150 V. So E_corr = 0.142 − (+1)(−0.041) = +0.184 eV.

E_defect − E_perfect = −2219.1601 − (−2193.7874) = −25.373 eV.

With the second sampling of k the same atoms gave this.

```
   1 F= -.22193656E+04 E0= -.22193656E+04  d E =-.519429E-14  mag=    72.0000
```

There the difference is −2219.3656 − (−2193.8189) = −25.547 eV. The error bar is √(0.174² + 0.150² + 0.006²), which is rounded to 0.23 eV.

Against the pure elements, with E_F = 0, E_f = −25.373 + (0.184) − (−24.341) + (+1)(2.486) = 1.64 ± 0.23 eV. It becomes 1.64 − (0.01) = 1.62 eV when I-rich and 1.64 − (−0.73) = 2.37 eV when I-poor.

##### Charge 0

VASP printed this energy after each step of the relaxation, in eV, and then these last iterations.

```
   1 F= -.22161890E+04 E0= -.22161890E+04  d E =-.323964E-23  mag=    71.0019
   1 F= -.22164588E+04 E0= -.22164588E+04  d E =-.221646E+04  mag=    71.0222
   2 F= -.22165547E+04 E0= -.22165547E+04  d E =-.221655E+04  mag=    71.0017
   3 F= -.22165963E+04 E0= -.22165963E+04  d E =-.221660E+04  mag=    71.0010
   4 F= -.22166084E+04 E0= -.22166084E+04  d E =-.221661E+04  mag=    71.0019
   5 F= -.22166133E+04 E0= -.22166133E+04  d E =-.221661E+04  mag=    71.0002
   6 F= -.22166155E+04 E0= -.22166155E+04  d E =-.221662E+04  mag=    70.9990
   7 F= -.22166182E+04 E0= -.22166182E+04  d E =-.221662E+04  mag=    70.9997
   8 F= -.22166202E+04 E0= -.22166202E+04  d E =-.221662E+04  mag=    70.9984
   9 F= -.22166297E+04 E0= -.22166297E+04  d E =-.221663E+04  mag=    70.9995
  10 F= -.22166321E+04 E0= -.22166321E+04  d E =-.221663E+04  mag=    71.0001
   1 F= -.22166333E+04 E0= -.22166333E+04  d E =-.468022E-17  mag=    71.0000

       N       E                     dE             d eps       ncg     rms          rms(c)
...
DAV:   5    -0.221663417590E+04   -0.36289E-02   -0.51531E-02  2460   0.414E-01    0.447E-01
DAV:   6    -0.221663428682E+04   -0.11092E-03   -0.40914E-03  2145   0.148E-01    0.390E-01
DAV:   7    -0.221663402791E+04    0.25891E-03   -0.13204E-04  1215   0.824E-02    0.320E-01
DAV:   8    -0.221663345452E+04    0.57340E-03   -0.46875E-04  1395   0.157E-01    0.140E-01
DAV:   9    -0.221663321709E+04    0.23742E-03   -0.12859E-03  2070   0.159E-01    0.136E-01
DAV:  10    -0.221663327901E+04   -0.61913E-04   -0.10912E-03  1815   0.686E-02
   1 F= -.22166333E+04 E0= -.22166333E+04  d E =-.468022E-17  mag=    71.0000

  free  energy   TOTEN  =     -2216.63327901 eV
  energy  without entropy=    -2216.63327901  energy(sigma->0) =    -2216.63327901
```

It has 1 hole more than the nominal charges would give. It started from PET-MAD's structure, slightly shaken. In 12 steps F fell by 0.44 eV, E0 ended at −2216.6333 eV, and the largest force ended at 0.023 eV/Å. The cell's moment is 71.00 μB, against 72.00 without the defect. The relaxation and the second sampling of k took 107 min of wall time on 60 CPU cores.

Its atoms are Fe 1 to 12, Ni 13 to 24, Zn 25 to 36 and I 37 to 109. These are the relaxed atoms nearest to the defect, and any others that moved far, with the moments that VASP found in their spheres.

| Atom | From the defect (Å) | Offset x, y, z (Å) | Moved (Å) | Moment (μB) |
|---|---|---|---|---|
| I109 (the defect's) | 0.00 | 0.00 0.00 0.00 |  | −0.28 |
| I89 | 2.95 | 1.49 0.96 2.36 | 0.39 | 0.00 |
| I104 | 3.49 | −2.62 −1.49 −1.76 | 0.37 | −0.06 |
| I93 | 3.56 | 1.61 −1.51 −2.79 | 0.40 | 0.00 |
| I81 | 3.59 | −0.55 2.20 −2.78 | 0.39 | 0.00 |
| I90 | 3.62 | −0.57 −2.81 2.20 | 0.23 | 0.12 |
| I78 | 3.62 | −2.71 0.92 2.23 | 0.20 | 0.14 |
| Zn34 | 4.12 | −0.65 −2.77 −2.98 | 0.24 | 0.00 |
| Zn32 | 4.15 | −2.76 0.85 −2.98 | 0.23 | 0.00 |
| I68 | 4.16 | 3.33 2.00 −1.49 | 0.11 | 0.00 |
| Fe12 | 4.33 | 1.41 −1.56 3.78 | 0.19 | 3.62 |
| Ni19 | 4.34 | −0.69 2.04 3.76 | 0.17 | 1.53 |
| Fe10 | 4.78 | −2.62 −1.53 3.69 | 0.12 | 3.62 |
| I53 | 4.78 | −0.67 4.26 2.07 | 0.11 | 0.12 |
| Zn33 | 5.78 | 2.31 −0.99 −5.21 | 0.35 | 0.00 |
| Zn31 | 5.80 | 0.23 2.56 −5.20 | 0.34 | 0.00 |

These pairs are much closer than any of their kind in the perfect crystal: I–I at 2.95 Å.

VASP's levels round the last filled one were these, in eV.

```
 spin component 1
 k-point     1 :       0.1880    0.3950    0.5000
  band No.  band energies     occupation
    466       2.4212      1.00000
    467       2.4275      1.00000
    468       2.5120      1.00000
    469       2.5874      1.00000
    470       2.8047      1.00000
    471       2.9816      1.00000
    472       4.1173      0.00000
    473       5.9711      0.00000
    474       6.0609      0.00000
    475       6.0996      0.00000
    476       6.1819      0.00000
    477       6.2182      0.00000
 spin component 2
 k-point     1 :       0.1880    0.3950    0.5000
  band No.  band energies     occupation
    395       2.3428      1.00000
    396       2.3578      1.00000
    397       2.3875      1.00000
    398       2.5489      1.00000
    399       2.7031      1.00000
    400       3.0204      1.00000
    401       4.2228      0.00000
    402       4.2578      0.00000
    403       4.3034      0.00000
    404       4.3184      0.00000
    405       4.3264      0.00000
    406       4.3560      0.00000
```

The mean potential at the atoms differs from the perfect cell's so that −0.093 eV is added to each, and the perfect cell's highest filled level, 2.502 eV, is taken away. The shares are from VASP's projections on the atoms.

| Spin | Band | Level (eV) | Filling | Atoms spanned | Largest shares |
|---|---|---|---|---|---|
| up | 470 | 0.21 | 1.00 | 5.6 | I109 39%, I78 9%, I90 8% |
| up | 471 | 0.39 | 1.00 | 4 | I109 48%, I90 8%, I78 6% |
| up | 472 | 1.52 | 0.00 | 3.3 | I109 49%, I89 24%, I104 8% |
| down | 399 | 0.11 | 1.00 | 4.5 | I109 45%, I81 7%, I93 7% |
| down | 400 | 0.43 | 1.00 | 4.7 | I109 36%, Ni17 21%, I104 14% |
| down | 401 | 1.63 | 0.00 | 4 | Ni19 43%, Ni15 23%, Ni23 10% |

E_defect − E_perfect = −2216.6333 − (−2193.7874) = −22.846 eV.

With the second sampling of k the same atoms gave this.

```
   1 F= -.22165999E+04 E0= -.22165999E+04  d E =-.830770E-12  mag=    71.0000
```

There the difference is −2216.5999 − (−2193.8189) = −22.781 eV. The error bar is √(0.065² + 0.002²), which is rounded to 0.07 eV.

Against the pure elements, with E_F = 0, E_f = −22.846 − (−24.341) = 1.50 ± 0.07 eV. It becomes 1.50 − (0.01) = 1.48 eV when I-rich and 1.50 − (−0.73) = 2.22 eV when I-poor.

##### Charge −1

VASP printed this energy after each step of the relaxation, in eV, and then these last iterations.

```
   1 F= -.22118409E+04 E0= -.22118408E+04  d E =-.757307E-04  mag=    72.0000
   1 F= -.22124447E+04 E0= -.22124447E+04  d E =-.221244E+04  mag=    72.0000
   2 F= -.22124796E+04 E0= -.22124796E+04  d E =-.221248E+04  mag=    72.0000
   3 F= -.22125544E+04 E0= -.22125544E+04  d E =-.221255E+04  mag=    72.0000
   4 F= -.22125944E+04 E0= -.22125944E+04  d E =-.221259E+04  mag=    72.0000
   5 F= -.22126164E+04 E0= -.22126164E+04  d E =-.221262E+04  mag=    72.0000
   6 F= -.22126248E+04 E0= -.22126248E+04  d E =-.221262E+04  mag=    72.0000
   7 F= -.22126328E+04 E0= -.22126328E+04  d E =-.221263E+04  mag=    72.0000
   8 F= -.22126324E+04 E0= -.22126324E+04  d E =-.221263E+04  mag=    72.0000
   9 F= -.22126305E+04 E0= -.22126305E+04  d E =-.221263E+04  mag=    72.0000
  10 F= -.22126308E+04 E0= -.22126308E+04  d E =-.221263E+04  mag=    72.0000
  11 F= -.22126353E+04 E0= -.22126353E+04  d E =-.221264E+04  mag=    72.0000
  12 F= -.22126384E+04 E0= -.22126384E+04  d E =-.221264E+04  mag=    72.0000
  13 F= -.22126356E+04 E0= -.22126356E+04  d E =-.221264E+04  mag=    72.0000
  14 F= -.22125881E+04 E0= -.22125881E+04  d E =-.221259E+04  mag=    72.0000
   1 F= -.22126370E+04 E0= -.22126370E+04  d E =-.522609E-17  mag=    72.0000

       N       E                     dE             d eps       ncg     rms          rms(c)
DAV:   1    -0.221263696164E+04   -0.22126E+04   -0.13021E-03  1110   0.127E-01    0.133E-01
DAV:   2    -0.221263700645E+04   -0.44808E-04   -0.57462E-04  1080   0.563E-02    0.115E-01
DAV:   3    -0.221263701567E+04   -0.92245E-05   -0.16889E-04  1080   0.245E-02
   1 F= -.22126370E+04 E0= -.22126370E+04  d E =-.522609E-17  mag=    72.0000

  free  energy   TOTEN  =     -2212.63701567 eV
  energy  without entropy=    -2212.63701567  energy(sigma->0) =    -2212.63701567
```

At this charge every ion could keep its nominal one. It started from PET-MAD's structure, slightly shaken. In 16 steps F fell by 0.80 eV, E0 ended at −2212.6370 eV, and the largest force ended at 0.098 eV/Å. The cell's moment is 72.00 μB, against 72.00 without the defect. The relaxation and the second sampling of k took 139 min of wall time on 60 CPU cores.

Its atoms are Fe 1 to 12, Ni 13 to 24, Zn 25 to 36 and I 37 to 109. These are the relaxed atoms nearest to the defect, and any others that moved far, with the moments that VASP found in their spheres.

| Atom | From the defect (Å) | Offset x, y, z (Å) | Moved (Å) | Moment (μB) |
|---|---|---|---|---|
| I109 (the defect's) | 0.00 | 0.00 0.00 0.00 |  | 0.16 |
| I89 | 3.30 | 1.88 1.17 2.45 | 0.42 | 0.17 |
| I90 | 3.47 | −0.22 −2.61 2.28 | 0.20 | 0.14 |
| I78 | 3.49 | −2.36 1.12 2.31 | 0.18 | 0.16 |
| I93 | 3.53 | 1.86 −1.29 −2.71 | 0.40 | 0.01 |
| I81 | 3.54 | −0.24 2.29 −2.69 | 0.38 | 0.01 |
| I104 | 3.59 | −2.60 −1.48 −1.98 | 0.81 | 0.01 |
| Zn34 | 3.88 | −0.40 −2.54 −2.90 | 0.25 | 0.00 |
| Zn32 | 3.92 | −2.44 0.95 −2.91 | 0.25 | 0.00 |
| Fe12 | 4.41 | 1.79 −1.32 3.81 | 0.14 | 3.62 |
| I68 | 4.42 | 3.60 2.15 −1.41 | 0.17 | 0.00 |
| Ni19 | 4.42 | −0.29 2.23 3.81 | 0.13 | 1.53 |
| Fe10 | 4.59 | −2.27 −1.31 3.77 | 0.09 | 3.62 |
| I92 | 4.88 | −0.20 −4.68 −1.37 | 0.12 | 0.00 |
| Zn33 | 5.80 | 2.60 −0.85 −5.11 | 0.36 | 0.00 |
| Zn31 | 5.80 | 0.51 2.73 −5.09 | 0.33 | 0.00 |

VASP's levels round the last filled one were these, in eV.

```
 spin component 1
 k-point     1 :       0.1880    0.3950    0.5000
  band No.  band energies     occupation
    467       2.5040      1.00000
    468       2.5515      1.00000
    469       2.7217      1.00000
    470       3.4245      1.00000
    471       3.6198      1.00000
    472       3.7833      1.00000
    473       5.9023      0.00000
    474       6.0171      0.00000
    475       6.0462      0.00000
    476       6.1347      0.00000
    477       6.1468      0.00000
    478       6.2025      0.00000
 spin component 2
 k-point     1 :       0.1880    0.3950    0.5000
  band No.  band energies     occupation
    395       2.3752      1.00000
    396       2.4118      1.00000
    397       2.4457      1.00000
    398       3.3315      1.00000
    399       3.5027      1.00000
    400       3.6305      1.00000
    401       4.1179      0.00000
    402       4.1483      0.00000
    403       4.1996      0.00000
    404       4.2071      0.00000
    405       4.2440      0.00000
    406       4.2956      0.00000
```

The mean potential at the atoms differs from the perfect cell's so that −0.093 eV is added to each, and the perfect cell's highest filled level, 2.502 eV, is taken away. The shares are from VASP's projections on the atoms.

| Spin | Band | Level (eV) | Filling | Atoms spanned | Largest shares |
|---|---|---|---|---|---|
| up | 469 | 0.13 | 1.00 | 31.7 | I90 5%, I89 4%, I41 4% |
| up | 470 | 0.83 | 1.00 | 2.8 | I109 58%, I78 9%, I90 7% |
| up | 471 | 1.02 | 1.00 | 2.7 | I109 59%, I90 8%, I78 6% |
| up | 472 | 1.19 | 1.00 | 3.1 | I109 53%, I89 16%, I104 9% |
| up | 473 | 3.31 | 0.00 | 41.5 | Zn35 6%, Zn27 5%, Fe11 5% |
| down | 398 | 0.74 | 1.00 | 2.6 | I109 61%, Ni13 7%, Ni21 6% |
| down | 399 | 0.91 | 1.00 | 3.1 | I109 54%, Ni21 12%, Ni13 9% |
| down | 400 | 1.03 | 1.00 | 3.2 | I109 48%, Ni17 26%, I104 11% |
| down | 401 | 1.52 | 0.00 | 3.9 | Ni20 37%, Ni24 33%, Ni16 12% |
| down | 402 | 1.55 | 0.00 | 4.9 | Ni20 32%, Ni24 25%, Ni16 18% |

VASP's potentials at the atoms were these, in eV.

```
       1 -51.9932       2 -51.7749       3 -51.9612       4 -51.7242       5 -52.0388
       6 -51.7553       7 -51.9618       8 -51.7262       9 -52.0021      10 -51.7169
      11 -51.9721      12 -51.7117      13 -93.9683      14 -94.5088      15 -94.3086
      16 -94.5720      17 -93.6451      18 -94.5323      19 -94.2467      20 -94.6411
      21 -93.8539      22 -94.5553      23 -94.3143      24 -94.6245      25 -41.5912
      26 -41.5772      27 -41.5957      28 -41.5658      29 -41.5599      30 -41.5683
      31 -41.4693      32 -41.4712      33 -41.4736      34 -41.4617      35 -41.5586
      36 -41.5771      37 -97.5946      38 -97.4573      39 -97.3840      40 -97.3146
      41 -97.2146      42 -97.3381      43 -97.6618      44 -97.3699      45 -97.4693
      46 -97.4887      47 -97.2312      48 -97.5449      49 -97.5835      50 -97.5244
      51 -97.3946      52 -97.3894      53 -97.2183      54 -97.2285      55 -97.5342
      56 -97.4032      57 -97.4693      58 -97.4770      59 -97.2737      60 -97.5247
      61 -97.5671      62 -97.5549      63 -97.3831      64 -97.2402      65 -97.2521
      66 -97.3106      67 -97.5738      68 -97.3863      69 -97.4248      70 -97.4712
      71 -97.2388      72 -97.4654      73 -97.6584      74 -97.5247      75 -97.3904
      76 -97.3229      77 -97.3167      78 -97.2328      79 -97.6026      80 -97.3910
      81 -97.3063      82 -97.3686      83 -97.2678      84 -97.5373      85 -97.5725
      86 -97.5523      87 -97.3796      88 -97.2638      89 -97.2689      90 -97.1361
      91 -97.6214      92 -97.3555      93 -97.3007      94 -97.3630      95 -97.3743
      96 -97.5663      97 -97.6267      98 -97.5468      99 -97.4073     100 -97.2260
     101 -97.3153     102 -97.2654     103 -97.5630     104 -97.2207     105 -97.4316
     106 -97.4794     107 -97.2470     108 -97.5375     109 -95.3173
```

The point-charge model gives +0.142 eV for the images. Beyond 6.89 Å the 61 far atoms' potentials differ from the model's by −0.151 V, with a scatter of 0.061 V. So E_corr = 0.142 − (−1)(−0.151) = −0.009 eV.

E_defect − E_perfect = −2212.6370 − (−2193.7874) = −18.850 eV.

With the second sampling of k the same atoms gave this.

```
   1 F= -.22126256E+04 E0= -.22126256E+04  d E =-.178342E-14  mag=    72.0000
```

There the difference is −2212.6256 − (−2193.8189) = −18.807 eV. The error bar is √(0.043² + 0.061² + 0.007²), which is rounded to 0.08 eV.

Against the pure elements, with E_F = 0, E_f = −18.850 + (−0.009) − (−24.341) + (−1)(2.486) = 3.00 ± 0.08 eV. It becomes 3.00 − (0.01) = 2.98 eV when I-rich and 3.00 − (−0.73) = 3.73 eV when I-poor.

##### Its transition levels

Its lowest states cross where E_F = (3.00 − (1.50))/1 = 1.50 eV, from 0 to −1.

### Self-trapping

A carrier can trap itself in the perfect crystal, if the ions' relaxation pays for its confinement. To test that, it's added to the perfect supercell and started on one ion of the kind that makes up its band's edge, which needn't be the best site.

#### An added hole

VASP printed this energy after each step of the relaxation, in eV, and then these last iterations.

```
   1 F= -.21958918E+04 E0= -.21958918E+04  d E =-.130181E-09  mag=    73.0000
   1 F= -.21961669E+04 E0= -.21961669E+04  d E =-.219617E+04  mag=    73.1136
   2 F= -.21962070E+04 E0= -.21962070E+04  d E =-.219621E+04  mag=    73.0040
   3 F= -.21962139E+04 E0= -.21962139E+04  d E =-.219621E+04  mag=    72.9996
   4 F= -.21962193E+04 E0= -.21962193E+04  d E =-.219622E+04  mag=    73.0023
   5 F= -.21962197E+04 E0= -.21962197E+04  d E =-.219622E+04  mag=    73.0056
   1 F= -.21962271E+04 E0= -.21962271E+04  d E =-.276325E-11  mag=    73.0000

       N       E                     dE             d eps       ncg     rms          rms(c)
...
DAV:   9    -0.219622507599E+04   -0.25274E-03   -0.69406E-04  1545   0.830E-02    0.186E-01
DAV:  10    -0.219622535736E+04   -0.28137E-03   -0.36471E-04  1155   0.741E-02    0.171E-01
DAV:  11    -0.219622589446E+04   -0.53710E-03   -0.61851E-04  1320   0.127E-01    0.131E-01
DAV:  12    -0.219622653482E+04   -0.64036E-03   -0.92526E-04  1770   0.110E-01    0.116E-01
DAV:  13    -0.219622705377E+04   -0.51895E-03   -0.73739E-04  1485   0.657E-02    0.119E-01
DAV:  14    -0.219622711358E+04   -0.59810E-04   -0.23666E-04  1230   0.336E-02
   1 F= -.21962271E+04 E0= -.21962271E+04  d E =-.276325E-11  mag=    73.0000

  free  energy   TOTEN  =     -2196.22711358 eV
  energy  without entropy=    -2196.22711358  energy(sigma->0) =    -2196.22711358
```

It started from the perfect crystal's positions, with the bonds round one or two ions bent to hold the extra charge, slightly shaken. In 7 steps F fell by 0.34 eV, E0 ended at −2196.2271 eV, and the largest force ended at 0.021 eV/Å. The cell's moment is 73.00 μB, against 72.00 without the defect. The relaxation and the second sampling of k took 27 min of wall time on 60 CPU cores.

Its atoms are Fe 1 to 12, Ni 13 to 24, Zn 25 to 36 and I 37 to 108. These are the relaxed atoms nearest to the carrier, which is placed at the centre of the change in the moments, and any others that moved far, with the moments that VASP found in their spheres.

| Atom | From the carrier (Å) | Offset x, y, z (Å) | Moved (Å) | Moment (μB) |
|---|---|---|---|---|
| Fe6 | 0.04 | −0.01 −0.01 −0.03 | 0.01 | 3.89 |
| I71 | 2.74 | 1.92 1.17 1.57 | 0.03 | 0.18 |
| I52 | 2.79 | −2.00 1.16 1.56 | 0.06 | 0.18 |
| I64 | 2.80 | 0.03 −2.35 1.53 | 0.06 | 0.20 |
| I54 | 2.81 | −0.05 2.32 −1.58 | 0.05 | 0.20 |
| I53 | 2.81 | −1.95 −1.20 −1.63 | 0.05 | 0.18 |
| I66 | 2.83 | 1.99 −1.20 −1.61 | 0.06 | 0.19 |
| Ni15 | 4.01 | 1.95 3.51 −0.03 | 0.04 | 1.54 |
| Fe8 | 4.04 | 4.04 −0.03 −0.02 | 0.05 | 3.63 |
| Ni19 | 4.05 | −1.97 −3.54 −0.02 | 0.02 | 1.54 |
| Fe4 | 4.05 | −4.05 −0.01 −0.03 | 0.05 | 3.63 |
| Ni21 | 4.10 | −2.09 3.53 −0.04 | 0.04 | 1.54 |
| Ni17 | 4.11 | 2.06 −3.55 −0.03 | 0.03 | 1.54 |
| I65 | 4.84 | 3.92 2.33 −1.60 | 0.01 | 0.14 |

VASP's levels round the last filled one were these, in eV.

```
 spin component 1
 k-point     1 :       0.1880    0.3950    0.5000
  band No.  band energies     occupation
    463       2.3652      1.00000
    464       2.3875      1.00000
    465       2.4064      1.00000
    466       2.4428      1.00000
    467       2.4553      1.00000
    468       2.5823      1.00000
    469       5.6529      0.00000
    470       5.7704      0.00000
    471       5.8521      0.00000
    472       6.0871      0.00000
    473       6.2060      0.00000
    474       6.2462      0.00000
 spin component 2
 k-point     1 :       0.1880    0.3950    0.5000
  band No.  band energies     occupation
    390       2.2850      1.00000
    391       2.3264      1.00000
    392       2.3313      1.00000
    393       2.3858      1.00000
    394       2.3886      1.00000
    395       2.4504      1.00000
    396       2.9929      0.00000
    397       3.0713      0.00000
    398       3.2612      0.00000
    399       3.2869      0.00000
    400       3.3170      0.00000
    401       3.8659      0.00000
```

The mean potential at the atoms differs from the perfect cell's so that +0.037 eV is added to each, and the perfect cell's highest filled level, 2.502 eV, is taken away. The shares are from VASP's projections on the atoms.

| Spin | Band | Level (eV) | Filling | Atoms spanned | Largest shares |
|---|---|---|---|---|---|
| up | 468 | 0.12 | 1.00 | 32.2 | I73 4%, I37 4%, I85 4% |
| up | 469 | 3.19 | 0.00 | 14.2 | Fe6 19%, Fe4 8%, Fe8 8% |
| down | 395 | −0.01 | 1.00 | 27.8 | I82 6%, I46 6%, I94 6% |
| down | 396 | 0.53 | 0.00 | 2.3 | Fe6 64%, I54 8%, I64 8% |
| down | 397 | 0.61 | 0.00 | 2.3 | Fe6 65%, I71 10%, I53 10% |
| down | 398 | 0.80 | 0.00 | 1.3 | Fe6 89% |
| down | 399 | 0.82 | 0.00 | 1.3 | Fe6 88% |
| down | 400 | 0.85 | 0.00 | 1.2 | Fe6 91% |
| down | 401 | 1.40 | 0.00 | 5.8 | Ni21 27%, Ni17 26%, Ni19 12% |

VASP's potentials at the atoms were these, in eV.

```
       1 -51.8180       2 -52.2241       3 -51.8224       4 -52.2942       5 -51.7956
       6 -54.4651       7 -51.8274       8 -52.2951       9 -51.8116      10 -52.2269
      11 -51.8088      12 -52.2042      13 -94.7846      14 -94.4343      15 -94.8671
      16 -94.4343      17 -94.9071      18 -94.4247      19 -94.8621      20 -94.4257
      21 -94.9109      22 -94.4457      23 -94.8016      24 -94.4384      25 -41.3975
      26 -41.4296      27 -41.3935      28 -41.4489      29 -41.3942      30 -41.4478
      31 -41.3956      32 -41.4288      33 -41.3959      34 -41.4392      35 -41.3904
      36 -41.4376      37 -97.3666      38 -97.3800      39 -97.2347      40 -97.7542
      41 -97.7931      42 -97.7342      43 -97.3876      44 -97.2863      45 -97.3232
      46 -97.2918      47 -97.7787      48 -97.3516      49 -97.3456      50 -97.3872
      51 -97.2305      52 -98.1710      53 -98.0909      54 -98.1910      55 -97.3932
      56 -97.2911      57 -97.3273      58 -97.3041      59 -97.7857      60 -97.3904
      61 -97.3777      62 -97.3789      63 -97.2381      64 -98.1851      65 -97.7750
      66 -98.1829      67 -97.3704      68 -97.3189      69 -97.3250      70 -97.3021
      71 -98.1063      72 -97.3485      73 -97.3141      74 -97.4146      75 -97.2237
      76 -97.7584      77 -97.7697      78 -97.7537      79 -97.3942      80 -97.3263
      81 -97.3253      82 -97.2916      83 -97.7932      84 -97.3547      85 -97.3595
      86 -97.4012      87 -97.2360      88 -97.7830      89 -97.7731      90 -97.7857
      91 -97.3910      92 -97.3221      93 -97.3217      94 -97.2955      95 -97.7704
      96 -97.3394      97 -97.3646      98 -97.4220      99 -97.2300     100 -97.7887
     101 -97.7640     102 -97.7817     103 -97.4059     104 -97.2924     105 -97.3187
     106 -97.2980     107 -97.7794     108 -97.3755
```

The point-charge model gives +0.142 eV for the images. Beyond 6.89 Å the 64 far atoms' potentials differ from the model's by −0.011 V, with a scatter of 0.064 V. So E_corr = 0.142 − (+1)(−0.011) = +0.153 eV.

E_defect − E_perfect = −2196.2271 − (−2193.7874) = −2.440 eV.

With the second sampling of k the same atoms gave this.

```
   1 F= -.21959444E+04 E0= -.21959444E+04  d E =-.490405E-16  mag=    72.9997
```

There the difference is −2195.9444 − (−2193.8189) = −2.126 eV. The error bar is √(0.314² + 0.064² + 0.001²), which is rounded to 0.32 eV.

Against a free hole at the band's edge its energy is −2.440 + 0.153 + (+1)(2.486) = +0.20 ± 0.32 eV. A negative value means that it traps itself.

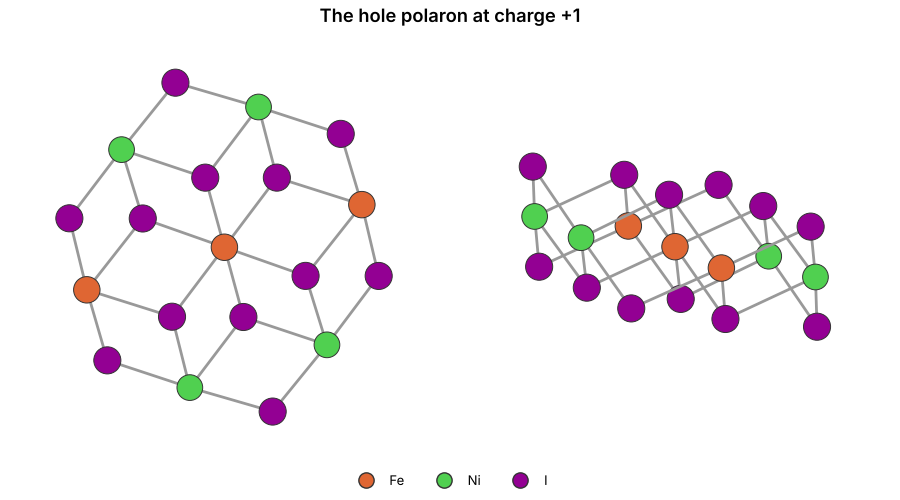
The relaxed atoms within 5.0 Å of the hole polaron at charge +1, in two views. No atom here has moved over 0.1 Å.

#### An added electron

VASP printed this energy after each step of the relaxation, in eV, and then these last iterations.

```
   1 F= -.21894310E+04 E0= -.21894294E+04  d E =-.309265E-02  mag=    71.0000
   1 F= -.21895650E+04 E0= -.21895637E+04  d E =-.218957E+04  mag=    71.0000
   1 F= -.21895783E+04 E0= -.21895771E+04  d E =-.238377E-02  mag=    71.0000
   1 F= -.21895420E+04 E0= -.21895401E+04  d E =-.374535E-02  mag=    71.0000
   1 F= -.21895366E+04 E0= -.21895348E+04  d E =-.218954E+04  mag=    71.0000
   2 F= -.21895650E+04 E0= -.21895634E+04  d E =-.218957E+04  mag=    71.0000
   3 F= -.21895392E+04 E0= -.21895370E+04  d E =-.218954E+04  mag=    71.0000
   4 F= -.21895789E+04 E0= -.21895769E+04  d E =-.218958E+04  mag=    71.0000
   5 F= -.21895542E+04 E0= -.21895511E+04  d E =-.218955E+04  mag=    71.0000
   6 F= -.21895828E+04 E0= -.21895800E+04  d E =-.218958E+04  mag=    71.0000
   7 F= -.21895616E+04 E0= -.21895583E+04  d E =-.218956E+04  mag=    71.0000
   8 F= -.21895757E+04 E0= -.21895724E+04  d E =-.218958E+04  mag=    71.0000
   9 F= -.21895546E+04 E0= -.21895513E+04  d E =-.218955E+04  mag=    71.0000
  10 F= -.21895721E+04 E0= -.21895688E+04  d E =-.218957E+04  mag=    71.0000
  11 F= -.21895363E+04 E0= -.21895342E+04  d E =-.218954E+04  mag=    71.0000
  12 F= -.21895773E+04 E0= -.21895751E+04  d E =-.218958E+04  mag=    71.0000
   1 F= -.21895816E+04 E0= -.21895801E+04  d E =-.300962E-02  mag=    71.0000

       N       E                     dE             d eps       ncg     rms          rms(c)
DAV:   1    -0.218958189017E+04   -0.21896E+04   -0.59709E-03  1065   0.210E-01    0.603E-01
DAV:   2    -0.218958170002E+04    0.19015E-03   -0.12075E-03  1005   0.626E-02    0.508E-01
DAV:   3    -0.218958156335E+04    0.13667E-03   -0.31118E-04  1005   0.463E-02
   1 F= -.21895816E+04 E0= -.21895801E+04  d E =-.300962E-02  mag=    71.0000

  free  energy   TOTEN  =     -2189.58156335 eV
  energy  without entropy=    -2189.57855373  energy(sigma->0) =    -2189.58005854
```

It started from the perfect crystal's positions, with the bonds round one or two ions bent to hold the extra charge, slightly shaken. In 17 steps F fell by 0.15 eV, E0 ended at −2189.5801 eV, and the largest force ended at 0.075 eV/Å. The cell's moment is 71.00 μB, against 72.00 without the defect. The last 14 of those steps, a run of their own, and the second sampling of k took 283 min of wall time on 60 CPU cores.

Its atoms are Fe 1 to 12, Ni 13 to 24, Zn 25 to 36 and I 37 to 108. None ended more than 0.06 Å from its place in the perfect crystal.

VASP's levels round the last filled one were these, in eV.

```
 spin component 1
 k-point     1 :       0.1880    0.3950    0.5000
  band No.  band energies     occupation
    463       2.3810      1.00000
    464       2.3963      1.00000
    465       2.4323      1.00000
    466       2.4411      1.00000
    467       2.5389      1.00000
    468       2.6128      1.00000
    469       5.7889      0.00000
    470       5.9132      0.00000
    471       5.9464      0.00000
    472       6.0051      0.00000
    473       6.0271      0.00000
    474       6.1425      0.00000
 spin component 2
 k-point     1 :       0.1880    0.3950    0.5000
  band No.  band energies     occupation
    392       2.2799      1.00000
    393       2.2969      1.00000
    394       2.3100      1.00000
    395       2.3355      1.00000
    396       2.3657      1.00000
    397       4.1890      0.94894
    398       4.2355      0.04904
    399       4.2527      0.00201
    400       4.3005      0.00000
    401       4.3078      0.00000
    402       4.3460      0.00000
    403       4.3693      0.00000
```

The mean potential at the atoms differs from the perfect cell's so that −0.037 eV is added to each, and the perfect cell's highest filled level, 2.502 eV, is taken away. The shares are from VASP's projections on the atoms.

| Spin | Band | Level (eV) | Filling | Atoms spanned | Largest shares |
|---|---|---|---|---|---|
| up | 468 | 0.07 | 1.00 | 58.4 | I76 3%, I59 3%, I66 3% |
| up | 469 | 3.25 | 0.00 | 39.3 | Zn31 4%, Zn27 4%, Zn29 4% |
| down | 397 | 1.65 | 0.95 | 8.2 | Ni14 17%, Ni22 16%, Ni21 15% |
| down | 398 | 1.70 | 0.05 | 11.3 | Ni15 18%, Ni23 16%, Ni13 9% |

The orbital that holds the electron, or part of it, spans 8.2 atoms and lies near the conduction band's edge, so the electron has gone to the band. It didn't trap itself from this one start, though another start might find a trapped state.

### All the formation energies

| Defect | Charge | I-rich (eV) | I-poor (eV) | Error bar (eV) |
|---|---|---|---|---|
| Zn vacancy | +1 | 1.42 | 2.90 | 0.18 |
| Zn vacancy | 0 | 1.40 | 2.89 | 0.03 |
| Zn vacancy | −1 | 1.73 | 3.22 | 0.07 |
| Zn vacancy | −2 | 2.76 | 4.25 | 0.19 |
| Zn interstitial | +2 | 1.25 | −0.24 | 0.28 |
| Zn interstitial | +1 | 2.03 | 0.54 | 0.07 |
| Zn-on-Fe antisite | 0 | 0.25 | 0.25 | 0.07 |
| Zn-on-Ni antisite | 0 | 0.19 | 0.19 | 0.01 |
| Fe vacancy | 0 | 0.81 | 2.30 | 0.07 |
| Fe vacancy | −1 | 1.38 | 2.87 | 0.08 |
| Fe vacancy | −2 | 2.45 | 3.94 | 0.18 |
| Fe interstitial | +2 | 1.11 | −0.38 | 0.15 |
| Fe interstitial | +1 | 2.13 | 0.64 | 0.07 |
| Fe interstitial | 0 | 3.55 | 2.06 | 0.01 |
| Fe-on-Zn antisite | +1 | 0.33 | 0.33 | 0.06 |
| Fe-on-Zn antisite | 0 | 0.07 | 0.07 | 0.07 |
| Fe-on-Ni antisite | 0 | −0.07 | −0.07 | 0.01 |
| Ni vacancy | +1 | 0.68 | 2.16 | 0.13 |
| Ni vacancy | 0 | 0.60 | 2.08 | 0.01 |
| Ni vacancy | −1 | 1.16 | 2.64 | 0.09 |
| Ni vacancy | −2 | 2.25 | 3.74 | 0.19 |
| Ni interstitial | +2 | 1.30 | −0.18 | 0.19 |
| Ni interstitial | +1 | 1.78 | 0.29 | 0.09 |
| Ni interstitial | 0 | 2.64 | 1.16 | 0.03 |
| Ni-on-Zn antisite | 0 | 0.36 | 0.36 | 0.07 |
| Ni-on-Fe antisite | 0 | −0.03 | −0.03 | 0.09 |
| I vacancy | +1 | 1.03 | 0.29 | 0.13 |
| I vacancy | 0 | 2.04 | 1.30 | 0.01 |
| I interstitial | +1 | 1.62 | 2.37 | 0.23 |
| I interstitial | 0 | 1.48 | 2.22 | 0.07 |
| I interstitial | −1 | 2.98 | 3.73 | 0.08 |

These are for a Fermi level at the valence band's top, and each grows by its charge times the Fermi level.

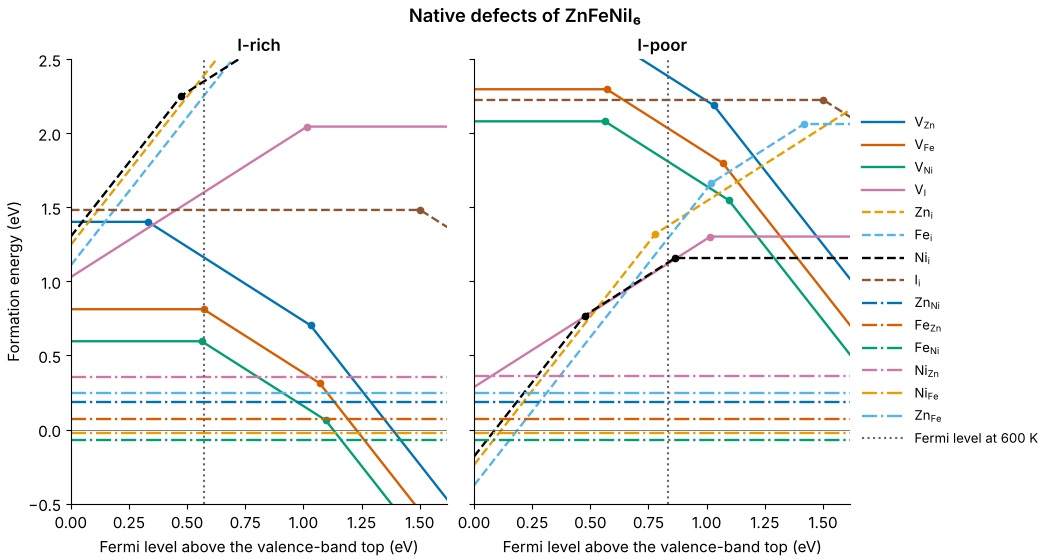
Each defect's formation energy against the Fermi level, in the lowest of the charge states that gave an energy, under I-rich and I-poor conditions. A line's slope is the charge, and a dot is a transition level. Vacancies (V) are solid, interstitials (i) dashed and antisites dash-dotted. The dotted line is the Fermi level at which the undoped crystal is neutral at 600 K. Lines above 2.5 eV or below −0.5 eV are cut off.

| Defect | Transition levels (eV above the valence band's top) |
|---|---|
| Zn vacancy | (0/−1) at 0.33 ± 0.05; (−1/−2) at 1.03 ± 0.20 |
| Zn interstitial | (+2/+1) at 0.78 ± 0.27 |
| Zn-on-Ni antisite | 0 throughout, of the charges tried |
| Fe vacancy | (0/−1) at 0.57 ± 0.04; (−1/−2) at 1.07 ± 0.20 (at 0 a hole is on a host Fe 3.8 Å away) (at −1 the hole is on a host Fe 3.8 Å away) |
| Fe interstitial | (+2/+1) at 1.02 ± 0.17; (+1/0) at 1.42 ± 0.07 (at 0 an electron is on a host Ni 6.0 Å away) |
| Fe-on-Zn antisite | 0 throughout, of the charges tried (no energy for charge −1) |
| Fe-on-Ni antisite | 0 throughout, of the charges tried |
| Ni vacancy | (0/−1) at 0.56 ± 0.09; (−1/−2) at 1.10 ± 0.21 (at 0 a hole is on a host Fe 3.9 Å away) (at −1 the hole is on a host Fe 3.9 Å away) |
| Ni interstitial | (+2/+1) at 0.48 ± 0.21; (+1/0) at 0.86 ± 0.10 |
| Ni-on-Zn antisite | 0 throughout, of the charges tried |
| Ni-on-Fe antisite | 0 throughout, of the charges tried |
| I interstitial | (0/−1) at 1.50 ± 0.06 |
| Zn-on-Fe antisite | 0 throughout, of the charges tried |
| I vacancy | (+1/0) at 1.02 ± 0.13 |

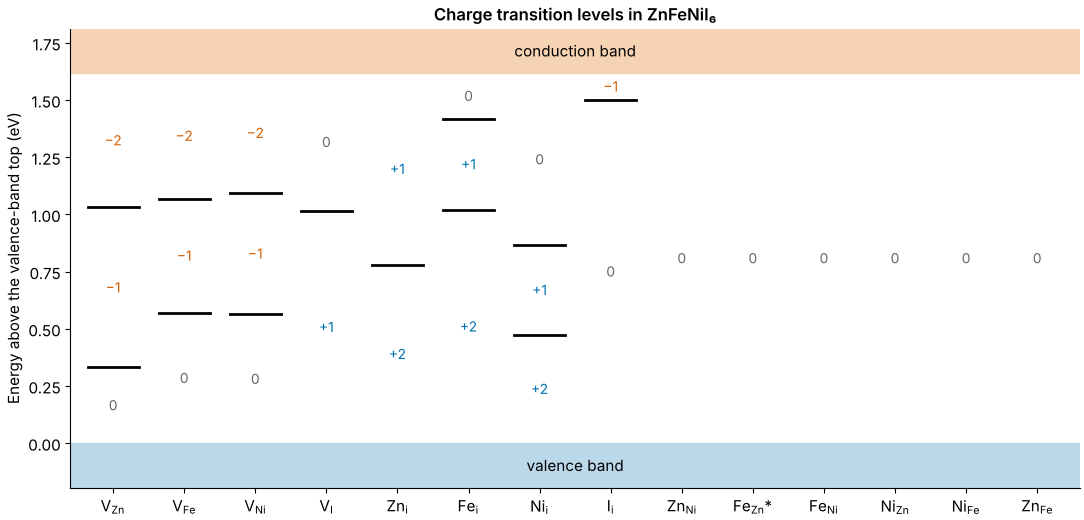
Each defect's transition levels in the gap, as black bars, with the charge that it takes for a Fermi level between them. Only some charges were tried, so a level can be missing, most of all for a dear defect. A defect without a bar keeps one of those charges across the gap, and a range too narrow for a label has none. A star marks one for which some charge gave no energy, so that its levels may be incomplete or misplaced.

### Disorder that keeps the composition

A set of defects that changes neither the composition nor the charge has an energy that depends on no chemical potential or band edge. Its members are far apart, and take the cheapest of their calculated charges that cancel, one for each kind. Where a charge gave no energy, that can force unlikely ones, and the sum is only an upper bound. In its error bar their changes with k add with their signs. A set whose energy is negative means that this ordering isn't the lowest, so the equilibrium below is only formal.

| Set | Defects | Their E_f against the pure elements (eV) | Sum (eV) | For each defect (eV) |
|---|---|---|---|---|
| Fe–Ni exchange | Fe-on-Ni antisite at 0, Ni-on-Fe antisite at 0 | (−0.32) + (0.23) | −0.10 ± 0.09 | −0.05 |
| Zn–Fe exchange | Zn-on-Fe antisite at 0, Fe-on-Zn antisite at 0 | (0.09) + (0.23) | 0.32 ± 0.14 | 0.16 |
| Zn–Ni exchange | Zn-on-Ni antisite at 0, Ni-on-Zn antisite at 0 | (−0.23) + (0.77) | 0.54 ± 0.07 | 0.27 |
| Ni Frenkel pair | Ni vacancy at −1, Ni interstitial at +1 | (2.74) + (0.19) | 2.94 ± 0.14 | 1.47 |
| Schottky set | Fe vacancy at −2, 6 × I vacancy at +1, Ni vacancy at −2, Zn vacancy at −2 | (4.29) + 6 × (1.02) + (3.84) + (4.76), with 9 atoms returned to the crystal at −0.594 each | 13.64 ± 0.84 | 1.52 |
| Fe Frenkel pair | Fe vacancy at −1, Fe interstitial at +1 | (3.22) + (0.29) | 3.51 ± 0.11 | 1.76 |
| I Frenkel pair | I vacancy at 0, I interstitial at 0 | (2.03) + (1.50) | 3.53 ± 0.07 | 1.76 |
| Zn Frenkel pair | Zn vacancy at −1, Zn interstitial at +1 | (3.73) + (0.03) | 3.76 ± 0.12 | 1.88 |

### Equilibrium

A charge state's concentration is its sites per cm³ times exp(−E_f/kT), held below the number of sites, which a defect's charges share, and the Fermi level is where all charges cancel. Different defects don't compete for a site. Only the chosen site and its equivalents are counted. The entropy of vibrations and of spins is left out, as are clusters of defects. Free carriers follow Boltzmann's statistics in one parabolic valley, whose mass comes from the curvatures along x, y and z at the band's very edge. Those are taken from the calculation that relaxed the crystal with no Hubbard term. In a band this undercounts the states, and so the carriers, if there are several valleys, other bands near the edge, or a heavy direction between the axes. For holes the inverse masses along x, y and z are 0.283, 0.546 and 0.000, of which any under 0.02 in size counts as that, so the mass is (1² × 3.53 × 1.83 × 50.00)^(1/3) = 6.87, where the first factor is the edge's degeneracy. For electrons the inverse masses along x, y and z are 0.882, 1.260 and 0.010, of which any under 0.02 in size counts as that, so the mass is (1² × 1.13 × 0.79 × 50.00)^(1/3) = 3.56, where the first factor is the edge's degeneracy. With a net moment each edge is taken to have one spin, so a band offers (2πmkT/h²)^(3/2) states, which at 600 K is 6.4×10²⁰ cm⁻³ for holes and 2.4×10²⁰ cm⁻³ for electrons. The temperatures are chosen to show the trend, and aren't a recipe for growth. The crystal may not survive the higher ones.

#### I-rich

|  | 450 K | 600 K | 750 K | 900 K | E_f at 600 K (eV) |
|---|---|---|---|---|---|
| Fermi level (eV) | 0.57 | 0.57 | 0.58 | 0.59 |  |
| Fe-on-Ni antisite at 0 (cm⁻³) | 7.1×10²⁰ | 6.6×10²⁰ | 6.2×10²⁰ | 5.9×10²⁰ | −0.07 |
| Ni-on-Fe antisite at 0 (cm⁻³) | 5.5×10²⁰ | 5.2×10²⁰ | 5.0×10²⁰ | 4.9×10²⁰ | −0.03 |
| Fe-on-Zn antisite at 0 (cm⁻³) | 1.2×10²⁰ | 1.7×10²⁰ | 2.1×10²⁰ | 2.4×10²⁰ | 0.07 |
| Zn-on-Ni antisite at 0 (cm⁻³) | 6.6×10¹⁸ | 2.2×10¹⁹ | 4.3×10¹⁹ | 6.8×10¹⁹ | 0.19 |
| Zn-on-Fe antisite at 0 (cm⁻³) | 1.5×10¹⁸ | 7.1×10¹⁸ | 1.8×10¹⁹ | 3.3×10¹⁹ | 0.25 |
| Ni-on-Zn antisite at 0 (cm⁻³) | 8.2×10¹⁶ | 8.2×10¹⁷ | 3.3×10¹⁸ | 8.2×10¹⁸ | 0.36 |
| Ni vacancy at −1 (cm⁻³) | 1.9×10¹⁴ | 9.9×10¹⁵ | 1.1×10¹⁷ | 5.5×10¹⁷ | 0.59 |
| Ni vacancy at 0 (cm⁻³) | 1.8×10¹⁴ | 8.2×10¹⁵ | 8.2×10¹⁶ | 3.8×10¹⁷ | 0.60 |
| Fe vacancy at −1 (cm⁻³) | 5.9×10¹¹ | 1.3×10¹⁴ | 3.4×10¹⁵ | 3.0×10¹⁶ | 0.81 |
| Fe vacancy at 0 (cm⁻³) | 6.7×10¹¹ | 1.3×10¹⁴ | 2.9×10¹⁵ | 2.4×10¹⁶ | 0.81 |
| Fe-on-Zn antisite at +1 (cm⁻³) | 6.8×10¹⁰ | 1.8×10¹³ | 4.8×10¹⁴ | 4.2×10¹⁵ | 0.90 |
| Ni vacancy at −2 (cm⁻³) | 2.2×10⁸ | 4.0×10¹¹ | 3.8×10¹³ | 8.2×10¹⁴ | 1.11 |
| Zn vacancy at −1 (cm⁻³) | 6.9×10⁷ | 1.4×10¹¹ | 1.5×10¹³ | 3.3×10¹⁴ | 1.16 |
| Ni vacancy at +1 (cm⁻³) | 9.9×10⁶ | 2.6×10¹⁰ | 2.9×10¹² | 6.6×10¹³ | 1.25 |
| Free holes (cm⁻³) | 1.9×10¹⁴ | 1.0×10¹⁶ | 1.1×10¹⁷ | 5.8×10¹⁷ |  |
| Free electrons (cm⁻³) | 2.5×10⁸ | 3.9×10¹¹ | 3.6×10¹³ | 7.7×10¹⁴ |  |
| Fermi level after cooling to 300 K (eV) | 0.45 | 0.40 | 0.37 | 0.34 |  |
| Free holes after cooling (cm⁻³) | 5.4×10¹² | 3.8×10¹³ | 1.3×10¹⁴ | 4.0×10¹⁴ |  |
| Free electrons after cooling (cm⁻³) | 2.3×10⁰ | under 1 | under 1 | under 1 |  |

The neutrality was solved again 300 times, with each formation energy drawn independently from its error bar. The middle 68% of those put the Fermi level at 600 K at 0.53 to 0.61 eV and the Fe-on-Ni antisite at 0 at 6.3×10²⁰ to 6.8×10²⁰ cm⁻³, and after cooling gave 1.0×10¹³ to 3.5×10¹⁴ free holes and under 1 to 1.2×10⁰ free electrons per cm³.

When I-rich, the Fe-on-Ni antisite at 0 fills 79% of the sites equivalent to its own at 600 K, which is beyond the dilute limit, so the figures only show that such disorder is easy.

#### I-poor

|  | 450 K | 600 K | 750 K | 900 K | E_f at 600 K (eV) |
|---|---|---|---|---|---|
| Fermi level (eV) | 0.83 | 0.83 | 0.84 | 0.85 |  |
| Fe-on-Ni antisite at 0 (cm⁻³) | 7.1×10²⁰ | 6.6×10²⁰ | 6.2×10²⁰ | 5.9×10²⁰ | −0.07 |
| Ni-on-Fe antisite at 0 (cm⁻³) | 5.5×10²⁰ | 5.2×10²⁰ | 5.0×10²⁰ | 4.9×10²⁰ | −0.03 |
| Fe-on-Zn antisite at 0 (cm⁻³) | 1.1×10²⁰ | 1.7×10²⁰ | 2.1×10²⁰ | 2.4×10²⁰ | 0.07 |
| Zn-on-Ni antisite at 0 (cm⁻³) | 6.7×10¹⁸ | 2.2×10¹⁹ | 4.4×10¹⁹ | 6.8×10¹⁹ | 0.19 |
| Zn-on-Fe antisite at 0 (cm⁻³) | 1.5×10¹⁸ | 7.1×10¹⁸ | 1.8×10¹⁹ | 3.3×10¹⁹ | 0.25 |
| Ni-on-Zn antisite at 0 (cm⁻³) | 8.1×10¹⁶ | 8.1×10¹⁷ | 3.2×10¹⁸ | 8.1×10¹⁸ | 0.36 |
| I vacancy at +1 (cm⁻³) | 2.7×10⁸ | 3.2×10¹¹ | 2.2×10¹³ | 3.6×10¹⁴ | 1.12 |
| Ni interstitial at +1 (cm⁻³) | 2.3×10⁸ | 2.8×10¹¹ | 2.0×10¹³ | 3.3×10¹⁴ | 1.13 |
| Ni interstitial at 0 (cm⁻³) | 9.0×10⁷ | 1.6×10¹¹ | 1.4×10¹³ | 2.7×10¹⁴ | 1.16 |
| Fe-on-Zn antisite at +1 (cm⁻³) | 7.7×10⁷ | 1.1×10¹¹ | 8.4×10¹² | 1.5×10¹⁴ | 1.16 |
| Fe interstitial at +2 (cm⁻³) | 3.9×10⁶ | 1.1×10¹⁰ | 1.4×10¹² | 3.3×10¹³ | 1.29 |
| I vacancy at 0 (cm⁻³) | 2.1×10⁶ | 9.5×10⁹ | 1.5×10¹² | 4.2×10¹³ | 1.30 |
| Zn interstitial at +1 (cm⁻³) | 3.8×10⁵ | 2.3×10⁹ | 4.2×10¹¹ | 1.4×10¹³ | 1.38 |
| Zn interstitial at +2 (cm⁻³) | 1.1×10⁵ | 7.9×10⁸ | 1.6×10¹¹ | 5.6×10¹² | 1.43 |
| Free holes (cm⁻³) | 2.2×10¹¹ | 6.2×10¹³ | 2.0×10¹⁵ | 2.1×10¹⁶ |  |
| Free electrons (cm⁻³) | 2.2×10¹¹ | 6.3×10¹³ | 2.0×10¹⁵ | 2.2×10¹⁶ |  |
| Fermi level after cooling to 300 K (eV) | 0.94 | 1.07 | 1.17 | 1.25 |  |
| Free holes after cooling (cm⁻³) | 4.3×10⁴ | 2.4×10² | 5.9×10⁰ | under 1 |  |
| Free electrons after cooling (cm⁻³) | 2.9×10⁸ | 5.2×10¹⁰ | 2.1×10¹² | 5.6×10¹³ |  |

The neutrality was solved again 300 times, with each formation energy drawn independently from its error bar. The middle 68% of those put the Fermi level at 600 K at 0.83 to 0.84 eV and the Fe-on-Ni antisite at 0 at 6.3×10²⁰ to 6.8×10²⁰ cm⁻³, and after cooling gave 2.6×10⁰ to 2.9×10² free holes and 4.3×10¹⁰ to 4.7×10¹² free electrons per cm³.

When I-poor, the Fe-on-Ni antisite at 0 fills 79% of the sites equivalent to its own at 600 K, which is beyond the dilute limit, so the figures only show that such disorder is easy.

In cooling, each kind of defect keeps the number that it had when hot, and only its charge changes.

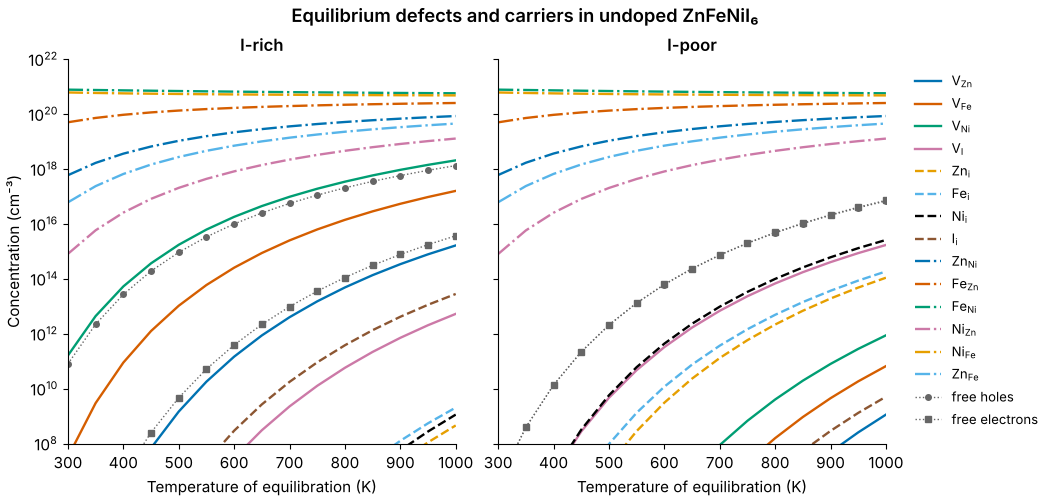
The concentrations of defects, summed over their charge states, and of carriers, if the crystal reaches equilibrium at each temperature. The formation energies and chemical potentials are those at 0 K. Two defects that compensate each other have nearly the same curve, so one can hide the other. What stays below the axis is left out.

#### With the masses of the whole bands

The calculation of the carriers' transport fitted the whole of its own r²SCAN+U bands, and gave density-of-states masses at 300 K of 3.66 for holes and 2.49 for electrons. Such masses change with the temperature, but held at those values they make 2(2πmkT/h²)^(3/2) at 600 K 5.0×10²⁰ and 2.8×10²⁰ cm⁻³. Solving the neutrality again with them shows how much the masses matter.

| Condition | Fermi level at 600 K (eV) | Free holes (cm⁻³) | Free electrons (cm⁻³) | Holes after cooling (cm⁻³) | Electrons after cooling (cm⁻³) |
|---|---|---|---|---|---|
| I-rich | 0.57 | 8.8×10¹⁵ | 4.0×10¹¹ | 3.3×10¹³ | under 1 |
| I-poor | 0.82 | 5.9×10¹³ | 6.0×10¹³ | 1.7×10² | 6.5×10¹⁰ |

Everything else here keeps the masses at the edges.

### Limits on doping

Doping moves the Fermi level towards a band, which makes the defects of opposite sign cheaper, and it stops where one of them costs nothing. Each limit is taken at the point of the chemical potentials' region that favours it most, which a linear programme finds, and which can lie between corners. For p-type doping that is Δμ = −1.55 eV for Zn, −1.39 eV for Fe, −1.13 eV for Ni and −0.21 eV for I. For n-type doping that is Δμ = −0.51 eV for Zn, −0.35 eV for Fe, −0.10 eV for Ni and −0.73 eV for I. No native donor forbids p-type doping under the best conditions: the first, the Fe-on-Zn antisite at +1 (tied with the Fe interstitial at +2), would cost nothing only with the Fermi level 0.33 eV inside the band. No native acceptor forbids n-type doping under the best conditions: the first, the Ni vacancy at −2, would cost nothing only with the Fermi level 0.25 eV inside the band. This says nothing of whether a suitable dopant exists.

### Limits

The supercell has 108 atoms, and a larger one gave no usable comparison. Each kind was calculated on one site, from one start for each charge, except for the few that were started again, where the lowest corrected formation energy counts. Clusters and impurities are left out, so the commonest defect is only that among defects of single atoms. The diagrams, the sets and the equilibrium lack the Fe-on-Zn antisite at −1, for which no run reached a usable energy. In 2 of the states that count the energy had nearly stopped falling, but a force of over 0.1 eV/Å was left. The error bars cover the k-points, the charge correction and the unfinished relaxation, and leave out the cell's size, the functional and any lower minimum that no start found. The gap of 1.62 eV is that of r²SCAN+rVV10+U, against 2.23 eV in HSE06, and the free carriers and doping limits depend on it. Charges beyond those listed weren't tried. Semilocal DFT tends to bind holes on anions too weakly. The filling of the shells with U wasn't controlled, so part of an energy's change with k may be a change of filling. Spin–orbit coupling is left out. The balance between an ion's charges, and so the levels and chemical potentials, depends on U. Only one of the polymorph's orderings was used, and it stands for orderings with 76% of the weight at 300 K. The ions' moments start parallel. A Hubbard term is added, with U − J = 2.2 eV on the d shell of Fe (fitted so that the shell has HSE06's moment) and 2.3 eV on the d shell of Ni (fitted so that the shell has HSE06's moment), in the crystal and in every phase that holds those elements.

## Dopants and hydrogen in polymorph F3 of ZnFeNiI₆

### The set-up

A dopant is useful if it takes a site as an ion of another charge, and leaves its spare electron or hole in a band. For each of the crystal's ions, the ion of one charge more or less that is nearest to it in tabulated radius, from a list of common dopants, was tried where one was near enough. Hydrogen, which gets into most crystals, was put between the sites.

The supercell of 108 atoms, the settings of VASP's r²SCAN+rVV10+U, the formation energy and the crystal's chemical potentials are those of the native point defects. There the perfect cell's energy was −2193.7874 eV, and the band edges gave E_v = 2.486 eV and a gap of 1.62 eV.

### The dopants' chemical potentials

Each dopant is as rich as it can be without forming its pure element, or one of a few of its binaries with the crystal's elements. Unlike the crystal's own competing phases, these keep their calculated energies. Its other compounds weren't calculated, and any that form first would raise its formation energy, so these values favour dissolving it. The transition levels don't depend on that. A substitute was tried ionised and neutral, and with one more carrier if the neutral one kept its first, since two carriers together can be cheaper than one.

VASP's last line for each pure dopant is this, with the cell that it's for.

```
Sc2     1 F= -.22179520E+02 E0= -.22170399E+02  d E =-.182421E-01
Te3     1 F= -.75736764E+02 E0= -.75736744E+02  d E =-.405979E-04
Cu1     1 F= -.10538473E+02 E0= -.10537720E+02  d E =-.150611E-02
In1     1 F= -.22215227E+02 E0= -.22213985E+02  d E =-.248297E-02
Li1     1 F= -.23163638E+01 E0= -.23147652E+01  d E =-.319722E-02
H2      1 F= -.67942095E+01 E0= -.67942095E+01  d E =-.125739E-33
```

So for each atom they have −11.0852 eV for Sc, −25.2456 eV for Te, −10.5377 eV for Cu, −22.2140 eV for In, −2.3148 eV for Li and −3.3971 eV for H.

For the binaries it printed these.

```
Sc2I6       1 F= -.17975524E+03 E0= -.17975524E+03  d E =-.109450E-29
Zn1Te1      1 F= -.34864504E+02 E0= -.34864504E+02  d E =-.105268E-19
Fe2Te2      1 F= -.76072134E+02 E0= -.76066457E+02  d E =-.113531E-01  mag=     5.9658
Fe2Te4      1 F= -.12693612E+03 E0= -.12693107E+03  d E =-.100893E-01  mag=     6.7290
Ni2Te2      1 F= -.71773060E+02 E0= -.71766978E+02  d E =-.121656E-01
Ni6Te4      1 F= -.16477000E+03 E0= -.16476944E+03  d E =-.110608E-02  mag=     1.3220
Ni1Te2      1 F= -.61531512E+02 E0= -.61531373E+02  d E =-.278466E-03
Cu4I4       1 F= -.14102016E+03 E0= -.14102016E+03  d E =-.123324E-12
In2I6       1 F= -.19536156E+03 E0= -.19536156E+03  d E =-.108668E-20
In2I2       1 F= -.95202232E+02 E0= -.95202232E+02  d E =-.148834E-29
Li1I1       1 F= -.29395627E+02 E0= -.29395627E+02  d E =-.539234E-35
Ni2H4       1 F= -.34272940E+02 E0= -.34269992E+02  d E =-.589562E-02
H8I8        1 F= -.22190326E+03 E0= -.22190326E+03  d E =-.967302E-16
```

A binary D_m X_n with a formation energy ΔH from the pure elements allows at most Δμ(D) = (ΔH − n Δμ(X))/m.

| Binary | ΔH (eV for its formula) | Most Δμ of the dopant, I-rich (eV) | Most Δμ of the dopant, I-poor (eV) |
|---|---|---|---|
| ScI₃ | −5.77 | −5.81 | −3.58 |
| ZnTe | −1.06 | 0.94 | −0.55 |
| FeTe | −0.21 | 1.63 | 0.15 |
| FeTe₂ | −0.39 | 0.72 | −0.02 |
| NiTe | −0.35 | 1.23 | −0.26 |
| Ni₃Te₂ | −1.04 | 1.85 | −0.37 |
| NiTe₂ | −0.76 | 0.41 | −0.33 |
| CuI | −0.38 | −0.39 | 0.35 |
| InI₃ | −2.44 | −2.48 | −0.26 |
| InI | −1.05 | −1.06 | −0.32 |
| LiI | −2.74 | −2.75 | −2.01 |
| NiH₂ | −0.06 | 0.76 | 0.02 |
| HI | 0.00 | −0.01 | 0.73 |

The lowest limit counts, and the pure element's is 0.

| Dopant | Δμ, I-rich (eV) | Δμ, I-poor (eV) |
|---|---|---|
| Sc | −5.81, by ScI₃ | −3.58, by ScI₃ |
| Te | 0.00, by Te | −0.55, by ZnTe |
| Cu | −0.39, by CuI | 0.00, by Cu |
| In | −2.48, by InI₃ | −0.32, by InI |
| Li | −2.75, by LiI | −2.01, by LiI |
| H | −0.01, by HI | 0.00, by H |

### Choosing each dopant's site

Each was first relaxed on every distinct site, neutral, in the potential PET-MAD, which returned these energies in eV. A star marks a relaxation that hadn't ended. An element's distinct sites are numbered, and so are the voids between the atoms, the widest first.

| Dopant | Sites |
|---|---|
| Sc-on-Zn substitute | Zn1 −341.755; Zn2 −341.751; Zn3 −341.752; Zn4 −341.750 |
| Te-on-I substitute | I1 −338.402; I2 −338.240; I3 −337.198; I4 −338.382; I5 −338.394; I6 −338.225; I7 −338.228; I8 −337.150; I9 −337.160; I10 −337.163; I11 −338.231; I12 −338.234; I13 −338.240; I14 −338.413; I15 −337.129; I16 −338.221; I17 −338.219; I18 −338.398; I19 −338.394; I20 −337.211; I21 −337.159; I22 −337.162; I23 −338.399; I24 −338.396 |
| Cu-on-Fe substitute | Fe1 −333.139; Fe2 −333.130; Fe3 −333.146; Fe4 −333.137 |
| In-on-Fe substitute | Fe1 −332.916; Fe2 −332.907; Fe3 −332.904; Fe4 −332.896 |
| Li-on-Zn substitute | Zn1 −338.165; Zn2 −338.171; Zn3 −338.172; Zn4 −338.171 |
| Sc-on-Ni substitute | Ni1 −339.779; Ni2 −339.799; Ni3 −339.788; Ni4 −339.792 |
| H interstitial | void 1 −337.511*; void 2 −339.154; void 3 −339.164; void 4 −337.489*; void 5 −337.478*; void 6 −337.430*; void 7 −338.847*; void 8 −338.810* |

Together these 52 relaxations took 3 min of wall time on 60 CPU cores.

### The dopants, one by one

Each cell's orbitals, correction and error bar are found as for the native defects.

#### The Sc-on-Zn substitute, on site Zn1

##### Charge +1

VASP printed this energy after each step of the relaxation, in eV, and then these last iterations.

```
   1 F= -.22012888E+04 E0= -.22012888E+04  d E =-.137489E-20  mag=    72.0000
   1 F= -.22016552E+04 E0= -.22016552E+04  d E =-.220166E+04  mag=    72.0000
   2 F= -.22017332E+04 E0= -.22017332E+04  d E =-.220173E+04  mag=    72.0000
   3 F= -.22017393E+04 E0= -.22017393E+04  d E =-.220174E+04  mag=    72.0000
   4 F= -.22017537E+04 E0= -.22017537E+04  d E =-.220175E+04  mag=    72.0000
   5 F= -.22017453E+04 E0= -.22017453E+04  d E =-.220175E+04  mag=    72.0000
   6 F= -.22017597E+04 E0= -.22017597E+04  d E =-.220176E+04  mag=    72.0000
   7 F= -.22017534E+04 E0= -.22017534E+04  d E =-.220175E+04  mag=    72.0000
   8 F= -.22017623E+04 E0= -.22017623E+04  d E =-.220176E+04  mag=    72.0000
   9 F= -.22017567E+04 E0= -.22017567E+04  d E =-.220176E+04  mag=    72.0000
  10 F= -.22017637E+04 E0= -.22017637E+04  d E =-.220176E+04  mag=    72.0000
  11 F= -.22017570E+04 E0= -.22017570E+04  d E =-.220176E+04  mag=    72.0000
  12 F= -.22017637E+04 E0= -.22017637E+04  d E =-.220176E+04  mag=    72.0000
  13 F= -.22017203E+04 E0= -.22017203E+04  d E =-.220172E+04  mag=    72.0000
   1 F= -.22017650E+04 E0= -.22017650E+04  d E =-.102169E-11  mag=    72.0000

       N       E                     dE             d eps       ncg     rms          rms(c)
DAV:   1    -0.220176503691E+04   -0.22018E+04   -0.27277E-04  1096   0.343E-02    0.255E-02
DAV:   2    -0.220176504187E+04   -0.49595E-05   -0.53386E-05  1032   0.213E-02    0.266E-02
DAV:   3    -0.220176504370E+04   -0.18301E-05   -0.18734E-05  1008   0.113E-02
   1 F= -.22017650E+04 E0= -.22017650E+04  d E =-.102169E-11  mag=    72.0000

  free  energy   TOTEN  =     -2201.76504370 eV
  energy  without entropy=    -2201.76504370  energy(sigma->0) =    -2201.76504370
```

At this charge every ion could keep its nominal one. It started from the perfect crystal's positions, slightly shaken. In 15 steps F fell by 0.48 eV, E0 ended at −2201.7650 eV, and the largest force ended at 0.078 eV/Å. The cell's moment is 72.00 μB, against 72.00 without the defect. The relaxation took 450 min of wall time on 16 CPU cores.

Its atoms are Sc 1, Fe 2 to 13, Ni 14 to 25, Zn 26 to 36 and I 37 to 108. These are the relaxed atoms nearest to the defect, and any others that moved far, with the moments that VASP found in their spheres.

| Atom | From the defect (Å) | Offset x, y, z (Å) | Moved (Å) | Moment (μB) |
|---|---|---|---|---|
| Sc1 (the defect's) | 0.00 | 0.00 0.00 0.00 | 0.05 | 0.00 |
| I99 | 2.71 | 0.23 −2.31 −1.41 | 0.09 | 0.00 |
| I87 | 2.72 | −1.88 1.36 −1.43 | 0.08 | 0.00 |
| I106 | 2.73 | 2.34 1.36 −0.40 | 0.14 | 0.00 |
| I93 | 2.74 | −0.80 −0.47 2.58 | 0.18 | 0.00 |
| Zn36 | 4.13 | 3.03 1.79 2.15 | 0.12 | 0.00 |
| Zn34 | 4.18 | −3.11 −1.81 2.14 | 0.16 | 0.00 |
| Zn28 | 4.21 | 2.17 −3.61 0.01 | 0.17 | 0.00 |
| Zn32 | 4.22 | −2.09 3.67 0.01 | 0.16 | 0.00 |
| I94 | 4.30 | −3.70 −2.16 −0.35 | 0.05 | 0.00 |
| I68 | 4.67 | 1.11 3.02 3.39 | 0.03 | 0.00 |
| I56 | 4.69 | 3.18 −0.48 3.41 | 0.02 | 0.00 |
| I97 | 4.77 | 0.12 0.02 −4.77 | 0.01 | 0.12 |
| I57 | 4.80 | 1.31 −3.94 2.42 | 0.01 | 0.00 |

VASP's levels round the last filled one were these, in eV.

```
 spin component 1
 k-point     1 :       0.1880    0.3950    0.5000
  band No.  band energies     occupation
    462       2.4630      1.00000
    463       2.4866      1.00000
    464       2.5106      1.00000
    465       2.5283      1.00000
    466       2.6122      1.00000
    467       2.6979      1.00000
    468       4.3039      0.00000
    469       4.5777      0.00000
    470       4.6889      0.00000
    471       4.7761      0.00000
    472       4.8191      0.00000
    473       5.7993      0.00000
 spin component 2
 k-point     1 :       0.1880    0.3950    0.5000
  band No.  band energies     occupation
    390       2.3389      1.00000
    391       2.3881      1.00000
    392       2.4048      1.00000
    393       2.4269      1.00000
    394       2.4340      1.00000
    395       2.4719      1.00000
    396       4.2987      0.00000
    397       4.3639      0.00000
    398       4.3720      0.00000
    399       4.3849      0.00000
    400       4.4080      0.00000
    401       4.4365      0.00000
```

The mean potential at the atoms differs from the perfect cell's so that −0.045 eV is added to each, and the perfect cell's highest filled level, 2.502 eV, is taken away. The shares are from VASP's projections on the atoms.

| Spin | Band | Level (eV) | Filling | Atoms spanned | Largest shares |
|---|---|---|---|---|---|
| up | 467 | 0.15 | 1.00 | 45.9 | I76 4%, I59 4%, I66 3% |
| up | 468 | 1.76 | 0.00 | 1.3 | Sc1 87% |
| down | 395 | −0.08 | 1.00 | 15.3 | Fe5 15%, Fe13 13%, Fe3 10% |
| down | 396 | 1.75 | 0.00 | 1.5 | Sc1 81% |

VASP's potentials at the atoms were these, in eV.

```
       1 -53.5790       2 -51.7660       3 -51.7361       4 -51.7499       5 -51.7099
       6 -51.7614       7 -51.7073       8 -51.7457       9 -51.7592      10 -51.7775
      11 -51.7131      12 -51.7579      13 -51.7174      14 -94.3064      15 -94.3536
      16 -94.3647      17 -94.3658      18 -94.3101      19 -94.3578      20 -94.3070
      21 -94.3622      22 -94.3333      23 -94.3567      24 -94.3628      25 -94.3825
      26 -41.7702      27 -41.7766      28 -41.9577      29 -41.7680      30 -41.7683
      31 -41.7723      32 -41.9541      33 -41.7744      34 -41.9146      35 -41.8092
      36 -41.9404      37 -97.3458      38 -97.3137      39 -97.6255      40 -97.2743
      41 -97.2825      42 -97.3021      43 -97.3426      44 -97.5670      45 -97.6567
      46 -97.7794      47 -97.2995      48 -97.3416      49 -97.3597      50 -97.2860
      51 -97.6749      52 -97.2992      53 -97.2666      54 -97.2929      55 -97.3021
      56 -97.6731      57 -97.7564      58 -97.6712      59 -97.2439      60 -97.3004
      61 -97.3454      62 -97.3209      63 -97.6725      64 -97.2644      65 -97.3251
      66 -97.2028      67 -97.3452      68 -97.6681      69 -97.6493      70 -97.7750
      71 -97.3171      72 -97.3357      73 -97.3578      74 -97.2831      75 -97.6237
      76 -97.1946      77 -97.3305      78 -97.2850      79 -97.3016      80 -97.5666
      81 -97.7583      82 -97.6782      83 -97.3193      84 -97.3104      85 -97.3259
      86 -97.3151      87 -98.0270      88 -97.2710      89 -97.2546      90 -97.3135
      91 -97.3417      92 -97.6378      93 -98.0144      94 -97.7520      95 -97.2727
      96 -97.3451      97 -97.3917      98 -97.2800      99 -98.0393     100 -97.3044
     101 -97.3077     102 -97.2946     103 -97.3086     104 -97.6513     105 -97.7567
     106 -98.0889     107 -97.2700     108 -97.3205
```

The point-charge model gives +0.142 eV for the images. Beyond 6.89 Å the 68 far atoms' potentials differ from the model's by −0.029 V, with a scatter of 0.049 V. So E_corr = 0.142 − (+1)(−0.029) = +0.171 eV.

E_defect − E_perfect = −2201.7650 − (−2193.7874) = −7.978 eV.

The error bar lacks the part for the sampling of k, which wasn't measured. The error bar is √(0.000² + 0.049² + 0.005²), which is rounded to 0.05 eV.

Against the pure elements, with E_F = 0, E_f = −7.978 + (0.171) + (−8.558) − (−11.085) + (+1)(2.486) = −2.79 ± 0.05 eV. It becomes −2.79 + (−2.00) − (−5.81) = 1.02 eV when I-rich and −2.79 + (−0.51) − (−3.58) = 0.27 eV when I-poor.

#### The Te-on-I substitute, on site I14

##### Charge +1

VASP printed this energy after each step of the relaxation, in eV, and then these last iterations.

```
   1 F= -.21959268E+04 E0= -.21959266E+04  d E =-.504209E-03  mag=    70.0156
   1 F= -.21960002E+04 E0= -.21960002E+04  d E =-.219600E+04  mag=    69.9999
   2 F= -.21960145E+04 E0= -.21960145E+04  d E =-.219601E+04  mag=    70.0004
   3 F= -.21960502E+04 E0= -.21960502E+04  d E =-.219605E+04  mag=    70.0000
   4 F= -.21960354E+04 E0= -.21960354E+04  d E =-.219604E+04  mag=    70.0001
   1 F= -.21960427E+04 E0= -.21960427E+04  d E =-.247592E-05  mag=    70.0000

       N       E                     dE             d eps       ncg     rms          rms(c)
...
DAV:   6    -0.219604046946E+04   -0.27617E-03   -0.61187E-04  1496   0.865E-02    0.260E-01
DAV:   7    -0.219604086185E+04   -0.39239E-03   -0.44146E-04  1208   0.629E-02    0.210E-01
DAV:   8    -0.219604162711E+04   -0.76526E-03   -0.57633E-04  1336   0.105E-01    0.132E-01
DAV:   9    -0.219604225903E+04   -0.63192E-03   -0.10713E-03  1808   0.751E-02    0.122E-01
DAV:  10    -0.219604252402E+04   -0.26499E-03   -0.22627E-04  1184   0.408E-02    0.117E-01
DAV:  11    -0.219604269576E+04   -0.17173E-03   -0.86436E-05  1080   0.247E-02
   1 F= -.21960427E+04 E0= -.21960427E+04  d E =-.247592E-05  mag=    70.0000

  free  energy   TOTEN  =     -2196.04269576 eV
  energy  without entropy=    -2196.04269328  energy(sigma->0) =    -2196.04269452
```

It has 2 holes more than the nominal charges would give. It started from the neutral state's atoms. In 6 steps F fell by 0.12 eV, E0 ended at −2196.0427 eV, and the largest force ended at 0.015 eV/Å. The cell's moment is 70.00 μB, against 72.00 without the defect. The relaxation took 450 min of wall time on 16 CPU cores.

Its atoms are Fe 1 to 12, Ni 13 to 24, Zn 25 to 36, Te 37 and I 38 to 108. These are the relaxed atoms nearest to the defect, and any others that moved far, with the moments that VASP found in their spheres.

| Atom | From the defect (Å) | Offset x, y, z (Å) | Moved (Å) | Moment (μB) |
|---|---|---|---|---|
| Te37 (the defect's) | 0.00 | 0.00 0.00 0.00 | 0.24 | −0.43 |
| Ni22 | 2.69 | 2.05 −1.12 1.33 | 0.07 | 1.47 |
| Ni20 | 2.69 | −2.06 −1.06 1.36 | 0.06 | 1.45 |
| Fe7 | 2.80 | −0.09 2.45 1.36 | 0.05 | 3.51 |
| I86 | 3.56 | −0.01 −2.15 2.84 | 0.08 | 0.02 |
| I97 | 3.71 | 1.96 1.19 2.92 | 0.03 | 0.04 |
| I74 | 3.82 | −2.06 1.26 2.96 | 0.07 | 0.10 |
| I92 | 3.87 | −1.96 −3.33 −0.28 | 0.07 | 0.08 |
| I87 | 3.98 | 2.03 −3.41 −0.29 | 0.03 | 0.11 |
| I68 | 4.02 | 1.88 3.54 −0.28 | 0.08 | 0.07 |
| I103 | 4.03 | 4.02 0.00 −0.23 | 0.04 | 0.14 |
| I80 | 4.04 | −4.04 0.05 −0.22 | 0.02 | 0.13 |
| I39 | 4.20 | −2.09 3.63 −0.26 | 0.02 | 0.10 |
| I96 | 4.39 | 1.94 1.28 −3.73 | 0.05 | 0.10 |

VASP's levels round the last filled one were these, in eV.

```
 spin component 1
 k-point     1 :       0.1880    0.3950    0.5000
  band No.  band energies     occupation
    461       2.3268      1.00000
    462       2.3327      1.00000
    463       2.3592      1.00000
    464       2.3688      1.00000
    465       2.4223      1.00000
    466       2.5108      0.99998
    467       2.6269      0.00002
    468       2.8020      0.00000
    469       5.8303      0.00000
    470       5.9417      0.00000
    471       6.0170      0.00000
    472       6.0515      0.00000
 spin component 2
 k-point     1 :       0.1880    0.3950    0.5000
  band No.  band energies     occupation
    391       2.2486      1.00000
    392       2.2960      1.00000
    393       2.2980      1.00000
    394       2.3155      1.00000
    395       2.3528      1.00000
    396       2.4196      1.00000
    397       3.8409      0.00000
    398       3.9686      0.00000
    399       3.9922      0.00000
    400       4.0083      0.00000
    401       4.0370      0.00000
    402       4.1164      0.00000
```

The mean potential at the atoms differs from the perfect cell's so that +0.014 eV is added to each, and the perfect cell's highest filled level, 2.502 eV, is taken away. The shares are from VASP's projections on the atoms.

| Spin | Band | Level (eV) | Filling | Atoms spanned | Largest shares |
|---|---|---|---|---|---|
| up | 466 | 0.02 | 1.00 | 34.8 | I42 4%, I66 4%, I90 4% |
| up | 467 | 0.14 | 0.00 | 8.3 | Te37 31%, Fe7 8%, I68 7% |
| up | 468 | 0.31 | 0.00 | 3.6 | Te37 50%, I86 13%, I97 8% |
| down | 396 | −0.07 | 1.00 | 28.3 | I58 6%, I70 6%, I94 6% |
| down | 397 | 1.35 | 0.00 | 3.7 | Ni20 49%, Ni22 11%, Ni24 10% |
| down | 398 | 1.48 | 0.00 | 6.6 | Ni20 30%, Ni16 15%, Ni22 14% |
| down | 399 | 1.50 | 0.00 | 7.3 | Ni24 21%, Ni16 20%, Ni22 19% |
| down | 400 | 1.52 | 0.00 | 8.8 | Ni16 19%, Ni24 17%, Ni22 14% |
| down | 401 | 1.55 | 0.00 | 4.5 | Ni22 42%, Ni14 17%, Ni18 10% |

VASP's potentials at the atoms were these, in eV.

```
       1 -52.1981       2 -51.8872       3 -52.1479       4 -51.8683       5 -52.1523
       6 -51.8850       7 -52.3477       8 -51.8832       9 -52.1729      10 -51.9034
      11 -52.1865      12 -51.8796      13 -94.4950      14 -94.7064      15 -94.4713
      16 -94.7771      17 -94.4824      18 -94.6806      19 -94.4862      20 -94.7465
      21 -94.4953      22 -94.6934      23 -94.4829      24 -94.7776      25 -41.4771
      26 -41.4231      27 -41.4577      28 -41.4203      29 -41.4725      30 -41.4206
      31 -41.4647      32 -41.4256      33 -41.4626      34 -41.4230      35 -41.4773
      36 -41.4219      37 -96.6658      38 -97.6774      39 -97.6596      40 -97.3840
      41 -97.4560      42 -97.4185      43 -97.4392      44 -97.7938      45 -97.2528
      46 -97.3433      47 -97.3362      48 -97.4666      49 -97.7041      50 -97.7102
      51 -97.7296      52 -97.3285      53 -97.4794      54 -97.4286      55 -97.4239
      56 -97.6939      57 -97.2507      58 -97.3303      59 -97.3427      60 -97.4380
      61 -97.8245      62 -97.6928      63 -97.6784      64 -97.3406      65 -97.4569
      66 -97.4161      67 -97.4364      68 -97.8633      69 -97.2458      70 -97.3404
      71 -97.3372      72 -97.4657      73 -97.5775      74 -97.9198      75 -97.7162
      76 -97.3504      77 -97.5121      78 -97.4430      79 -97.4516      80 -97.7158
      81 -97.2503      82 -97.3387      83 -97.3467      84 -97.4356      85 -97.7558
      86 -98.1478      87 -97.7424      88 -97.3439      89 -97.4996      90 -97.4221
      91 -97.4602      92 -97.8575      93 -97.2496      94 -97.3339      95 -97.3442
      96 -97.5114      97 -97.9514      98 -97.7145      99 -97.3139     100 -97.4757
     101 -97.4221     102 -97.4262     103 -97.7301     104 -97.2561     105 -97.3475
     106 -97.3400     107 -97.4393     108 -97.7231
```

The point-charge model gives +0.142 eV for the images. Beyond 6.89 Å the 63 far atoms' potentials differ from the model's by +0.019 V, with a scatter of 0.051 V. So E_corr = 0.142 − (+1)(0.019) = +0.123 eV.

E_defect − E_perfect = −2196.0427 − (−2193.7874) = −2.255 eV.

The error bar lacks the part for the sampling of k, which wasn't measured. The error bar is √(0.000² + 0.051² + 0.008²), which is rounded to 0.05 eV.

Against the pure elements, with E_F = 0, E_f = −2.255 + (0.123) + (−24.341) − (−25.246) + (+1)(2.486) = 1.26 ± 0.05 eV. It becomes 1.26 + (0.01) − (0.00) = 1.27 eV when I-rich and 1.26 + (−0.73) − (−0.55) = 1.08 eV when I-poor.

##### Charge 0

VASP printed this energy after each step of the relaxation, in eV, and then these last iterations.

```
   1 F= -.21932188E+04 E0= -.21932188E+04  d E =-.248457E-11  mag=    71.0079
   1 F= -.21932995E+04 E0= -.21932995E+04  d E =-.219330E+04  mag=    71.0000
   2 F= -.21933212E+04 E0= -.21933212E+04  d E =-.219332E+04  mag=    71.0000
   3 F= -.21933481E+04 E0= -.21933481E+04  d E =-.219335E+04  mag=    71.0000
   4 F= -.21933516E+04 E0= -.21933516E+04  d E =-.219335E+04  mag=    71.0000
   1 F= -.21933542E+04 E0= -.21933542E+04  d E =-.286130E-11  mag=    71.0000

       N       E                     dE             d eps       ncg     rms          rms(c)
...
DAV:   2    -0.219343008306E+04    0.37665E-01   -0.31974E-01  2152   0.120E+00    0.195E+00
DAV:   3    -0.219337700857E+04    0.53074E-01   -0.75024E-02  2184   0.470E-01    0.993E-01
DAV:   4    -0.219335252623E+04    0.24482E-01   -0.10444E-01  1992   0.455E-01    0.439E-01
DAV:   5    -0.219335410308E+04   -0.15768E-02   -0.36853E-02  2544   0.317E-01    0.395E-01
DAV:   6    -0.219335419637E+04   -0.93291E-04   -0.22541E-03  2144   0.106E-01    0.384E-01
DAV:   7    -0.219335417780E+04    0.18571E-04   -0.24595E-04  1080   0.649E-02
   1 F= -.21933542E+04 E0= -.21933542E+04  d E =-.286130E-11  mag=    71.0000

  free  energy   TOTEN  =     -2193.35417780 eV
  energy  without entropy=    -2193.35417780  energy(sigma->0) =    -2193.35417780
```

It has 1 hole more than the nominal charges would give. It started from PET-MAD's structure, with the bonds round one or two ions bent to hold the extra charge, slightly shaken. In 6 steps F fell by 0.14 eV, E0 ended at −2193.3542 eV, and the largest force ended at 0.030 eV/Å. The cell's moment is 71.00 μB, against 72.00 without the defect. The relaxation and the second sampling of k took 380 min of wall time on 16 CPU cores.

Its atoms are Fe 1 to 12, Ni 13 to 24, Zn 25 to 36, Te 37 and I 38 to 108. These are the relaxed atoms nearest to the defect, and any others that moved far, with the moments that VASP found in their spheres.

| Atom | From the defect (Å) | Offset x, y, z (Å) | Moved (Å) | Moment (μB) |
|---|---|---|---|---|
| Te37 (the defect's) | 0.00 | 0.00 0.00 0.00 | 0.22 | −0.19 |
| Ni20 | 2.67 | −2.02 −1.11 1.35 | 0.03 | 1.47 |
| Ni22 | 2.67 | 2.02 −1.12 1.34 | 0.03 | 1.48 |
| Fe7 | 2.75 | −0.05 2.40 1.33 | 0.03 | 3.58 |
| I86 | 3.63 | 0.01 −2.22 2.88 | 0.04 | 0.08 |
| I74 | 3.76 | −2.03 1.19 2.93 | 0.03 | 0.07 |
| I97 | 3.77 | 1.99 1.18 2.98 | 0.02 | 0.08 |
| I92 | 3.97 | −1.98 −3.43 −0.26 | 0.03 | 0.12 |
| I87 | 4.01 | 2.04 −3.44 −0.26 | 0.02 | 0.12 |
| I103 | 4.03 | 4.02 −0.01 −0.21 | 0.02 | 0.14 |
| I80 | 4.03 | −4.03 0.02 −0.22 | 0.03 | 0.14 |
| I68 | 4.11 | 1.94 3.61 −0.26 | 0.04 | 0.12 |
| I39 | 4.20 | −2.11 3.62 −0.27 | 0.03 | 0.12 |
| I96 | 4.38 | 1.96 1.26 −3.71 | 0.04 | 0.11 |

VASP's levels round the last filled one were these, in eV.

```
 spin component 1
 k-point     1 :       0.1880    0.3950    0.5000
  band No.  band energies     occupation
    462       2.3174      1.00000
    463       2.3564      1.00000
    464       2.4128      1.00000
    465       2.4586      1.00000
    466       2.7236      1.00000
    467       2.8218      1.00000
    468       3.2348      0.00000
    469       5.8701      0.00000
    470       5.9711      0.00000
    471       6.0059      0.00000
    472       6.0939      0.00000
    473       6.1179      0.00000
 spin component 2
 k-point     1 :       0.1880    0.3950    0.5000
  band No.  band energies     occupation
    391       2.2159      1.00000
    392       2.2308      1.00000
    393       2.2759      1.00000
    394       2.2896      1.00000
    395       2.3146      1.00000
    396       2.3606      1.00000
    397       4.1733      0.00000
    398       4.1762      0.00000
    399       4.1886      0.00000
    400       4.2453      0.00000
    401       4.2511      0.00000
    402       4.2546      0.00000
```

The mean potential at the atoms differs from the perfect cell's so that −0.003 eV is added to each, and the perfect cell's highest filled level, 2.502 eV, is taken away. The shares are from VASP's projections on the atoms.

| Spin | Band | Level (eV) | Filling | Atoms spanned | Largest shares |
|---|---|---|---|---|---|
| up | 466 | 0.22 | 1.00 | 7.2 | Te37 33%, Ni22 10%, I74 8% |
| up | 467 | 0.32 | 1.00 | 8.5 | Te37 30%, Fe7 9%, I68 8% |
| up | 468 | 0.73 | 0.00 | 3.1 | Te37 54%, I86 10%, I74 8% |
| down | 396 | −0.14 | 1.00 | 10.5 | Fe7 28%, Fe11 6%, Fe3 6% |
| down | 397 | 1.67 | 0.00 | 8.7 | Ni21 19%, Ni13 17%, Ni23 14% |

E_defect − E_perfect = −2193.3542 − (−2193.7874) = 0.433 eV.

With the second sampling of k the same atoms gave this.

```
   1 F= -.21933178E+04 E0= -.21933178E+04  d E =-.137759E-15  mag=    71.0000
```

There the difference is −2193.3178 − (−2193.8189) = 0.501 eV. The error bar is √(0.068² + 0.001²), which is rounded to 0.07 eV.

Against the pure elements, with E_F = 0, E_f = 0.433 + (−24.341) − (−25.246) = 1.34 ± 0.07 eV. It becomes 1.34 + (0.01) − (0.00) = 1.35 eV when I-rich and 1.34 + (−0.73) − (−0.55) = 1.16 eV when I-poor.

##### Charge −1

VASP printed this energy after each step of the relaxation, in eV, and then these last iterations.

```
   1 F= -.21895858E+04 E0= -.21895858E+04  d E =-.608579E-15  mag=    72.0006
   1 F= -.21897736E+04 E0= -.21897736E+04  d E =-.218977E+04  mag=    72.0000
   2 F= -.21897760E+04 E0= -.21897760E+04  d E =-.218978E+04  mag=    72.0000
   3 F= -.21898150E+04 E0= -.21898150E+04  d E =-.218981E+04  mag=    72.0000
   4 F= -.21898166E+04 E0= -.21898166E+04  d E =-.218982E+04  mag=    72.0000
   5 F= -.21898264E+04 E0= -.21898264E+04  d E =-.218983E+04  mag=    72.0000
   1 F= -.21898338E+04 E0= -.21898338E+04  d E =-.336537E-12  mag=    72.0000

       N       E                     dE             d eps       ncg     rms          rms(c)
...
DAV:   2    -0.218987993445E+04    0.17116E-01   -0.23875E-01  2208   0.106E+00    0.147E+00
DAV:   3    -0.218984967227E+04    0.30262E-01   -0.37789E-02  2336   0.388E-01    0.872E-01
DAV:   4    -0.218983120250E+04    0.18470E-01   -0.70708E-02  2128   0.434E-01    0.462E-01
DAV:   5    -0.218983321803E+04   -0.20155E-02   -0.33698E-02  2576   0.341E-01    0.366E-01
DAV:   6    -0.218983364462E+04   -0.42659E-03   -0.31924E-03  2128   0.121E-01    0.383E-01
DAV:   7    -0.218983383507E+04   -0.19045E-03   -0.21530E-04  1152   0.679E-02
   1 F= -.21898338E+04 E0= -.21898338E+04  d E =-.336537E-12  mag=    72.0000

  free  energy   TOTEN  =     -2189.83383507 eV
  energy  without entropy=    -2189.83383507  energy(sigma->0) =    -2189.83383507
```

At this charge every ion could keep its nominal one. It started from the perfect crystal's positions, slightly shaken. In 7 steps F fell by 0.25 eV, E0 ended at −2189.8338 eV, and the largest force ended at 0.028 eV/Å. The cell's moment is 72.00 μB, against 72.00 without the defect. The relaxation and the second sampling of k took 123 min of wall time on 16 CPU cores.

Its atoms are Fe 1 to 12, Ni 13 to 24, Zn 25 to 36, Te 37 and I 38 to 108. These are the relaxed atoms nearest to the defect, and any others that moved far, with the moments that VASP found in their spheres.

| Atom | From the defect (Å) | Offset x, y, z (Å) | Moved (Å) | Moment (μB) |
|---|---|---|---|---|
| Te37 (the defect's) | 0.00 | 0.00 0.00 0.00 | 0.05 | 0.23 |
| Ni20 | 2.64 | −1.91 −1.05 1.49 | 0.10 | 1.49 |
| Ni22 | 2.64 | 1.92 −1.07 1.47 | 0.11 | 1.51 |
| Fe7 | 2.70 | −0.04 2.28 1.44 | 0.15 | 3.61 |
| I86 | 3.85 | 0.03 −2.25 3.12 | 0.05 | 0.13 |
| I92 | 3.93 | −1.95 −3.40 −0.07 | 0.02 | 0.10 |
| I97 | 3.95 | 1.97 1.23 3.19 | 0.07 | 0.12 |
| I74 | 3.96 | −2.05 1.22 3.16 | 0.06 | 0.10 |
| I87 | 4.00 | 2.04 −3.44 −0.10 | 0.04 | 0.12 |
| I103 | 4.01 | 4.01 0.02 −0.04 | 0.02 | 0.13 |
| I80 | 4.01 | −4.01 0.04 −0.04 | 0.02 | 0.13 |
| I68 | 4.13 | 1.95 3.64 −0.08 | 0.05 | 0.11 |
| I39 | 4.19 | −2.09 3.63 −0.09 | 0.01 | 0.13 |
| I96 | 4.27 | 1.98 1.27 −3.56 | 0.02 | 0.13 |

VASP's levels round the last filled one were these, in eV.

```
 spin component 1
 k-point     1 :       0.1880    0.3950    0.5000
  band No.  band energies     occupation
    463       2.5515      1.00000
    464       2.5988      1.00000
    465       2.6908      1.00000
    466       3.3122      1.00000
    467       3.4293      1.00000
    468       3.4608      1.00000
    469       5.7319      0.00000
    470       5.8742      0.00000
    471       5.8858      0.00000
    472       5.9833      0.00000
    473       5.9883      0.00000
    474       6.0540      0.00000
 spin component 2
 k-point     1 :       0.1880    0.3950    0.5000
  band No.  band energies     occupation
    391       2.4142      1.00000
    392       2.4750      1.00000
    393       2.5733      1.00000
    394       2.7519      1.00000
    395       3.0087      1.00000
    396       3.0890      1.00000
    397       4.0303      0.00000
    398       4.0507      0.00000
    399       4.0603      0.00000
    400       4.1289      0.00000
    401       4.1573      0.00000
    402       4.1659      0.00000
```

The mean potential at the atoms differs from the perfect cell's so that −0.008 eV is added to each, and the perfect cell's highest filled level, 2.502 eV, is taken away. The shares are from VASP's projections on the atoms.

| Spin | Band | Level (eV) | Filling | Atoms spanned | Largest shares |
|---|---|---|---|---|---|
| up | 465 | 0.18 | 1.00 | 26.8 | I97 7%, I74 7%, I86 6% |
| up | 466 | 0.80 | 1.00 | 4.6 | Te37 42%, Ni22 15%, I103 6% |
| up | 467 | 0.92 | 1.00 | 4 | Te37 46%, Ni20 15%, I86 9% |
| up | 468 | 0.95 | 1.00 | 4.4 | Te37 43%, Fe7 16%, I97 6% |
| up | 469 | 3.22 | 0.00 | 39.8 | Zn26 5%, Zn30 5%, Zn28 5% |
| down | 394 | 0.24 | 1.00 | 8.7 | Te37 21%, Fe7 17%, Ni22 16% |
| down | 395 | 0.50 | 1.00 | 5.3 | Fe7 34%, Te37 25%, Ni20 6% |
| down | 396 | 0.58 | 1.00 | 4.1 | Fe7 39%, Te37 26%, Ni20 15% |
| down | 397 | 1.52 | 0.00 | 4.7 | Ni23 29%, Ni15 28%, Ni19 21% |
| down | 398 | 1.54 | 0.00 | 7.8 | Ni15 17%, Ni19 16%, Ni23 16% |
| down | 399 | 1.55 | 0.00 | 4.4 | Ni17 36%, Ni21 26%, Ni13 18% |

VASP's potentials at the atoms were these, in eV.

```
       1 -51.6631       2 -52.0507       3 -51.6608       4 -52.0504       5 -51.6599
       6 -52.0434       7 -51.2113       8 -52.0755       9 -51.6729      10 -52.0145
      11 -51.6814      12 -52.0693      13 -94.6610      14 -94.3489      15 -94.6930
      16 -94.2531      17 -94.7024      18 -94.3130      19 -94.6685      20 -93.5166
      21 -94.6578      22 -93.6851      23 -94.6952      24 -94.2513      25 -41.8012
      26 -41.8286      27 -41.7881      28 -41.8308      29 -41.7764      30 -41.8254
      31 -41.7883      32 -41.8090      33 -41.7819      34 -41.8085      35 -41.7743
      36 -41.8198      37 -93.9668      38 -97.2694      39 -97.2735      40 -97.6011
      41 -97.6669      42 -97.6932      43 -97.5513      44 -97.2690      45 -97.6440
      46 -97.7168      47 -97.6877      48 -97.5482      49 -97.3270      50 -97.2602
      51 -97.2755      52 -97.5987      53 -97.6192      54 -97.5088      55 -97.6500
      56 -97.2831      57 -97.6565      58 -97.7161      59 -97.6930      60 -97.6736
      61 -97.1533      62 -97.2647      63 -97.3207      64 -97.5886      65 -97.6385
      66 -97.7025      67 -97.6377      68 -97.1178      69 -97.6514      70 -97.7034
      71 -97.6829      72 -97.5149      73 -97.2486      74 -96.9252      75 -97.2713
      76 -97.5772      77 -97.5257      78 -97.6263      79 -97.6175      80 -97.1572
      81 -97.6581      82 -97.7088      83 -97.6724      84 -97.6811      85 -97.0836
      86 -97.0464      87 -97.1430      88 -97.5937      89 -97.5970      90 -97.6656
      91 -97.5429      92 -97.0511      93 -97.6432      94 -97.7015      95 -97.6737
      96 -97.6259      97 -97.1059      98 -97.1844      99 -97.5902     100 -97.5450
     101 -97.6098     102 -97.7067     103 -97.1784     104 -97.6409     105 -97.6987
     106 -97.6808     107 -97.6466     108 -97.1128
```

The point-charge model gives +0.142 eV for the images. Beyond 6.89 Å the 66 far atoms' potentials differ from the model's by +0.003 V, with a scatter of 0.074 V. So E_corr = 0.142 − (−1)(0.003) = +0.146 eV.

E_defect − E_perfect = −2189.8338 − (−2193.7874) = 3.954 eV.

With the second sampling of k the same atoms gave this.

```
   1 F= -.21898994E+04 E0= -.21898994E+04  d E =-.388970E-15  mag=    72.0013
```

There the difference is −2189.8994 − (−2193.8189) = 3.919 eV. The error bar is √(0.034² + 0.074² + 0.001²), which is rounded to 0.08 eV.

Against the pure elements, with E_F = 0, E_f = 3.954 + (0.146) + (−24.341) − (−25.246) + (−1)(2.486) = 2.52 ± 0.08 eV. It becomes 2.52 + (0.01) − (0.00) = 2.53 eV when I-rich and 2.52 + (−0.73) − (−0.55) = 2.34 eV when I-poor.

##### Its transition levels

Its lowest states cross where E_F = (1.34 − (1.26))/1 = 0.08 eV, from +1 to 0 and E_F = (2.52 − (1.34))/1 = 1.18 eV, from 0 to −1.

#### The Cu-on-Fe substitute, on site Fe3

##### Charge +1

VASP printed this energy after each step of the relaxation, in eV, and then these last iterations.

```
   1 F= -.21925544E+04 E0= -.21925511E+04  d E =-.661852E-02  mag=    68.0061
   1 F= -.21925524E+04 E0= -.21925490E+04  d E =-.219255E+04  mag=    68.0591
   2 F= -.21917116E+04 E0= -.21917071E+04  d E =-.219171E+04  mag=    68.2840
   3 F= -.21925021E+04 E0= -.21924981E+04  d E =-.219250E+04  mag=    68.2123
   4 F= -.21925424E+04 E0= -.21925387E+04  d E =-.219254E+04  mag=    68.1257
   1 F= -.21925612E+04 E0= -.21925581E+04  d E =-.624473E-02  mag=    68.0161
   1 F= -.21925280E+04 E0= -.21925253E+04  d E =-.550848E-02  mag=    68.0014
   1 F= -.21925045E+04 E0= -.21925018E+04  d E =-.219250E+04  mag=    68.0073
   2 F= -.21925534E+04 E0= -.21925505E+04  d E =-.219255E+04  mag=    68.0146
   3 F= -.21925328E+04 E0= -.21925301E+04  d E =-.219253E+04  mag=    68.0058
   4 F= -.21925603E+04 E0= -.21925576E+04  d E =-.219256E+04  mag=    68.0072
   5 F= -.21925535E+04 E0= -.21925506E+04  d E =-.219255E+04  mag=    68.0109
   6 F= -.21925579E+04 E0= -.21925551E+04  d E =-.219256E+04  mag=    68.0114
   7 F= -.21924569E+04 E0= -.21924542E+04  d E =-.219246E+04  mag=    68.0070
   8 F= -.21925551E+04 E0= -.21925524E+04  d E =-.219256E+04  mag=    68.0147
   9 F= -.21925606E+04 E0= -.21925579E+04  d E =-.219256E+04  mag=    68.0147
  10 F= -.21925506E+04 E0= -.21925479E+04  d E =-.219255E+04  mag=    68.0333
  11 F= -.21925054E+04 E0= -.21925024E+04  d E =-.219251E+04  mag=    68.0682
  12 F= -.21925472E+04 E0= -.21925440E+04  d E =-.219255E+04  mag=    68.0763
   1 F= -.21925504E+04 E0= -.21925472E+04  d E =-.647617E-02  mag=    68.0745

       N       E                     dE             d eps       ncg     rms          rms(c)
DAV:   1    -0.219255040037E+04   -0.21926E+04   -0.15198E-03  1050   0.484E-01    0.150E-01
DAV:   2    -0.219255041065E+04   -0.10275E-04   -0.65855E-04  1050   0.360E-02    0.158E-01
DAV:   3    -0.219255039063E+04    0.20022E-04   -0.12458E-04  1050   0.246E-02
   1 F= -.21925504E+04 E0= -.21925472E+04  d E =-.647617E-02  mag=    68.0745

  free  energy   TOTEN  =     -2192.55039063 eV
  energy  without entropy=    -2192.54391446  energy(sigma->0) =    -2192.54715254
```

It started from the neutral state's atoms. In 20 steps F fell by 0.00 eV, E0 ended at −2192.5471 eV, and the largest force ended at 0.117 eV/Å. The cell's moment is 68.04 μB, against 72.00 without the defect. The last 14 of those steps, a run of their own, and the second sampling of k took 104 min of wall time on 60 CPU cores.

Its atoms are Fe 1 to 11, Ni 12 to 23, Cu 24, Zn 25 to 36 and I 37 to 108. These are the relaxed atoms nearest to the defect, and any others that moved far, with the moments that VASP found in their spheres.

| Atom | From the defect (Å) | Offset x, y, z (Å) | Moved (Å) | Moment (μB) |
|---|---|---|---|---|
| Cu24 (the defect's) | 0.00 | 0.00 0.00 0.00 | 0.03 | 0.35 |
| I97 | 2.64 | −1.86 −1.13 1.49 | 0.14 | 0.18 |
| I91 | 2.65 | 1.88 1.13 −1.48 | 0.17 | 0.17 |
| I84 | 2.81 | −0.08 2.34 1.55 | 0.04 | 0.16 |
| I50 | 2.82 | 0.07 −2.36 −1.55 | 0.06 | 0.16 |
| I62 | 2.93 | −2.07 1.25 −1.65 | 0.04 | 0.12 |
| I48 | 2.94 | 2.07 −1.27 1.66 | 0.10 | 0.12 |
| Ni23 | 3.98 | −1.92 −3.48 −0.03 | 0.04 | 1.53 |
| Ni19 | 3.98 | 1.93 3.48 0.04 | 0.06 | 1.53 |
| Fe1 | 4.02 | 4.02 −0.07 0.10 | 0.13 | 3.62 |
| Fe9 | 4.02 | −4.02 0.06 −0.07 | 0.06 | 3.62 |
| Ni17 | 4.07 | −2.07 3.50 −0.02 | 0.01 | 1.54 |
| Ni13 | 4.08 | 2.07 −3.51 0.01 | 0.05 | 1.54 |
| I37 | 4.86 | 0.08 −4.60 1.56 | 0.04 | 0.13 |

VASP's levels round the last filled one were these, in eV.

```
 spin component 1
 k-point     1 :       0.1880    0.3950    0.5000
  band No.  band energies     occupation
    462       2.2671      1.00000
    463       2.2836      1.00000
    464       2.2956      1.00000
    465       2.3395      1.00000
    466       2.3729      0.99999
    467       2.4172      0.88319
    468       2.4497      0.13477
    469       5.8654      0.00000
    470       5.9567      0.00000
    471       5.9837      0.00000
    472       6.0654      0.00000
    473       6.0740      0.00000
 spin component 2
 k-point     1 :       0.1880    0.3950    0.5000
  band No.  band energies     occupation
    394       2.1915      1.00000
    395       2.2185      1.00000
    396       2.2645      1.00000
    397       2.3201      1.00000
    398       2.3867      0.99959
    399       2.4042      0.98247
    400       2.7834      0.00000
    401       4.0726      0.00000
    402       4.0921      0.00000
    403       4.1091      0.00000
    404       4.1402      0.00000
    405       4.1512      0.00000
```

The mean potential at the atoms differs from the perfect cell's so that +0.028 eV is added to each, and the perfect cell's highest filled level, 2.502 eV, is taken away. The shares are from VASP's projections on the atoms.

| Spin | Band | Level (eV) | Filling | Atoms spanned | Largest shares |
|---|---|---|---|---|---|
| up | 467 | −0.06 | 0.88 | 60.8 | I57 3%, I106 3%, I69 3% |
| up | 468 | −0.02 | 0.13 | 64.8 | none above 3% |
| down | 399 | −0.07 | 0.98 | 8.5 | Cu24 29%, I62 11%, I48 10% |
| down | 400 | 0.31 | 0.00 | 3.8 | Cu24 47%, I97 13%, I91 12% |

The orbital that holds the hole, or part of it, spans 64.8 atoms and lies near the valence band's edge, so the hole has gone to the band. From this start the defect doesn't localise that carrier, so this isn't counted as a charge state of its own. The carrier is taken as free, which leaves out any weaker binding.

##### Charge 0

VASP printed this energy after each step of the relaxation, in eV, and then these last iterations.

```
   1 F= -.21891941E+04 E0= -.21891931E+04  d E =-.198702E-02  mag=    68.9137
   1 F= -.21900645E+04 E0= -.21900645E+04  d E =-.219006E+04  mag=    69.0000
   2 F= -.21901098E+04 E0= -.21901098E+04  d E =-.219011E+04  mag=    69.0000
   3 F= -.21901244E+04 E0= -.21901244E+04  d E =-.219012E+04  mag=    69.0000
   4 F= -.21901021E+04 E0= -.21901021E+04  d E =-.219010E+04  mag=    69.0000
   5 F= -.21901382E+04 E0= -.21901382E+04  d E =-.219014E+04  mag=    69.0000
   1 F= -.21901395E+04 E0= -.21901395E+04  d E =-.511827E-22  mag=    69.0000

       N       E                     dE             d eps       ncg     rms          rms(c)
DAV:   1    -0.219013946172E+04   -0.21901E+04   -0.27562E-04  1000   0.385E-02    0.489E-02
DAV:   2    -0.219013946902E+04   -0.72989E-05   -0.10381E-04  1008   0.266E-02    0.476E-02
DAV:   3    -0.219013947080E+04   -0.17827E-05   -0.26091E-05  1008   0.112E-02
   1 F= -.21901395E+04 E0= -.21901395E+04  d E =-.511827E-22  mag=    69.0000

  free  energy   TOTEN  =     -2190.13947080 eV
  energy  without entropy=    -2190.13947080  energy(sigma->0) =    -2190.13947080
```

It has 1 hole more than the nominal charges would give. It started from PET-MAD's structure, with the bonds round one or two ions bent to hold the extra charge, slightly shaken. In 7 steps F fell by 0.95 eV, E0 ended at −2190.1395 eV, and the largest force ended at 0.092 eV/Å. The relaxation hadn't ended, with about 0.08 eV still to gain, so the energy is an upper bound. The cell's moment is 69.00 μB, against 72.00 without the defect. The relaxation took 450 min of wall time on 16 CPU cores.

Its atoms are Fe 1 to 11, Ni 12 to 23, Cu 24, Zn 25 to 36 and I 37 to 108. These are the relaxed atoms nearest to the defect, and any others that moved far, with the moments that VASP found in their spheres.

| Atom | From the defect (Å) | Offset x, y, z (Å) | Moved (Å) | Moment (μB) |
|---|---|---|---|---|
| Cu24 (the defect's) | 0.00 | 0.00 0.00 0.00 | 0.02 | 0.38 |
| I91 | 2.64 | 1.86 1.14 −1.48 | 0.16 | 0.18 |
| I97 | 2.64 | −1.84 −1.15 1.51 | 0.15 | 0.19 |
| I50 | 2.87 | 0.06 −2.41 −1.56 | 0.02 | 0.17 |
| I84 | 2.88 | −0.07 2.39 1.61 | 0.04 | 0.16 |
| I62 | 2.89 | −2.06 1.23 −1.61 | 0.03 | 0.14 |
| I48 | 2.91 | 2.04 −1.26 1.66 | 0.06 | 0.13 |
| Ni19 | 3.98 | 1.92 3.48 0.05 | 0.06 | 1.54 |
| Fe9 | 3.98 | −3.98 0.02 −0.01 | 0.03 | 3.62 |
| Fe1 | 3.98 | 3.98 −0.05 0.08 | 0.08 | 3.62 |
| Ni23 | 4.00 | −1.92 −3.50 −0.01 | 0.02 | 1.54 |
| Ni17 | 4.06 | −2.05 3.50 0.02 | 0.03 | 1.54 |
| Ni13 | 4.07 | 2.05 −3.52 0.02 | 0.03 | 1.54 |
| I103 | 4.87 | −3.95 −2.38 −1.55 | 0.01 | 0.13 |

VASP's levels round the last filled one were these, in eV.

```
 spin component 1
 k-point     1 :       0.1880    0.3950    0.5000
  band No.  band energies     occupation
    463       2.2950      1.00000
    464       2.3068      1.00000
    465       2.3336      1.00000
    466       2.3641      1.00000
    467       2.4429      1.00000
    468       2.5045      1.00000
    469       5.8689      0.00000
    470       5.9608      0.00000
    471       6.0035      0.00000
    472       6.0726      0.00000
    473       6.1240      0.00000
    474       6.1582      0.00000
 spin component 2
 k-point     1 :       0.1880    0.3950    0.5000
  band No.  band energies     occupation
    394       2.2111      1.00000
    395       2.2165      1.00000
    396       2.2299      1.00000
    397       2.2606      1.00000
    398       2.2935      1.00000
    399       2.5128      1.00000
    400       2.9093      0.00000
    401       4.1727      0.00000
    402       4.1806      0.00000
    403       4.2067      0.00000
    404       4.2317      0.00000
    405       4.2512      0.00000
```

The mean potential at the atoms differs from the perfect cell's so that +0.004 eV is added to each, and the perfect cell's highest filled level, 2.502 eV, is taken away. The shares are from VASP's projections on the atoms.

| Spin | Band | Level (eV) | Filling | Atoms spanned | Largest shares |
|---|---|---|---|---|---|
| up | 468 | 0.01 | 1.00 | 56.7 | I50 3%, Cu24 3%, I84 3% |
| up | 469 | 3.37 | 0.00 | 57.4 | Zn31 4%, Zn27 3%, Zn35 3% |
| down | 399 | 0.02 | 1.00 | 4.6 | Cu24 41%, I62 12%, I48 12% |
| down | 400 | 0.41 | 0.00 | 3.6 | Cu24 49%, I97 12%, I91 11% |

E_defect − E_perfect = −2190.1395 − (−2193.7874) = 3.648 eV.

The error bar lacks the part for the sampling of k, which wasn't measured. The error bar is √(0.000² + 0.075²), which is rounded to 0.08 eV.

Against the pure elements, with E_F = 0, E_f = 3.648 + (−12.580) − (−10.538) = 1.61 ± 0.08 eV. It becomes 1.61 + (−1.84) − (−0.39) = 0.16 eV when I-rich and 1.61 + (−0.35) − (0.00) = 1.25 eV when I-poor.

##### Charge −1

VASP printed this energy after each step of the relaxation, in eV, and then these last iterations.

```
   1 F= -.21865176E+04 E0= -.21865176E+04  d E =-.637585E-11  mag=    67.9990
   1 F= -.21866357E+04 E0= -.21866357E+04  d E =-.218664E+04  mag=    68.0000
   2 F= -.21866453E+04 E0= -.21866453E+04  d E =-.218665E+04  mag=    68.0000
   3 F= -.21866734E+04 E0= -.21866734E+04  d E =-.218667E+04  mag=    68.0000
   4 F= -.21867050E+04 E0= -.21867050E+04  d E =-.218671E+04  mag=    68.0000
   5 F= -.21867100E+04 E0= -.21867100E+04  d E =-.218671E+04  mag=    68.0000
   1 F= -.21867305E+04 E0= -.21867305E+04  d E =-.710108E-12  mag=    68.0000
   1 F= -.21863571E+04 E0= -.21863571E+04  d E =-.227698E-19  mag=    68.0000
   1 F= -.21868159E+04 E0= -.21868159E+04  d E =-.512950E-16  mag=    67.9490
   1 F= -.21868206E+04 E0= -.21868206E+04  d E =-.316125E-15  mag=    67.9987

       N       E                     dE             d eps       ncg     rms          rms(c)
...
DAV:  13    -0.218682568778E+04    0.26042E-02   -0.71436E-03  2288   0.373E-01    0.584E-01
DAV:  14    -0.218682479164E+04    0.89614E-03   -0.12930E-03  1336   0.118E-01    0.475E-01
DAV:  15    -0.218682151771E+04    0.32739E-02   -0.13805E-02  2560   0.673E-01    0.272E-01
DAV:  16    -0.218682063304E+04    0.88467E-03   -0.67134E-03  2128   0.204E-01    0.366E-01
DAV:  17    -0.218682067832E+04   -0.45281E-04   -0.38121E-03  2016   0.125E-01    0.258E-01
DAV:  18    -0.218682059344E+04    0.84878E-04   -0.20421E-04  1104   0.428E-02
   1 F= -.21868206E+04 E0= -.21868206E+04  d E =-.316125E-15  mag=    67.9987

  free  energy   TOTEN  =     -2186.82059344 eV
  energy  without entropy=    -2186.82059344  energy(sigma->0) =    -2186.82059344
```

At this charge every ion could keep its nominal one. It started from the perfect crystal's positions, slightly shaken. In 10 steps F fell by 0.30 eV, E0 ended at −2186.8206 eV, and the largest force ended at 0.085 eV/Å. The cell's moment is 68.00 μB, against 72.00 without the defect. The relaxation took 450 min of wall time on 16 CPU cores.

Its atoms are Fe 1 to 11, Ni 12 to 23, Cu 24, Zn 25 to 36 and I 37 to 108. These are the relaxed atoms nearest to the defect, and any others that moved far, with the moments that VASP found in their spheres.

| Atom | From the defect (Å) | Offset x, y, z (Å) | Moved (Å) | Moment (μB) |
|---|---|---|---|---|
| Cu24 (the defect's) | 0.00 | 0.00 0.00 0.00 | 0.03 | 0.04 |
| I91 | 2.74 | 1.95 1.19 −1.51 | 0.05 | 0.10 |
| I97 | 2.79 | −1.95 −1.21 1.60 | 0.03 | 0.09 |
| I50 | 2.84 | 0.05 −2.41 −1.51 | 0.03 | 0.12 |
| I62 | 2.87 | −2.05 1.22 −1.59 | 0.03 | 0.10 |
| I84 | 2.88 | −0.06 2.39 1.60 | 0.03 | 0.12 |
| I48 | 2.93 | 2.05 −1.27 1.67 | 0.04 | 0.10 |
| Fe1 | 3.92 | 3.92 −0.03 0.05 | 0.08 | 3.62 |
| Fe9 | 3.93 | −3.93 0.00 0.05 | 0.07 | 3.62 |
| Ni19 | 3.95 | 1.93 3.45 0.04 | 0.03 | 1.54 |
| Ni23 | 3.95 | −1.92 −3.46 0.05 | 0.07 | 1.54 |
| Ni17 | 4.01 | −2.03 3.46 0.02 | 0.05 | 1.54 |
| Ni13 | 4.04 | 2.03 −3.49 0.05 | 0.06 | 1.54 |
| I103 | 4.86 | −3.96 −2.37 −1.53 | 0.02 | 0.13 |

VASP's levels round the last filled one were these, in eV.

```
 spin component 1
 k-point     1 :       0.1880    0.3950    0.5000
  band No.  band energies     occupation
    463       2.6984      1.00000
    464       2.8615      1.00000
    465       2.8871      1.00000
    466       2.9042      1.00000
    467       3.6105      1.00000
    468       3.7446      1.00000
    469       5.7379      0.00000
    470       5.8736      0.00000
    471       5.8943      0.00000
    472       5.9842      0.00000
    473       5.9892      0.00000
    474       6.0624      0.00000
 spin component 2
 k-point     1 :       0.1880    0.3950    0.5000
  band No.  band energies     occupation
    395       2.5749      1.00000
    396       2.8615      1.00000
    397       2.8767      1.00000
    398       2.9072      1.00000
    399       3.6653      1.00000
    400       3.8144      1.00000
    401       4.0844      0.00000
    402       4.1111      0.00000
    403       4.1275      0.00000
    404       4.1797      0.00000
    405       4.1854      0.00000
    406       4.2254      0.00000
```

The mean potential at the atoms differs from the perfect cell's so that −0.007 eV is added to each, and the perfect cell's highest filled level, 2.502 eV, is taken away. The shares are from VASP's projections on the atoms.

| Spin | Band | Level (eV) | Filling | Atoms spanned | Largest shares |
|---|---|---|---|---|---|
| up | 463 | 0.19 | 1.00 | 20.2 | Cu24 16%, I48 4%, I84 4% |
| up | 464 | 0.35 | 1.00 | 1.3 | Cu24 89% |
| up | 465 | 0.38 | 1.00 | 1.5 | Cu24 82% |
| up | 466 | 0.40 | 1.00 | 1.4 | Cu24 85%, I91 3% |
| up | 467 | 1.10 | 1.00 | 1.8 | Cu24 74%, I62 7%, I48 7% |
| up | 468 | 1.24 | 1.00 | 2 | Cu24 70%, I91 8%, I97 8% |
| up | 469 | 3.23 | 0.00 | 38.8 | Zn32 5%, Zn28 5%, Zn36 5% |
| down | 396 | 0.35 | 1.00 | 1.2 | Cu24 92% |
| down | 397 | 0.37 | 1.00 | 1.2 | Cu24 93% |
| down | 398 | 0.40 | 1.00 | 1.2 | Cu24 92% |
| down | 399 | 1.16 | 1.00 | 1.8 | Cu24 74%, I62 6%, I48 6% |
| down | 400 | 1.31 | 1.00 | 2 | Cu24 70%, I97 7%, I91 7% |
| down | 401 | 1.58 | 0.00 | 4.1 | Ni14 34%, Ni22 32%, Ni18 15% |

VASP's potentials at the atoms were these, in eV.

```
       1 -51.5682       2 -52.0559       3 -51.6398       4 -52.0406       5 -51.6999
       6 -52.0578       7 -51.6308       8 -52.0807       9 -51.5764      10 -52.0609
      11 -52.0385      12 -94.5880      13 -94.2151      14 -94.6441      15 -94.2957
      16 -94.5981      17 -94.2196      18 -94.5897      19 -94.1743      20 -94.6309
      21 -94.2722      22 -94.6516      23 -94.1820      24 -71.1416      25 -41.7860
      26 -41.8193      27 -41.7764      28 -41.8196      29 -41.7870      30 -41.8156
      31 -41.7786      32 -41.8247      33 -41.7779      34 -41.8220      35 -41.7790
      36 -41.8143      37 -97.2388      38 -97.2406      39 -97.5960      40 -97.5867
      41 -97.6112      42 -97.6408      43 -97.2633      44 -97.6430      45 -97.7071
      46 -97.6818      47 -97.6062      48 -96.9760      49 -97.2592      50 -96.9841
      51 -97.5952      52 -97.6407      53 -97.6164      54 -97.6254      55 -97.2224
      56 -97.6475      57 -97.6985      58 -97.6908      59 -97.5579      60 -97.2052
      61 -97.2352      62 -97.0006      63 -97.6053      64 -97.5750      65 -97.5950
      66 -97.5661      67 -97.2601      68 -97.6372      69 -97.7024      70 -97.6807
      71 -97.6912      72 -97.2352      73 -97.2620      74 -97.2158      75 -97.5897
      76 -97.5487      77 -97.7060      78 -97.6132      79 -97.2142      80 -97.6442
      81 -97.7049      82 -97.6954      83 -97.5716      84 -96.9533      85 -97.2049
      86 -97.2286      87 -97.5898      88 -97.5938      89 -97.5825      90 -97.6573
      91 -96.9774      92 -97.6479      93 -97.7031      94 -97.6852      95 -97.5981
      96 -97.2331      97 -96.9460      98 -97.2103      99 -97.5824     100 -97.6230
     101 -97.6292     102 -97.6166     103 -97.1976     104 -97.6559     105 -97.6999
     106 -97.6792     107 -97.5902     108 -97.1985
```

The point-charge model gives +0.142 eV for the images. Beyond 6.89 Å the 66 far atoms' potentials differ from the model's by +0.001 V, with a scatter of 0.055 V. So E_corr = 0.142 − (−1)(0.001) = +0.144 eV.

E_defect − E_perfect = −2186.8206 − (−2193.7874) = 6.967 eV.

The error bar lacks the part for the sampling of k, which wasn't measured. The error bar is √(0.000² + 0.055² + 0.090²), which is rounded to 0.11 eV.

Against the pure elements, with E_F = 0, E_f = 6.967 + (0.144) + (−12.580) − (−10.538) + (−1)(2.486) = 2.58 ± 0.11 eV. It becomes 2.58 + (−1.84) − (−0.39) = 1.13 eV when I-rich and 2.58 + (−0.35) − (0.00) = 2.23 eV when I-poor.

##### Its transition levels

Its lowest states cross where E_F = (2.58 − (1.61))/1 = 0.98 eV, from 0 to −1.

#### The In-on-Fe substitute, on site Fe1

##### Charge +1

VASP printed this energy after each step of the relaxation, in eV, and then these last iterations.

```
   1 F= -.22064462E+04 E0= -.22064462E+04  d E =-.330027E-14  mag=    68.0000
   1 F= -.22065378E+04 E0= -.22065378E+04  d E =-.220654E+04  mag=    67.9999
   2 F= -.22066502E+04 E0= -.22066502E+04  d E =-.220665E+04  mag=    68.0001
   3 F= -.22066434E+04 E0= -.22066434E+04  d E =-.220664E+04  mag=    67.9998
   4 F= -.22066656E+04 E0= -.22066656E+04  d E =-.220667E+04  mag=    68.0000
   5 F= -.22066683E+04 E0= -.22066683E+04  d E =-.220667E+04  mag=    68.0000
   6 F= -.22066705E+04 E0= -.22066705E+04  d E =-.220667E+04  mag=    68.0000
   1 F= -.22066721E+04 E0= -.22066721E+04  d E =-.603118E-19  mag=    68.0000

       N       E                     dE             d eps       ncg     rms          rms(c)
...
DAV:   5    -0.220667317682E+04   -0.52586E-03   -0.77607E-02  2472   0.439E-01    0.385E-01
DAV:   6    -0.220667387455E+04   -0.69772E-03   -0.10224E-02  2064   0.160E-01    0.499E-01
DAV:   7    -0.220667333652E+04    0.53803E-03   -0.54984E-04  1376   0.963E-02    0.369E-01
DAV:   8    -0.220667267130E+04    0.66522E-03   -0.91082E-04  1752   0.926E-02    0.191E-01
DAV:   9    -0.220667210308E+04    0.56822E-03   -0.15718E-03  2072   0.145E-01    0.155E-01
DAV:  10    -0.220667214135E+04   -0.38274E-04   -0.15030E-03  1936   0.804E-02
   1 F= -.22066721E+04 E0= -.22066721E+04  d E =-.603118E-19  mag=    68.0000

  free  energy   TOTEN  =     -2206.67214135 eV
  energy  without entropy=    -2206.67214135  energy(sigma->0) =    -2206.67214135
```

At this charge every ion could keep its nominal one. It started from the perfect crystal's positions, slightly shaken. In 8 steps F fell by 0.23 eV, E0 ended at −2206.6721 eV, and the largest force ended at 0.017 eV/Å. The cell's moment is 68.00 μB, against 72.00 without the defect. The relaxation and the second sampling of k took 362 min of wall time on 16 CPU cores.

Its atoms are Fe 1 to 11, Ni 12 to 23, Zn 24 to 35, In 36 and I 37 to 108. These are the relaxed atoms nearest to the defect, and any others that moved far, with the moments that VASP found in their spheres.

| Atom | From the defect (Å) | Offset x, y, z (Å) | Moved (Å) | Moment (μB) |
|---|---|---|---|---|
| In36 (the defect's) | 0.00 | 0.00 0.00 0.00 | 0.01 | −0.01 |
| I62 | 2.89 | 2.03 1.23 −1.66 | 0.09 | 0.08 |
| I96 | 2.90 | −2.04 −1.24 1.65 | 0.08 | 0.07 |
| I97 | 2.92 | 2.08 −1.23 1.62 | 0.06 | 0.08 |
| I67 | 2.92 | −2.07 1.23 −1.64 | 0.05 | 0.07 |
| I61 | 2.92 | −0.03 2.45 1.60 | 0.08 | 0.10 |
| I103 | 2.92 | 0.04 −2.44 −1.62 | 0.07 | 0.10 |
| Ni17 | 4.05 | 1.96 3.55 −0.02 | 0.06 | 1.54 |
| Ni21 | 4.06 | −1.97 −3.55 −0.01 | 0.05 | 1.54 |
| Fe7 | 4.07 | −4.07 0.00 −0.02 | 0.07 | 3.63 |
| Fe10 | 4.07 | 4.07 −0.01 −0.02 | 0.07 | 3.63 |
| Ni23 | 4.11 | 2.08 −3.55 −0.01 | 0.04 | 1.54 |
| Ni15 | 4.11 | −2.07 3.55 −0.01 | 0.05 | 1.54 |
| I84 | 4.84 | 3.93 2.34 1.56 | 0.02 | 0.14 |

VASP's levels round the last filled one were these, in eV.

```
 spin component 1
 k-point     1 :       0.1880    0.3950    0.5000
  band No.  band energies     occupation
    463       2.4074      1.00000
    464       2.4340      1.00000
    465       2.4413      1.00000
    466       2.4581      1.00000
    467       2.4874      1.00000
    468       2.6295      1.00000
    469       4.0773      0.00000
    470       5.8126      0.00000
    471       5.9024      0.00000
    472       6.1120      0.00000
    473       6.1403      0.00000
    474       6.2159      0.00000
 spin component 2
 k-point     1 :       0.1880    0.3950    0.5000
  band No.  band energies     occupation
    395       2.3074      1.00000
    396       2.3527      1.00000
    397       2.4090      1.00000
    398       2.4108      1.00000
    399       2.4296      1.00000
    400       2.4792      1.00000
    401       3.8578      0.00000
    402       3.9008      0.00000
    403       3.9238      0.00000
    404       3.9791      0.00000
    405       4.0050      0.00000
    406       4.0170      0.00000
```

The mean potential at the atoms differs from the perfect cell's so that −0.032 eV is added to each, and the perfect cell's highest filled level, 2.502 eV, is taken away. The shares are from VASP's projections on the atoms.

| Spin | Band | Level (eV) | Filling | Atoms spanned | Largest shares |
|---|---|---|---|---|---|
| up | 468 | 0.10 | 1.00 | 32.3 | I54 4%, I78 4%, I102 4% |
| up | 469 | 1.54 | 0.00 | 4.5 | In36 43%, I96 8%, I62 8% |
| down | 400 | −0.05 | 1.00 | 28.6 | I105 6%, I69 6%, I57 5% |
| down | 401 | 1.32 | 0.00 | 9.7 | Ni23 16%, Ni15 15%, Ni17 15% |
| down | 402 | 1.37 | 0.00 | 6.3 | Ni21 25%, Ni17 22%, Ni13 19% |
| down | 403 | 1.39 | 0.00 | 7.1 | Ni23 20%, Ni15 19%, Ni17 17% |
| down | 404 | 1.45 | 0.00 | 7.2 | Ni23 21%, Ni15 21%, Ni17 14% |
| down | 405 | 1.47 | 0.00 | 8.4 | Ni15 20%, Ni21 20%, Ni17 14% |
| down | 406 | 1.48 | 0.00 | 5.7 | Ni23 33%, Ni15 19%, Ni19 16% |

VASP's potentials at the atoms were these, in eV.

```
       1 -52.1090       2 -51.7728       3 -52.1302       4 -51.7578       5 -52.1011
       6 -51.7724       7 -52.2568       8 -51.7548       9 -51.7740      10 -52.2635
      11 -51.7619      12 -94.3763      13 -94.7956      14 -94.3586      15 -94.8513
      16 -94.3790      17 -94.8514      18 -94.3657      19 -94.7293      20 -94.3760
      21 -94.8534      22 -94.3570      23 -94.8512      24 -41.4169      25 -41.3590
      26 -41.4077      27 -41.3584      28 -41.4050      29 -41.3631      30 -41.4297
      31 -41.3628      32 -41.4306      33 -41.3610      34 -41.4031      35 -41.3613
      36-104.4392      37 -97.7235      38 -97.7092      39 -97.2803      40 -97.3298
      41 -97.2936      42 -97.3368      43 -97.7102      44 -97.1811      45 -97.2823
      46 -97.2818      47 -97.3446      48 -97.7174      49 -97.7189      50 -97.7924
      51 -97.3017      52 -97.3662      53 -97.3156      54 -97.3138      55 -97.7169
      56 -97.1850      57 -97.2757      58 -97.2878      59 -97.3304      60 -97.8028
      61 -98.1033      62 -98.0135      63 -97.2772      64 -97.3420      65 -97.2887
      66 -97.3389      67 -98.0443      68 -97.1809      69 -97.2748      70 -97.2957
      71 -97.3414      72 -97.7315      73 -97.6125      74 -97.7144      75 -97.2661
      76 -97.3713      77 -97.3137      78 -97.3161      79 -97.6896      80 -97.1867
      81 -97.2892      82 -97.2884      83 -97.3229      84 -97.7891      85 -97.7017
      86 -97.7288      87 -97.3225      88 -97.3332      89 -97.2948      90 -97.3348
      91 -97.6308      92 -97.1797      93 -97.2866      94 -97.2847      95 -97.3600
      96 -98.0245      97 -98.0639      98 -97.8044      99 -97.2936     100 -97.3809
     101 -97.3145     102 -97.3134     103 -98.0893     104 -97.1858     105 -97.2749
     106 -97.2949     107 -97.3307     108 -97.7149
```

The point-charge model gives +0.142 eV for the images. Beyond 6.89 Å the 68 far atoms' potentials differ from the model's by −0.055 V, with a scatter of 0.058 V. So E_corr = 0.142 − (+1)(−0.055) = +0.198 eV.

E_defect − E_perfect = −2206.6721 − (−2193.7874) = −12.885 eV.

With the second sampling of k the same atoms gave this.

```
   1 F= -.22066458E+04 E0= -.22066458E+04  d E =-.419294E-14  mag=    68.0000
```

There the difference is −2206.6458 − (−2193.8189) = −12.827 eV. The error bar is √(0.058² + 0.058² + 0.002²), which is rounded to 0.08 eV.

Against the pure elements, with E_F = 0, E_f = −12.885 + (0.198) + (−12.580) − (−22.214) + (+1)(2.486) = −0.57 ± 0.08 eV. It becomes −0.57 + (−1.84) − (−2.48) = 0.08 eV when I-rich and −0.57 + (−0.35) − (−0.32) = −0.60 eV when I-poor.

##### Charge 0

VASP printed this energy after each step of the relaxation, in eV, and then these last iterations.

```
   1 F= -.22020427E+04 E0= -.22020427E+04  d E =-.470276E-22  mag=    67.0000
   1 F= -.22026804E+04 E0= -.22026804E+04  d E =-.220268E+04  mag=    67.0000
   2 F= -.22027230E+04 E0= -.22027230E+04  d E =-.220272E+04  mag=    67.0000
   3 F= -.22027355E+04 E0= -.22027355E+04  d E =-.220274E+04  mag=    67.0000
   4 F= -.22027412E+04 E0= -.22027412E+04  d E =-.220274E+04  mag=    67.0000
   5 F= -.22027130E+04 E0= -.22027130E+04  d E =-.220271E+04  mag=    67.0000
   6 F= -.22027507E+04 E0= -.22027507E+04  d E =-.220275E+04  mag=    67.0000
   7 F= -.22027536E+04 E0= -.22027536E+04  d E =-.220275E+04  mag=    67.0000
   8 F= -.22027418E+04 E0= -.22027418E+04  d E =-.220274E+04  mag=    67.0000
   9 F= -.22027424E+04 E0= -.22027424E+04  d E =-.220274E+04  mag=    67.0000
  10 F= -.22027107E+04 E0= -.22027107E+04  d E =-.220271E+04  mag=    67.0000
  11 F= -.22027508E+04 E0= -.22027508E+04  d E =-.220275E+04  mag=    67.0000
  12 F= -.22027499E+04 E0= -.22027499E+04  d E =-.220275E+04  mag=    67.0000
  13 F= -.22027050E+04 E0= -.22027050E+04  d E =-.220271E+04  mag=    67.0000
   1 F= -.22027511E+04 E0= -.22027511E+04  d E =-.417582E-16  mag=    67.0000

       N       E                     dE             d eps       ncg     rms          rms(c)
DAV:   1    -0.220275109449E+04   -0.22028E+04   -0.68599E-04  1088   0.792E-02    0.920E-02
DAV:   2    -0.220275110433E+04   -0.98418E-05   -0.16654E-04  1040   0.329E-02    0.738E-02
DAV:   3    -0.220275110406E+04    0.26722E-06   -0.40566E-05   992   0.124E-02
   1 F= -.22027511E+04 E0= -.22027511E+04  d E =-.417582E-16  mag=    67.0000

  free  energy   TOTEN  =     -2202.75110406 eV
  energy  without entropy=    -2202.75110406  energy(sigma->0) =    -2202.75110406
```

It has 1 electron more than the nominal charges would give. It started from PET-MAD's structure, with the bonds round one or two ions bent to hold the extra charge, slightly shaken. In 15 steps F fell by 0.71 eV, E0 ended at −2202.7511 eV, and the largest force ended at 0.081 eV/Å. The cell's moment is 67.00 μB, against 72.00 without the defect. The relaxation took 450 min of wall time on 16 CPU cores.

Its atoms are Fe 1 to 11, Ni 12 to 23, Zn 24 to 35, In 36 and I 37 to 108. These are the relaxed atoms nearest to the defect, and any others that moved far, with the moments that VASP found in their spheres.

| Atom | From the defect (Å) | Offset x, y, z (Å) | Moved (Å) | Moment (μB) |
|---|---|---|---|---|
| In36 (the defect's) | 0.00 | 0.00 0.00 0.00 | 0.02 | −0.24 |
| I62 | 2.98 | 2.08 1.27 −1.71 | 0.16 | 0.04 |
| I61 | 2.98 | −0.04 2.51 1.61 | 0.15 | 0.05 |
| I96 | 2.99 | −2.12 −1.28 1.68 | 0.18 | 0.04 |
| I103 | 2.99 | 0.04 −2.48 −1.67 | 0.13 | 0.06 |
| I97 | 3.00 | 2.18 −1.25 1.63 | 0.16 | 0.05 |
| I67 | 3.00 | −2.14 1.26 −1.68 | 0.12 | 0.05 |
| Ni21 | 4.02 | −1.97 −3.51 −0.04 | 0.02 | 1.52 |
| Ni17 | 4.02 | 1.97 3.51 −0.03 | 0.04 | 1.52 |
| Fe7 | 4.03 | −4.03 0.00 −0.03 | 0.02 | 3.61 |
| Fe10 | 4.03 | 4.03 0.00 −0.05 | 0.04 | 3.61 |
| Ni23 | 4.08 | 2.07 −3.51 −0.04 | 0.03 | 1.52 |
| Ni15 | 4.09 | −2.07 3.53 −0.02 | 0.03 | 1.52 |
| I84 | 4.83 | 3.93 2.36 1.53 | 0.02 | 0.13 |

VASP's levels round the last filled one were these, in eV.

```
 spin component 1
 k-point     1 :       0.1880    0.3950    0.5000
  band No.  band energies     occupation
    463       2.3356      1.00000
    464       2.3416      1.00000
    465       2.3637      1.00000
    466       2.3643      1.00000
    467       2.4704      1.00000
    468       2.5349      1.00000
    469       4.4192      0.00000
    470       5.9251      0.00000
    471       6.0167      0.00000
    472       6.0674      0.00000
    473       6.1336      0.00000
    474       6.1976      0.00000
 spin component 2
 k-point     1 :       0.1880    0.3950    0.5000
  band No.  band energies     occupation
    396       2.2727      1.00000
    397       2.2867      1.00000
    398       2.2932      1.00000
    399       2.3147      1.00000
    400       2.3398      1.00000
    401       3.9672      1.00000
    402       4.2240      0.00000
    403       4.2400      0.00000
    404       4.2453      0.00000
    405       4.2762      0.00000
    406       4.2881      0.00000
    407       4.3177      0.00000
```

The mean potential at the atoms differs from the perfect cell's so that −0.049 eV is added to each, and the perfect cell's highest filled level, 2.502 eV, is taken away. The shares are from VASP's projections on the atoms.

| Spin | Band | Level (eV) | Filling | Atoms spanned | Largest shares |
|---|---|---|---|---|---|
| up | 468 | −0.02 | 1.00 | 61.2 | none above 3% |
| up | 469 | 1.87 | 0.00 | 4.3 | In36 44%, I96 8%, I61 8% |
| down | 401 | 1.42 | 1.00 | 8.4 | In36 30%, I61 6%, I103 6% |
| down | 402 | 1.67 | 0.00 | 13.7 | Ni23 16%, Ni15 11%, Ni19 9% |

E_defect − E_perfect = −2202.7511 − (−2193.7874) = −8.964 eV.

The error bar lacks the part for the sampling of k, which wasn't measured. The error bar is √(0.000² + 0.009²), which is rounded to 0.01 eV.

Against the pure elements, with E_F = 0, E_f = −8.964 + (−12.580) − (−22.214) = 0.67 ± 0.01 eV. It becomes 0.67 + (−1.84) − (−2.48) = 1.31 eV when I-rich and 0.67 + (−0.35) − (−0.32) = 0.63 eV when I-poor.

##### Charge −1

VASP printed this energy after each step of the relaxation, in eV, and then these last iterations.

```
   1 F= -.21984900E+04 E0= -.21984864E+04  d E =-.711351E-02  mag=    66.0000
   1 F= -.21985043E+04 E0= -.21985011E+04  d E =-.219850E+04  mag=    66.0000
   2 F= -.21985055E+04 E0= -.21985025E+04  d E =-.219851E+04  mag=    66.0000
   3 F= -.21985066E+04 E0= -.21985037E+04  d E =-.219851E+04  mag=    66.0000
   4 F= -.21984618E+04 E0= -.21984589E+04  d E =-.219846E+04  mag=    66.0000
   5 F= -.21985032E+04 E0= -.21985002E+04  d E =-.219850E+04  mag=    66.0000
   6 F= -.21985074E+04 E0= -.21985047E+04  d E =-.219851E+04  mag=    66.0000
   7 F= -.21984280E+04 E0= -.21984254E+04  d E =-.219843E+04  mag=    66.0000
   8 F= -.21983668E+04 E0= -.21983647E+04  d E =-.219837E+04  mag=    66.0000
   9 F= -.21984529E+04 E0= -.21984507E+04  d E =-.219845E+04  mag=    66.0000
  10 F= -.21983893E+04 E0= -.21983870E+04  d E =-.219839E+04  mag=    66.0000
  11 F= -.21984849E+04 E0= -.21984824E+04  d E =-.219848E+04  mag=    66.0000
  12 F= -.21984708E+04 E0= -.21984679E+04  d E =-.219847E+04  mag=    66.0000
   1 F= -.21984752E+04 E0= -.21984724E+04  d E =-.561173E-02  mag=    66.0000
   1 F= -.21985134E+04 E0= -.21985106E+04  d E =-.550209E-02  mag=    66.0000

       N       E                     dE             d eps       ncg     rms          rms(c)
DAV:   1    -0.219851384261E+04   -0.21985E+04   -0.89052E-03  1232   0.141E-01    0.707E-01
DAV:   2    -0.219851354764E+04    0.29496E-03   -0.10973E-03  1080   0.107E-01    0.559E-01
DAV:   3    -0.219851337313E+04    0.17451E-03   -0.42508E-04  1008   0.500E-02
   1 F= -.21985134E+04 E0= -.21985106E+04  d E =-.550209E-02  mag=    66.0000

  free  energy   TOTEN  =     -2198.51337313 eV
  energy  without entropy=    -2198.50787104  energy(sigma->0) =    -2198.51062209
```

It started from the neutral state's atoms. In 15 steps F fell by 0.02 eV, E0 ended at −2198.5106 eV, and the largest force ended at 0.091 eV/Å. The cell's moment is 66.00 μB, against 72.00 without the defect. The relaxation took 450 min of wall time on 16 CPU cores.

Its atoms are Fe 1 to 11, Ni 12 to 23, Zn 24 to 35, In 36 and I 37 to 108. These are the relaxed atoms nearest to the defect, and any others that moved far, with the moments that VASP found in their spheres.

| Atom | From the defect (Å) | Offset x, y, z (Å) | Moved (Å) | Moment (μB) |
|---|---|---|---|---|
| In36 (the defect's) | 0.00 | 0.00 0.00 0.00 | 0.03 | −0.24 |
| I62 | 2.97 | 2.08 1.27 −1.70 | 0.15 | 0.04 |
| I96 | 2.98 | −2.11 −1.26 1.70 | 0.19 | 0.03 |
| I103 | 2.99 | 0.05 −2.49 −1.65 | 0.13 | 0.05 |
| I67 | 3.00 | −2.14 1.27 −1.67 | 0.12 | 0.05 |
| I97 | 3.00 | 2.19 −1.23 1.64 | 0.17 | 0.04 |
| I61 | 3.01 | −0.04 2.53 1.63 | 0.17 | 0.05 |
| Ni21 | 4.04 | −1.98 −3.52 −0.01 | 0.05 | 1.45 |
| Fe7 | 4.04 | −4.04 0.02 −0.01 | 0.05 | 3.61 |
| Ni17 | 4.05 | 1.97 3.54 −0.03 | 0.05 | 1.48 |
| Fe10 | 4.05 | 4.05 0.02 −0.05 | 0.06 | 3.61 |
| Ni23 | 4.10 | 2.10 −3.52 −0.02 | 0.05 | 1.47 |
| Ni15 | 4.12 | −2.07 3.56 −0.01 | 0.05 | 1.49 |
| I108 | 4.86 | 0.05 −4.60 1.55 | 0.03 | 0.12 |

VASP's levels round the last filled one were these, in eV.

```
 spin component 1
 k-point     1 :       0.1880    0.3950    0.5000
  band No.  band energies     occupation
    463       2.4214      1.00000
    464       2.4338      1.00000
    465       2.4644      1.00000
    466       2.4732      1.00000
    467       2.5848      1.00000
    468       2.6515      1.00000
    469       4.5032      0.00000
    470       5.8149      0.00000
    471       5.9450      0.00000
    472       5.9892      0.00000
    473       6.0472      0.00000
    474       6.0592      0.00000
 spin component 2
 k-point     1 :       0.1880    0.3950    0.5000
  band No.  band energies     occupation
    397       2.3577      1.00000
    398       2.3759      1.00000
    399       2.3935      1.00000
    400       2.4071      1.00000
    401       4.0546      1.00000
    402       4.2627      0.88465
    403       4.2966      0.11535
    404       4.3461      0.00000
    405       4.3605      0.00000
    406       4.3845      0.00000
    407       4.4399      0.00000
    408       4.4593      0.00000
```

The mean potential at the atoms differs from the perfect cell's so that −0.088 eV is added to each, and the perfect cell's highest filled level, 2.502 eV, is taken away. The shares are from VASP's projections on the atoms.

| Spin | Band | Level (eV) | Filling | Atoms spanned | Largest shares |
|---|---|---|---|---|---|
| up | 468 | 0.06 | 1.00 | 58.7 | I59 3%, I107 3%, I83 3% |
| up | 469 | 1.91 | 0.00 | 4.3 | In36 44%, I96 8%, I62 8% |
| down | 401 | 1.47 | 1.00 | 8.8 | In36 28%, Ni15 7%, Ni23 7% |
| down | 402 | 1.67 | 0.88 | 10.1 | Ni12 17%, Ni16 15%, Ni20 14% |
| down | 403 | 1.71 | 0.12 | 11.1 | Ni15 18%, Ni23 15%, Ni19 10% |

The orbital that holds the electron, or part of it, spans 10.1 atoms and lies near the conduction band's edge, so the electron has gone to the band. From this start the defect doesn't localise that carrier, so this isn't counted as a charge state of its own. The carrier is taken as free, which leaves out any weaker binding.

##### Its transition levels

Its lowest states cross where E_F = (0.67 − (−0.57))/1 = 1.24 eV, from +1 to 0.

#### The Li-on-Zn substitute, on site Zn3

##### Charge 0

VASP printed this energy after each step of the relaxation, in eV, and then these last iterations.

```
   1 F= -.21872284E+04 E0= -.21872238E+04  d E =-.919656E-02  mag=    71.0000
   1 F= -.21872293E+04 E0= -.21872263E+04  d E =-.594090E-02  mag=    71.0000
   1 F= -.21871199E+04 E0= -.21871199E+04  d E =-.308659E-09  mag=    73.0001
   1 F= -.21872519E+04 E0= -.21872519E+04  d E =-.218725E+04  mag=    73.0000
   2 F= -.21872836E+04 E0= -.21872836E+04  d E =-.218728E+04  mag=    73.0000
   3 F= -.21872875E+04 E0= -.21872875E+04  d E =-.218729E+04  mag=    73.0000
   4 F= -.21872400E+04 E0= -.21872400E+04  d E =-.218724E+04  mag=    73.0000
   5 F= -.21872263E+04 E0= -.21872263E+04  d E =-.218723E+04  mag=    73.0000
   6 F= -.21872287E+04 E0= -.21872281E+04  d E =-.218723E+04  mag=    72.9907
   7 F= -.21872237E+04 E0= -.21872220E+04  d E =-.218722E+04  mag=    72.9410
   8 F= -.21872949E+04 E0= -.21872939E+04  d E =-.218729E+04  mag=    72.9784
   9 F= -.21873208E+04 E0= -.21873207E+04  d E =-.218732E+04  mag=    73.0021
  10 F= -.21873374E+04 E0= -.21873373E+04  d E =-.218734E+04  mag=    72.9973
  11 F= -.21873500E+04 E0= -.21873500E+04  d E =-.218735E+04  mag=    72.9980
  12 F= -.21873541E+04 E0= -.21873541E+04  d E =-.218735E+04  mag=    72.9984
  13 F= -.21873572E+04 E0= -.21873572E+04  d E =-.218736E+04  mag=    72.9994
   1 F= -.21873601E+04 E0= -.21873601E+04  d E =-.443643E-04  mag=    72.9992
   1 F= -.21868546E+04 E0= -.21868496E+04  d E =-.100692E-01  mag=    71.0000
   1 F= -.21873857E+04 E0= -.21873819E+04  d E =-.752150E-02  mag=    70.9964
   1 F= -.21872493E+04 E0= -.21872451E+04  d E =-.847209E-02  mag=    71.0000
   1 F= -.21874265E+04 E0= -.21874220E+04  d E =-.908588E-02  mag=    71.0000

       N       E                     dE             d eps       ncg     rms          rms(c)
DAV:   1    -0.218742667430E+04   -0.21874E+04   -0.61976E-03  1335   0.152E-01    0.222E-01
DAV:   2    -0.218742653086E+04    0.14344E-03   -0.12738E-03  1185   0.788E-02    0.225E-01
DAV:   3    -0.218742650807E+04    0.22789E-04   -0.27472E-04  1050   0.358E-02
   1 F= -.21874265E+04 E0= -.21874220E+04  d E =-.908588E-02  mag=    71.0000

  free  energy   TOTEN  =     -2187.42650807 eV
  energy  without entropy=    -2187.41742218  energy(sigma->0) =    -2187.42196513
```

It started from PET-MAD's structure, with the bonds round one or two ions bent to hold the extra charge, slightly shaken. In 21 steps F fell by 0.20 eV, E0 ended at −2187.4220 eV, and the largest force ended at 0.307 eV/Å. The relaxation hadn't ended, with about 0.11 eV still to gain, so the energy is an upper bound. The cell's moment is 71.00 μB, against 72.00 without the defect. The last 19 of those steps, a run of their own, and the second sampling of k took 378 min of wall time on 60 CPU cores.

Its atoms are Li 1, Fe 2 to 13, Ni 14 to 25, Zn 26 to 36 and I 37 to 108. These are the relaxed atoms nearest to the defect, and any others that moved far, with the moments that VASP found in their spheres.

| Atom | From the defect (Å) | Offset x, y, z (Å) | Moved (Å) | Moment (μB) |
|---|---|---|---|---|
| Li1 (the defect's) | 0.00 | 0.00 0.00 0.00 | 0.12 | 0.00 |
| I94 | 2.69 | 2.28 1.34 −0.50 | 0.12 | −0.06 |
| I105 | 2.70 | −0.77 −0.46 2.54 | 0.20 | −0.06 |
| I39 | 2.72 | 0.20 −2.25 −1.50 | 0.04 | −0.03 |
| I75 | 2.73 | −1.87 1.26 −1.54 | 0.10 | −0.02 |
| Zn35 | 3.92 | 2.95 1.73 1.91 | 0.09 | 0.00 |
| Zn36 | 3.98 | −2.93 −1.73 2.08 | 0.12 | 0.00 |
| Zn30 | 4.00 | −2.03 3.44 −0.21 | 0.13 | 0.00 |
| Zn26 | 4.00 | 1.98 −3.47 −0.13 | 0.09 | 0.00 |
| I106 | 4.31 | −3.71 −2.17 −0.38 | 0.09 | −0.01 |
| I104 | 4.65 | 1.14 3.01 3.34 | 0.05 | −0.01 |
| I92 | 4.65 | 3.19 −0.49 3.34 | 0.05 | −0.01 |
| I69 | 4.71 | −2.79 3.05 2.26 | 0.09 | −0.02 |
| I45 | 4.77 | 1.30 −3.95 2.33 | 0.03 | −0.02 |

VASP's levels round the last filled one were these, in eV.

```
 spin component 1
 k-point     1 :       0.1880    0.3950    0.5000
  band No.  band energies     occupation
    457       2.2694      1.00000
    458       2.2786      1.00000
    459       2.3336      1.00000
    460       2.3667      1.00000
    461       2.3778      1.00000
    462       2.4368      0.74481
    463       2.4554      0.25519
    464       5.8689      0.00000
    465       5.9458      0.00000
    466       5.9967      0.00000
    467       6.0567      0.00000
    468       6.0824      0.00000
 spin component 2
 k-point     1 :       0.1880    0.3950    0.5000
  band No.  band energies     occupation
    386       2.1714      1.00000
    387       2.2023      1.00000
    388       2.2140      1.00000
    389       2.2446      1.00000
    390       2.2791      1.00000
    391       2.3620      1.00000
    392       4.0487      0.00000
    393       4.0750      0.00000
    394       4.1092      0.00000
    395       4.1247      0.00000
    396       4.1473      0.00000
    397       4.1636      0.00000
```

The mean potential at the atoms differs from the perfect cell's so that +0.026 eV is added to each, and the perfect cell's highest filled level, 2.502 eV, is taken away. The shares are from VASP's projections on the atoms.

| Spin | Band | Level (eV) | Filling | Atoms spanned | Largest shares |
|---|---|---|---|---|---|
| up | 462 | −0.04 | 0.74 | 58.1 | I86 4%, I48 4%, I55 4% |
| up | 463 | −0.02 | 0.26 | 27.4 | I105 10%, I94 10%, I39 5% |
| down | 391 | −0.11 | 1.00 | 27.4 | I105 8%, I94 6%, I75 6% |
| down | 392 | 1.57 | 0.00 | 5.4 | Ni24 33%, Ni20 19%, Ni16 18% |

The orbital that holds the hole, or part of it, spans 58.1 atoms and lies near the valence band's edge, so the hole has gone to the band. From this start the defect doesn't localise that carrier, so this isn't counted as a charge state of its own. The carrier is taken as free, which leaves out any weaker binding.

##### Charge −1

VASP printed this energy after each step of the relaxation, in eV, and then these last iterations.

```
   1 F= -.21848314E+04 E0= -.21848314E+04  d E =-.165741E-11  mag=    72.0000
   1 F= -.21849534E+04 E0= -.21849534E+04  d E =-.218495E+04  mag=    72.0000
   2 F= -.21849678E+04 E0= -.21849678E+04  d E =-.218497E+04  mag=    72.0000
   3 F= -.21849898E+04 E0= -.21849898E+04  d E =-.218499E+04  mag=    72.0000
   4 F= -.21849926E+04 E0= -.21849926E+04  d E =-.218499E+04  mag=    72.0000
   5 F= -.21849966E+04 E0= -.21849966E+04  d E =-.218500E+04  mag=    72.0000
   1 F= -.21850005E+04 E0= -.21850005E+04  d E =-.328349E-12  mag=    72.0000
   1 F= -.21849357E+04 E0= -.21849357E+04  d E =-.100647E-17  mag=    72.0000
   1 F= -.21850597E+04 E0= -.21850597E+04  d E =-.348926E-12  mag=    72.0043
   1 F= -.21850655E+04 E0= -.21850655E+04  d E =-.218849E-25  mag=    72.0000
   1 F= -.21850592E+04 E0= -.21850592E+04  d E =-.939975E-25  mag=    72.0000
   1 F= -.21850808E+04 E0= -.21850808E+04  d E =-.518733E-12  mag=    72.0000
   1 F= -.21849929E+04 E0= -.21849929E+04  d E =-.258750E-13  mag=    72.0014
   1 F= -.21850765E+04 E0= -.21850765E+04  d E =-.224794E-11  mag=    71.9995

       N       E                     dE             d eps       ncg     rms          rms(c)
...
DAV:  20    -0.218507956832E+04    0.21415E-02   -0.14552E-02  2592   0.330E-01    0.524E-01
DAV:  21    -0.218507954748E+04    0.20839E-04   -0.93941E-03  2264   0.161E-01    0.832E-01
DAV:  22    -0.218507839694E+04    0.11505E-02   -0.13809E-03  1936   0.205E-01    0.100E+00
DAV:  23    -0.218507703042E+04    0.13665E-02   -0.31917E-03  2248   0.209E-01    0.802E-01
DAV:  24    -0.218507651649E+04    0.51393E-03   -0.36075E-03  2168   0.153E-01    0.590E-01
DAV:  25    -0.218507649283E+04    0.23663E-04   -0.18556E-03  1816   0.948E-02
   1 F= -.21850765E+04 E0= -.21850765E+04  d E =-.224794E-11  mag=    71.9995

  free  energy   TOTEN  =     -2185.07649283 eV
  energy  without entropy=    -2185.07649283  energy(sigma->0) =    -2185.07649283
```

At this charge every ion could keep its nominal one. It started from the perfect crystal's positions, slightly shaken. In 14 steps F fell by 0.25 eV, E0 ended at −2185.0765 eV, and the largest force ended at 0.030 eV/Å. The cell's moment is 72.00 μB, against 72.00 without the defect. The relaxation took 450 min of wall time on 16 CPU cores.

Its atoms are Li 1, Fe 2 to 13, Ni 14 to 25, Zn 26 to 36 and I 37 to 108. These are the relaxed atoms nearest to the defect, and any others that moved far, with the moments that VASP found in their spheres.

| Atom | From the defect (Å) | Offset x, y, z (Å) | Moved (Å) | Moment (μB) |
|---|---|---|---|---|
| Li1 (the defect's) | 0.00 | 0.00 0.00 0.00 | 0.12 | 0.00 |
| I94 | 2.68 | 2.27 1.34 −0.49 | 0.08 | 0.00 |
| I105 | 2.70 | −0.75 −0.44 2.55 | 0.22 | 0.00 |
| I39 | 2.71 | 0.20 −2.24 −1.50 | 0.03 | 0.01 |
| I75 | 2.71 | −1.89 1.26 −1.48 | 0.03 | 0.00 |
| Zn35 | 3.93 | 2.96 1.74 1.91 | 0.08 | 0.00 |
| Zn36 | 3.95 | −2.90 −1.69 2.08 | 0.14 | 0.00 |
| Zn26 | 4.01 | 1.97 −3.48 −0.15 | 0.08 | 0.00 |
| Zn30 | 4.01 | −2.08 3.43 −0.16 | 0.09 | 0.00 |
| I106 | 4.28 | −3.68 −2.16 −0.36 | 0.11 | 0.00 |
| I92 | 4.65 | 3.19 −0.48 3.34 | 0.02 | 0.00 |
| I104 | 4.67 | 1.16 3.03 3.35 | 0.03 | 0.00 |
| I69 | 4.77 | −2.80 3.08 2.33 | 0.01 | 0.00 |
| I45 | 4.77 | 1.32 −3.95 2.33 | 0.01 | 0.00 |

VASP's levels round the last filled one were these, in eV.

```
 spin component 1
 k-point     1 :       0.1880    0.3950    0.5000
  band No.  band energies     occupation
    458       2.3417      1.00000
    459       2.3674      1.00000
    460       2.4202      1.00000
    461       2.4953      1.00000
    462       2.5906      1.00000
    463       2.6655      1.00000
    464       5.8018      0.00000
    465       5.8707      0.00000
    466       5.9568      0.00000
    467       5.9711      0.00000
    468       6.0344      0.00000
    469       6.1480      0.00000
 spin component 2
 k-point     1 :       0.1880    0.3950    0.5000
  band No.  band energies     occupation
    386       2.3251      1.00000
    387       2.3453      1.00000
    388       2.4131      1.00000
    389       2.4764      1.00000
    390       2.5880      1.00000
    391       2.6614      1.00000
    392       3.9953      0.00000
    393       4.0012      0.00000
    394       4.0119      0.00000
    395       4.0678      0.00000
    396       4.0717      0.00000
    397       4.0780      0.00000
```

The mean potential at the atoms differs from the perfect cell's so that +0.020 eV is added to each, and the perfect cell's highest filled level, 2.502 eV, is taken away. The shares are from VASP's projections on the atoms.

| Spin | Band | Level (eV) | Filling | Atoms spanned | Largest shares |
|---|---|---|---|---|---|
| up | 462 | 0.11 | 1.00 | 6.2 | I105 33%, I94 17%, I69 10% |
| up | 463 | 0.18 | 1.00 | 8.7 | I94 27%, I105 13%, I82 9% |
| up | 464 | 3.32 | 0.00 | 30.3 | Fe5 8%, Fe9 8%, Fe13 8% |
| down | 390 | 0.11 | 1.00 | 6.1 | I105 33%, I94 17%, I69 10% |
| down | 391 | 0.18 | 1.00 | 8.4 | I94 28%, I105 13%, I82 9% |
| down | 392 | 1.51 | 0.00 | 10.8 | Ni18 15%, Ni14 15%, Ni16 12% |
| down | 393 | 1.52 | 0.00 | 9.2 | Ni22 18%, Ni14 18%, Ni18 16% |
| down | 394 | 1.53 | 0.00 | 10 | Ni16 17%, Ni20 16%, Ni24 15% |

VASP's potentials at the atoms were these, in eV.

```
       1 -27.7094       2 -52.0854       3 -52.1482       4 -52.0744       5 -52.1287
       6 -52.0994       7 -52.1516       8 -52.0736       9 -52.1289      10 -52.1083
      11 -52.1427      12 -52.0729      13 -52.1293      14 -94.7397      15 -94.6777
      16 -94.7245      17 -94.6889      18 -94.7367      19 -94.6769      20 -94.7247
      21 -94.6753      22 -94.7311      23 -94.6682      24 -94.7118      25 -94.6982
      26 -41.2590      27 -41.4328      28 -41.4267      29 -41.4265      30 -41.2551
      31 -41.4325      32 -41.4225      33 -41.4244      34 -41.3992      35 -41.2241
      36 -41.2322      37 -97.6585      38 -97.6834      39 -96.5704      40 -97.7116
      41 -97.6548      42 -97.7168      43 -97.7142      44 -97.2827      45 -97.2519
      46 -97.3140      47 -97.7244      48 -97.6452      49 -97.6636      50 -97.6550
      51 -97.2069      52 -97.7478      53 -97.7042      54 -97.6969      55 -97.6666
      56 -97.1944      57 -97.3164      58 -97.2182      59 -97.6955      60 -97.6270
      61 -97.6610      62 -97.6878      63 -97.2159      64 -97.7122      65 -97.6762
      66 -97.7163      67 -97.7160      68 -97.1975      69 -97.2488      70 -97.3087
      71 -97.7301      72 -97.6610      73 -97.6590      74 -97.6548      75 -96.5567
      76 -97.7497      77 -97.6760      78 -97.6965      79 -97.6657      80 -97.2916
      81 -97.3192      82 -97.2142      83 -97.6869      84 -97.6122      85 -97.6092
      86 -97.6775      87 -97.2435      88 -97.7014      89 -97.6747      90 -97.7126
      91 -97.6933      92 -97.1846      93 -97.2350      94 -96.5253      95 -97.7262
      96 -97.6506      97 -97.6877      98 -97.6463      99 -97.2316     100 -97.7500
     101 -97.6998     102 -97.6777     103 -97.6766     104 -97.1886     105 -96.5328
     106 -97.2143     107 -97.6913     108 -97.6189
```

The point-charge model gives +0.142 eV for the images. Beyond 6.89 Å the 68 far atoms' potentials differ from the model's by +0.031 V, with a scatter of 0.056 V. So E_corr = 0.142 − (−1)(0.031) = +0.173 eV.

E_defect − E_perfect = −2185.0765 − (−2193.7874) = 8.711 eV.

The error bar lacks the part for the sampling of k, which wasn't measured. The error bar is √(0.000² + 0.056² + 0.007²), which is rounded to 0.06 eV.

Against the pure elements, with E_F = 0, E_f = 8.711 + (0.173) + (−8.558) − (−2.315) + (−1)(2.486) = 0.16 ± 0.06 eV. It becomes 0.16 + (−2.00) − (−2.75) = 0.91 eV when I-rich and 0.16 + (−0.51) − (−2.01) = 1.65 eV when I-poor.

##### Its transition levels

Only charge −1 counts as a state of its own, so no level is found.

#### The Sc-on-Ni substitute, on site Ni2

##### Charge +1

VASP printed this energy after each step of the relaxation, in eV, and then these last iterations.

```
   1 F= -.22009245E+04 E0= -.22009245E+04  d E =-.442967E-21  mag=    70.0000
   1 F= -.22011275E+04 E0= -.22011275E+04  d E =-.220113E+04  mag=    70.0000
   2 F= -.22012840E+04 E0= -.22012840E+04  d E =-.220128E+04  mag=    70.0000
   3 F= -.22012924E+04 E0= -.22012924E+04  d E =-.220129E+04  mag=    70.0000
   4 F= -.22012987E+04 E0= -.22012987E+04  d E =-.220130E+04  mag=    70.0000
   5 F= -.22012511E+04 E0= -.22012511E+04  d E =-.220125E+04  mag=    70.0000
   6 F= -.22012968E+04 E0= -.22012968E+04  d E =-.220130E+04  mag=    70.0000
   7 F= -.22013040E+04 E0= -.22013040E+04  d E =-.220130E+04  mag=    70.0000
   8 F= -.22011515E+04 E0= -.22011515E+04  d E =-.220115E+04  mag=    70.0000
   9 F= -.22012883E+04 E0= -.22012883E+04  d E =-.220129E+04  mag=    70.0000
  10 F= -.22012994E+04 E0= -.22012994E+04  d E =-.220130E+04  mag=    70.0000
  11 F= -.22012044E+04 E0= -.22012044E+04  d E =-.220120E+04  mag=    70.0000
  12 F= -.22012973E+04 E0= -.22012973E+04  d E =-.220130E+04  mag=    70.0000
   1 F= -.22013032E+04 E0= -.22013032E+04  d E =-.177305E-19  mag=    70.0000

       N       E                     dE             d eps       ncg     rms          rms(c)
DAV:   1    -0.220130313811E+04   -0.22013E+04   -0.45053E-04  1152   0.571E-02    0.355E-02
DAV:   2    -0.220130315144E+04   -0.13330E-04   -0.14488E-04  1008   0.323E-02    0.297E-02
DAV:   3    -0.220130315535E+04   -0.39067E-05   -0.38367E-05  1008   0.166E-02
   1 F= -.22013032E+04 E0= -.22013032E+04  d E =-.177305E-19  mag=    70.0000

  free  energy   TOTEN  =     -2201.30315535 eV
  energy  without entropy=    -2201.30315535  energy(sigma->0) =    -2201.30315535
```

At this charge every ion could keep its nominal one. It started from the perfect crystal's positions, slightly shaken. In 14 steps F fell by 0.38 eV, E0 ended at −2201.3032 eV, and the largest force ended at 0.063 eV/Å. The cell's moment is 70.00 μB, against 72.00 without the defect. The relaxation took 450 min of wall time on 16 CPU cores.

Its atoms are Sc 1, Fe 2 to 13, Ni 14 to 24, Zn 25 to 36 and I 37 to 108. These are the relaxed atoms nearest to the defect, and any others that moved far, with the moments that VASP found in their spheres.

| Atom | From the defect (Å) | Offset x, y, z (Å) | Moved (Å) | Moment (μB) |
|---|---|---|---|---|
| Sc1 (the defect's) | 0.00 | 0.00 0.00 0.00 | 0.01 | 0.01 |
| I103 | 2.86 | 2.05 1.16 −1.63 | 0.10 | 0.07 |
| I85 | 2.87 | −2.06 −1.15 1.63 | 0.10 | 0.07 |
| I98 | 2.89 | −2.07 1.16 −1.64 | 0.10 | 0.07 |
| I108 | 2.89 | 2.04 −1.17 1.68 | 0.12 | 0.07 |
| I86 | 2.89 | −0.01 −2.36 −1.67 | 0.09 | 0.06 |
| I96 | 2.90 | −0.03 2.35 1.70 | 0.11 | 0.06 |
| Ni24 | 4.06 | 4.06 −0.01 0.04 | 0.07 | 1.54 |
| Ni21 | 4.08 | −4.08 0.02 0.01 | 0.07 | 1.54 |
| Fe10 | 4.08 | 1.98 3.57 0.03 | 0.09 | 3.62 |
| Fe2 | 4.09 | −2.00 −3.57 0.01 | 0.08 | 3.63 |
| Fe4 | 4.14 | 2.08 −3.58 0.01 | 0.07 | 3.62 |
| Fe8 | 4.15 | −2.11 3.58 0.00 | 0.08 | 3.62 |
| I91 | 4.85 | −3.99 −2.27 −1.57 | 0.03 | 0.12 |

VASP's levels round the last filled one were these, in eV.

```
 spin component 1
 k-point     1 :       0.1880    0.3950    0.5000
  band No.  band energies     occupation
    462       2.3765      1.00000
    463       2.3969      1.00000
    464       2.4113      1.00000
    465       2.4186      1.00000
    466       2.4638      1.00000
    467       2.5964      1.00000
    468       4.3665      0.00000
    469       4.3779      0.00000
    470       4.4396      0.00000
    471       5.5015      0.00000
    472       5.5443      0.00000
    473       5.8334      0.00000
 spin component 2
 k-point     1 :       0.1880    0.3950    0.5000
  band No.  band energies     occupation
    392       2.2856      1.00000
    393       2.3265      1.00000
    394       2.3680      1.00000
    395       2.3863      1.00000
    396       2.3890      1.00000
    397       2.4563      1.00000
    398       3.8622      0.00000
    399       3.8896      0.00000
    400       3.9577      0.00000
    401       4.0282      0.00000
    402       4.0791      0.00000
    403       4.0985      0.00000
```

The mean potential at the atoms differs from the perfect cell's so that −0.004 eV is added to each, and the perfect cell's highest filled level, 2.502 eV, is taken away. The shares are from VASP's projections on the atoms.

| Spin | Band | Level (eV) | Filling | Atoms spanned | Largest shares |
|---|---|---|---|---|---|
| up | 467 | 0.09 | 1.00 | 32.3 | I102 4%, I54 4%, I65 4% |
| up | 468 | 1.86 | 0.00 | 1.3 | Sc1 89% |
| down | 397 | −0.05 | 1.00 | 27.9 | I105 6%, I45 6%, I69 5% |
| down | 398 | 1.36 | 0.00 | 3.5 | Ni21 38%, Ni24 37%, Sc1 6% |
| down | 399 | 1.38 | 0.00 | 4.2 | Ni24 34%, Ni21 30%, Ni17 18% |
| down | 400 | 1.45 | 0.00 | 4.9 | Ni21 30%, Ni24 29%, Ni17 16% |
| down | 401 | 1.52 | 0.00 | 3.8 | Ni19 37%, Ni15 34%, Sc1 4% |
| down | 402 | 1.57 | 0.00 | 4.7 | Ni21 33%, Ni24 31%, Ni19 5% |

VASP's potentials at the atoms were these, in eV.

```
       1 -53.6498       2 -52.3063       3 -51.8100       4 -52.2607       5 -51.7892
       6 -52.1978       7 -51.8095       8 -52.2599       9 -51.7920      10 -52.2904
      11 -51.8163      12 -52.1855      13 -51.7944      14 -94.4082      15 -94.7428
      16 -94.3991      17 -94.7851      18 -94.4111      19 -94.7462      20 -94.4007
      21 -94.9024      22 -94.4198      23 -94.3993      24 -94.9003      25 -41.4396
      26 -41.3842      27 -41.4351      28 -41.3877      29 -41.4390      30 -41.3831
      31 -41.4350      32 -41.3874      33 -41.4443      34 -41.3951      35 -41.4428
      36 -41.3841      37 -97.7621      38 -97.7547      39 -97.3161      40 -97.3621
      41 -97.3258      42 -97.3736      43 -97.8239      44 -97.2040      45 -97.3064
      46 -97.3065      47 -97.3753      48 -97.7635      49 -97.8112      50 -97.7372
      51 -97.2945      52 -97.4100      53 -97.3538      54 -97.3500      55 -97.7436
      56 -97.2089      57 -97.3021      58 -97.3244      59 -97.3452      60 -97.7149
      61 -97.7496      62 -97.7673      63 -97.3072      64 -97.3637      65 -97.3263
      66 -97.3723      67 -97.8129      68 -97.2023      69 -97.3036      70 -97.3076
      71 -97.3778      72 -97.7535      73 -97.8316      74 -97.7188      75 -97.3043
      76 -97.4075      77 -97.3528      78 -97.3509      79 -97.7560      80 -97.2085
      81 -97.3030      82 -97.3212      83 -97.3491      84 -97.7308      85 -97.9878
      86 -98.0128      87 -97.3206      88 -97.3812      89 -97.3273      90 -97.3781
      91 -97.8338      92 -97.2118      93 -97.3112      94 -97.3338      95 -97.3886
      96 -98.0017      97 -97.8410      98 -97.9753      99 -97.3102     100 -97.4116
     101 -97.3577     102 -97.3482     103 -98.0040     104 -97.2168     105 -97.3056
     106 -97.3118     107 -97.3633     108 -97.9640
```

The point-charge model gives +0.142 eV for the images. Beyond 6.89 Å the 67 far atoms' potentials differ from the model's by −0.022 V, with a scatter of 0.059 V. So E_corr = 0.142 − (+1)(−0.022) = +0.164 eV.

E_defect − E_perfect = −2201.3032 − (−2193.7874) = −7.516 eV.

The error bar lacks the part for the sampling of k, which wasn't measured. The error bar is √(0.000² + 0.059² + 0.007²), which is rounded to 0.06 eV.

Against the pure elements, with E_F = 0, E_f = −7.516 + (0.164) + (−10.284) − (−11.085) + (+1)(2.486) = −4.06 ± 0.06 eV. It becomes −4.06 + (−1.58) − (−5.81) = 0.16 eV when I-rich and −4.06 + (−0.10) − (−3.58) = −0.58 eV when I-poor.

##### Charge 0

VASP printed this energy after each step of the relaxation, in eV, and then these last iterations.

```
   1 F= -.21966984E+04 E0= -.21966980E+04  d E =-.842922E-03  mag=    69.0000
   1 F= -.21972616E+04 E0= -.21972616E+04  d E =-.219726E+04  mag=    69.0000
   2 F= -.21972211E+04 E0= -.21972211E+04  d E =-.219722E+04  mag=    69.0000
   3 F= -.21972895E+04 E0= -.21972895E+04  d E =-.219729E+04  mag=    69.0000
   4 F= -.21972732E+04 E0= -.21972732E+04  d E =-.219727E+04  mag=    69.0000
   5 F= -.21972903E+04 E0= -.21972903E+04  d E =-.219729E+04  mag=    69.0000
   6 F= -.21972939E+04 E0= -.21972939E+04  d E =-.219729E+04  mag=    69.0000
   7 F= -.21972991E+04 E0= -.21972991E+04  d E =-.219730E+04  mag=    69.0000
   8 F= -.21972839E+04 E0= -.21972839E+04  d E =-.219728E+04  mag=    69.0000
   1 F= -.21972860E+04 E0= -.21972860E+04  d E =-.117266E-05  mag=    69.0000
   1 F= -.21972487E+04 E0= -.21972487E+04  d E =-.711223E-06  mag=    69.0000
   1 F= -.21972580E+04 E0= -.21972580E+04  d E =-.219726E+04  mag=    69.0000
   2 F= -.21972724E+04 E0= -.21972724E+04  d E =-.219727E+04  mag=    69.0000
   3 F= -.21972736E+04 E0= -.21972736E+04  d E =-.219727E+04  mag=    69.0000
   4 F= -.21972791E+04 E0= -.21972791E+04  d E =-.219728E+04  mag=    69.0000
   5 F= -.21972774E+04 E0= -.21972774E+04  d E =-.219728E+04  mag=    69.0000
   6 F= -.21972855E+04 E0= -.21972855E+04  d E =-.219729E+04  mag=    69.0000
   7 F= -.21972856E+04 E0= -.21972856E+04  d E =-.219729E+04  mag=    69.0000
   8 F= -.21972817E+04 E0= -.21972817E+04  d E =-.219728E+04  mag=    69.0000
   9 F= -.21972794E+04 E0= -.21972794E+04  d E =-.219728E+04  mag=    69.0000
  10 F= -.21972792E+04 E0= -.21972792E+04  d E =-.219728E+04  mag=    69.0000
  11 F= -.21972693E+04 E0= -.21972693E+04  d E =-.219727E+04  mag=    69.0000
  12 F= -.21972834E+04 E0= -.21972834E+04  d E =-.219728E+04  mag=    69.0000
  13 F= -.21970581E+04 E0= -.21970581E+04  d E =-.219706E+04  mag=    69.0000
   1 F= -.21972856E+04 E0= -.21972856E+04  d E =-.323291E-06  mag=    69.0000

       N       E                     dE             d eps       ncg     rms          rms(c)
DAV:   1    -0.219728560443E+04   -0.21973E+04   -0.16148E-03  1215   0.226E-01    0.236E-01
DAV:   2    -0.219728564076E+04   -0.36334E-04   -0.81746E-04  1095   0.727E-02    0.200E-01
DAV:   3    -0.219728562814E+04    0.12625E-04   -0.17497E-04  1050   0.330E-02
   1 F= -.21972856E+04 E0= -.21972856E+04  d E =-.323291E-06  mag=    69.0000

  free  energy   TOTEN  =     -2197.28562814 eV
  energy  without entropy=    -2197.28562781  energy(sigma->0) =    -2197.28562797
```

It started from PET-MAD's structure, with the bonds round one or two ions bent to hold the extra charge, slightly shaken. In 25 steps F fell by 0.59 eV, E0 ended at −2197.2856 eV, and the largest force ended at 0.061 eV/Å. The cell's moment is 69.00 μB, against 72.00 without the defect. The last 15 of those steps, a run of their own, and the second sampling of k took 167 min of wall time on 60 CPU cores.

Its atoms are Sc 1, Fe 2 to 13, Ni 14 to 24, Zn 25 to 36 and I 37 to 108. These are the relaxed atoms nearest to the defect, and any others that moved far, with the moments that VASP found in their spheres.

| Atom | From the defect (Å) | Offset x, y, z (Å) | Moved (Å) | Moment (μB) |
|---|---|---|---|---|
| Sc1 (the defect's) | 0.00 | 0.00 0.00 0.00 | 0.05 | −0.01 |
| I103 | 2.85 | 2.06 1.13 −1.61 | 0.12 | 0.07 |
| I98 | 2.86 | −2.05 1.14 −1.63 | 0.12 | 0.06 |
| I85 | 2.89 | −2.04 −1.18 1.67 | 0.10 | 0.06 |
| I96 | 2.91 | −0.01 2.34 1.73 | 0.10 | 0.06 |
| I86 | 2.91 | 0.03 −2.41 −1.63 | 0.11 | 0.06 |
| I108 | 2.92 | 2.03 −1.23 1.70 | 0.11 | 0.06 |
| Fe10 | 4.06 | 2.00 3.53 0.05 | 0.07 | 3.62 |
| Ni21 | 4.08 | −4.08 −0.01 0.06 | 0.10 | 1.32 |
| Fe2 | 4.10 | −1.98 −3.59 0.06 | 0.09 | 3.62 |
| Ni24 | 4.10 | 4.10 −0.04 0.04 | 0.09 | 1.36 |
| Fe8 | 4.12 | −2.10 3.55 0.01 | 0.08 | 3.62 |
| Fe4 | 4.17 | 2.11 −3.60 0.06 | 0.08 | 3.62 |
| I97 | 4.85 | 3.99 2.25 1.62 | 0.03 | 0.09 |

VASP's levels round the last filled one were these, in eV.

```
 spin component 1
 k-point     1 :       0.1880    0.3950    0.5000
  band No.  band energies     occupation
    462       2.3157      1.00000
    463       2.3204      1.00000
    464       2.3286      1.00000
    465       2.3578      1.00000
    466       2.4592      1.00000
    467       2.5374      1.00000
    468       4.6887      0.00000
    469       4.7227      0.00000
    470       4.8074      0.00000
    471       5.7889      0.00000
    472       5.8434      0.00000
    473       5.9116      0.00000
 spin component 2
 k-point     1 :       0.1880    0.3950    0.5000
  band No.  band energies     occupation
    393       2.2343      1.00000
    394       2.2479      1.00000
    395       2.2580      1.00000
    396       2.2933      1.00000
    397       2.3078      1.00000
    398       4.0823      1.00000
    399       4.2126      0.00000
    400       4.2158      0.00000
    401       4.2309      0.00000
    402       4.2565      0.00000
    403       4.2823      0.00000
    404       4.2887      0.00000
```

The mean potential at the atoms differs from the perfect cell's so that −0.040 eV is added to each, and the perfect cell's highest filled level, 2.502 eV, is taken away. The shares are from VASP's projections on the atoms.

| Spin | Band | Level (eV) | Filling | Atoms spanned | Largest shares |
|---|---|---|---|---|---|
| up | 467 | 0.00 | 1.00 | 29.9 | I84 6%, Ni21 6%, I50 6% |
| up | 468 | 2.15 | 0.00 | 1.3 | Sc1 89% |
| down | 398 | 1.54 | 1.00 | 3.9 | Ni21 38%, Ni24 32%, Ni17 9% |
| down | 399 | 1.67 | 0.00 | 5.8 | Ni22 27%, Ni14 26%, Ni18 17% |

The orbital that holds the electron, or part of it, spans 3.9 atoms and lies near the conduction band's edge, so the electron has gone to the band. From this start the defect doesn't localise that carrier, so this isn't counted as a charge state of its own. The carrier is taken as free, which leaves out any weaker binding.

##### Its transition levels

Only charge +1 counts as a state of its own, so no level is found.

#### The H interstitial, from void 3

##### Charge +1

VASP printed this energy after each step of the relaxation, in eV, and then these last iterations.

```
   1 F= -.21987163E+04 E0= -.21987163E+04  d E =-.214193E-15  mag=    72.0000
   1 F= -.21987852E+04 E0= -.21987852E+04  d E =-.219879E+04  mag=    71.9997
   2 F= -.21990913E+04 E0= -.21990913E+04  d E =-.219909E+04  mag=    71.9969
   3 F= -.21991336E+04 E0= -.21991336E+04  d E =-.219913E+04  mag=    72.0001
   4 F= -.21991784E+04 E0= -.21991784E+04  d E =-.219918E+04  mag=    71.9993
   5 F= -.21991874E+04 E0= -.21991874E+04  d E =-.219919E+04  mag=    71.9992
   6 F= -.21991785E+04 E0= -.21991785E+04  d E =-.219918E+04  mag=    72.0001
   7 F= -.21991814E+04 E0= -.21991814E+04  d E =-.219918E+04  mag=    71.9999
   8 F= -.21991790E+04 E0= -.21991790E+04  d E =-.219918E+04  mag=    71.9996
   9 F= -.21991751E+04 E0= -.21991751E+04  d E =-.219918E+04  mag=    71.9998
  10 F= -.21991839E+04 E0= -.21991839E+04  d E =-.219918E+04  mag=    72.0003
   1 F= -.21991885E+04 E0= -.21991885E+04  d E =-.983614E-13  mag=    72.0000

       N       E                     dE             d eps       ncg     rms          rms(c)
...
DAV:   2    -0.219925897220E+04    0.13612E-01   -0.40368E-01  2136   0.136E+00    0.191E+00
DAV:   3    -0.219921601061E+04    0.42962E-01   -0.43184E-02  2312   0.488E-01    0.119E+00
DAV:   4    -0.219918463431E+04    0.31376E-01   -0.10543E-01  2240   0.605E-01    0.633E-01
DAV:   5    -0.219918850653E+04   -0.38722E-02   -0.65879E-02  2520   0.419E-01    0.493E-01
DAV:   6    -0.219918871477E+04   -0.20824E-03   -0.46843E-03  2048   0.139E-01    0.501E-01
DAV:   7    -0.219918850943E+04    0.20534E-03   -0.18145E-04  1104   0.724E-02
   1 F= -.21991885E+04 E0= -.21991885E+04  d E =-.983614E-13  mag=    72.0000

  free  energy   TOTEN  =     -2199.18850943 eV
  energy  without entropy=    -2199.18850943  energy(sigma->0) =    -2199.18850943
```

At this charge every ion could keep its nominal one. It started from PET-MAD's structure, slightly shaken. In 12 steps F fell by 0.47 eV, E0 ended at −2199.1885 eV, and the largest force ended at 0.030 eV/Å. The cell's moment is 72.00 μB, against 72.00 without the defect. The relaxation and the second sampling of k took 404 min of wall time on 16 CPU cores.

Its atoms are H 1, Fe 2 to 13, Ni 14 to 25, Zn 26 to 37 and I 38 to 109. These are the relaxed atoms nearest to the defect, and any others that moved far, with the moments that VASP found in their spheres.

| Atom | From the defect (Å) | Offset x, y, z (Å) | Moved (Å) | Moment (μB) |
|---|---|---|---|---|
| H1 (the defect's) | 0.00 | 0.00 0.00 0.00 |  | 0.00 |
| I49 | 1.63 | 0.03 −1.45 −0.75 | 0.49 | 0.05 |
| I85 | 3.12 | −2.00 2.06 −1.22 | 0.06 | 0.13 |
| I86 | 3.17 | 2.10 2.03 −1.23 | 0.05 | 0.13 |
| I40 | 3.19 | 2.24 −0.30 2.25 | 0.12 | 0.00 |
| Fe12 | 3.47 | −2.02 −0.31 −2.81 | 0.14 | 3.62 |
| Fe2 | 3.55 | 2.19 −0.34 −2.78 | 0.09 | 3.63 |
| I107 | 3.63 | −1.75 −0.26 3.17 | 0.01 | 0.00 |
| I76 | 3.86 | 0.14 3.18 2.18 | 0.04 | 0.00 |
| Ni21 | 4.21 | 0.05 3.15 −2.79 | 0.03 | 1.55 |
| I98 | 4.35 | −3.88 −1.53 −1.22 | 0.05 | 0.12 |
| I92 | 4.37 | 0.08 0.78 −4.30 | 0.13 | 0.12 |
| Zn36 | 4.54 | 2.00 1.96 3.57 | 0.09 | 0.00 |
| I50 | 4.55 | 4.10 −1.57 −1.20 | 0.07 | 0.12 |
| Ni15 | 5.13 | 0.15 −4.13 −3.04 | 0.33 | 1.53 |

VASP's levels round the last filled one were these, in eV.

```
 spin component 1
 k-point     1 :       0.1880    0.3950    0.5000
  band No.  band energies     occupation
    463       2.3692      1.00000
    464       2.3971      1.00000
    465       2.4112      1.00000
    466       2.4524      1.00000
    467       2.4657      1.00000
    468       2.6015      1.00000
    469       5.0801      0.00000
    470       5.7627      0.00000
    471       5.8962      0.00000
    472       6.0273      0.00000
    473       6.0897      0.00000
    474       6.1790      0.00000
 spin component 2
 k-point     1 :       0.1880    0.3950    0.5000
  band No.  band energies     occupation
    391       2.3155      1.00000
    392       2.3219      1.00000
    393       2.3367      1.00000
    394       2.3766      1.00000
    395       2.4020      1.00000
    396       2.4454      1.00000
    397       3.5282      0.00000
    398       3.8755      0.00000
    399       3.9163      0.00000
    400       3.9584      0.00000
    401       4.0264      0.00000
    402       4.0463      0.00000
```

The mean potential at the atoms differs from the perfect cell's so that +0.010 eV is added to each, and the perfect cell's highest filled level, 2.502 eV, is taken away. The shares are from VASP's projections on the atoms.

| Spin | Band | Level (eV) | Filling | Atoms spanned | Largest shares |
|---|---|---|---|---|---|
| up | 468 | 0.11 | 1.00 | 31.6 | I43 5%, I53 5%, I102 4% |
| up | 469 | 2.59 | 0.00 | 6.5 | I49 31%, H1 20%, Ni15 11% |
| down | 396 | −0.05 | 1.00 | 29.1 | I94 6%, I82 6%, I58 6% |
| down | 397 | 1.04 | 0.00 | 1.6 | Ni15 79%, I39 6% |
| down | 398 | 1.38 | 0.00 | 3 | Ni15 55%, Ni19 13%, Ni23 11% |
| down | 399 | 1.42 | 0.00 | 3.8 | Ni21 44%, Ni17 22%, Ni25 13% |
| down | 400 | 1.47 | 0.00 | 3.8 | Ni21 45%, Ni17 19%, Ni25 14% |
| down | 401 | 1.53 | 0.00 | 6.7 | Ni19 29%, Ni23 19%, Ni21 12% |
| down | 402 | 1.55 | 0.00 | 6.2 | Ni17 28%, Ni25 24%, Ni19 10% |

VASP's potentials at the atoms were these, in eV.

```
       1 -38.2429       2 -52.4102       3 -51.8000       4 -52.1936       5 -51.8055
       6 -52.2430       7 -51.7752       8 -52.2031       9 -51.8088      10 -52.1662
      11 -51.8078      12 -52.3658      13 -51.7858      14 -94.4362      15 -94.9636
      16 -94.4027      17 -94.7933      18 -94.4412      19 -94.7997      20 -94.4457
      21 -94.8664      22 -94.4023      23 -94.7555      24 -94.4523      25 -94.7548
      26 -41.4708      27 -41.4068      28 -41.4577      29 -41.3957      30 -41.4527
      31 -41.3893      32 -41.4353      33 -41.3872      34 -41.4641      35 -41.3882
      36 -41.4515      37 -41.4095      38 -97.8613      39 -97.8974      40 -97.3467
      41 -97.4240      42 -97.4279      43 -97.2720      44 -97.6702      45 -97.2154
      46 -97.3242      47 -97.3452      48 -97.3182      49 -99.0127      50 -97.8382
      51 -97.8663      52 -97.3401      53 -97.2830      54 -97.3509      55 -97.3457
      56 -97.9271      57 -97.2322      58 -97.3147      59 -97.3414      60 -97.4380
      61 -97.8301      62 -97.7338      63 -97.7815      64 -97.3368      65 -97.3787
      66 -97.3508      67 -97.3467      68 -97.7492      69 -97.2205      70 -97.3117
      71 -97.3173      72 -97.3582      73 -97.7934      74 -97.8246      75 -97.7111
      76 -97.3371      77 -97.3914      78 -97.3633      79 -97.3709      80 -97.7449
      81 -97.2301      82 -97.3050      83 -97.3178      84 -97.3867      85 -97.8082
      86 -97.8173      87 -97.7407      88 -97.3275      89 -97.3699      90 -97.3642
      91 -97.3425      92 -98.0131      93 -97.2275      94 -97.3117      95 -97.3273
      96 -97.3778      97 -97.7240      98 -97.8157      99 -97.7127     100 -97.3421
     101 -97.3758     102 -97.2742     103 -97.4238     104 -97.6861     105 -97.2293
     106 -97.3096     107 -97.3735     108 -97.3588     109 -97.7061
```

The point-charge model gives +0.142 eV for the images. Beyond 6.89 Å the 63 far atoms' potentials differ from the model's by +0.031 V, with a scatter of 0.139 V. So E_corr = 0.142 − (+1)(0.031) = +0.111 eV.

E_defect − E_perfect = −2199.1885 − (−2193.7874) = −5.401 eV.

With the second sampling of k the same atoms gave this.

```
   1 F= -.21991895E+04 E0= -.21991895E+04  d E =-.393174E-12  mag=    72.0000
```

There the difference is −2199.1895 − (−2193.8189) = −5.371 eV. The error bar is √(0.030² + 0.139² + 0.001²), which is rounded to 0.14 eV.

Against the pure elements, with E_F = 0, E_f = −5.401 + (0.111) − (−3.397) + (+1)(2.486) = 0.59 ± 0.14 eV. It becomes 0.59 − (−0.01) = 0.61 eV when I-rich and 0.59 − (0.00) = 0.59 eV when I-poor.

##### Charge 0

VASP printed this energy after each step of the relaxation, in eV, and then these last iterations.

```
   1 F= -.21954044E+04 E0= -.21954044E+04  d E =-.116570E-16  mag=    71.0000
   1 F= -.21954839E+04 E0= -.21954839E+04  d E =-.219548E+04  mag=    71.0000
   2 F= -.21955571E+04 E0= -.21955571E+04  d E =-.219556E+04  mag=    71.0000
   3 F= -.21955784E+04 E0= -.21955784E+04  d E =-.219558E+04  mag=    71.0000
   4 F= -.21955883E+04 E0= -.21955883E+04  d E =-.219559E+04  mag=    71.0000
   5 F= -.21955953E+04 E0= -.21955953E+04  d E =-.219560E+04  mag=    71.0000
   6 F= -.21955985E+04 E0= -.21955985E+04  d E =-.219560E+04  mag=    71.0000
   7 F= -.21956023E+04 E0= -.21956023E+04  d E =-.219560E+04  mag=    71.0000
   1 F= -.21956076E+04 E0= -.21956076E+04  d E =-.465785E-20  mag=    71.0000
   1 F= -.21954517E+04 E0= -.21954517E+04  d E =-.403156E-24  mag=    70.9983
   1 F= -.21956335E+04 E0= -.21956335E+04  d E =-.311706E-20  mag=    70.9994
   1 F= -.21956383E+04 E0= -.21956383E+04  d E =-.118656E-19  mag=    71.0000

       N       E                     dE             d eps       ncg     rms          rms(c)
...
DAV:   2    -0.219568622022E+04    0.62248E-02   -0.28468E-01  2144   0.118E+00    0.144E+00
DAV:   3    -0.219565887341E+04    0.27347E-01   -0.26303E-02  2408   0.388E-01    0.964E-01
DAV:   4    -0.219563577327E+04    0.23100E-01   -0.73045E-02  2368   0.534E-01    0.554E-01
DAV:   5    -0.219563840695E+04   -0.26337E-02   -0.47753E-02  2432   0.324E-01    0.378E-01
DAV:   6    -0.219563849986E+04   -0.92913E-04   -0.35688E-03  2208   0.118E-01    0.377E-01
DAV:   7    -0.219563829350E+04    0.20636E-03   -0.18685E-04  1112   0.614E-02
   1 F= -.21956383E+04 E0= -.21956383E+04  d E =-.118656E-19  mag=    71.0000

  free  energy   TOTEN  =     -2195.63829350 eV
  energy  without entropy=    -2195.63829350  energy(sigma->0) =    -2195.63829350
```

It has 1 electron more than the nominal charges would give. It started from PET-MAD's structure, with the bonds round one or two ions bent to hold the extra charge, slightly shaken. In 12 steps F fell by 0.23 eV, E0 ended at −2195.6383 eV, and the largest force ended at 0.033 eV/Å. The cell's moment is 71.00 μB, against 72.00 without the defect. The relaxation and the second sampling of k took 436 min of wall time on 16 CPU cores.

Its atoms are H 1, Fe 2 to 13, Ni 14 to 25, Zn 26 to 37 and I 38 to 109. These are the relaxed atoms nearest to the defect, and any others that moved far, with the moments that VASP found in their spheres.

| Atom | From the defect (Å) | Offset x, y, z (Å) | Moved (Å) | Moment (μB) |
|---|---|---|---|---|
| H1 (the defect's) | 0.00 | 0.00 0.00 0.00 |  | −0.03 |
| I49 | 1.67 | 0.05 −1.39 −0.93 | 0.19 | 0.04 |
| I85 | 3.18 | −2.01 2.19 −1.13 | 0.02 | 0.13 |
| I40 | 3.18 | 2.17 −0.14 2.32 | 0.08 | 0.00 |
| I86 | 3.22 | 2.05 2.19 −1.15 | 0.03 | 0.13 |
| Fe12 | 3.41 | −2.01 −0.16 −2.75 | 0.09 | 3.61 |
| Fe2 | 3.48 | 2.15 −0.17 −2.73 | 0.08 | 3.62 |
| I107 | 3.73 | −1.79 −0.09 3.27 | 0.01 | 0.00 |
| I76 | 4.05 | 0.07 3.35 2.28 | 0.02 | 0.00 |
| Ni21 | 4.28 | 0.01 3.33 −2.68 | 0.04 | 1.54 |
| I98 | 4.28 | −3.90 −1.36 −1.12 | 0.03 | 0.12 |
| I92 | 4.37 | 0.05 0.99 −4.25 | 0.07 | 0.12 |
| I50 | 4.46 | 4.10 −1.36 −1.10 | 0.07 | 0.12 |
| Zn36 | 4.63 | 1.92 2.10 3.65 | 0.05 | 0.00 |
| Ni15 | 4.83 | 0.14 −3.89 −2.86 | 0.23 | 1.07 |

VASP's levels round the last filled one were these, in eV.

```
 spin component 1
 k-point     1 :       0.1880    0.3950    0.5000
  band No.  band energies     occupation
    463       2.3222      1.00000
    464       2.3535      1.00000
    465       2.4248      1.00000
    466       2.4684      1.00000
    467       2.5380      1.00000
    468       2.6644      1.00000
    469       5.4988      0.00000
    470       5.9050      0.00000
    471       5.9904      0.00000
    472       6.0456      0.00000
    473       6.1019      0.00000
    474       6.1427      0.00000
 spin component 2
 k-point     1 :       0.1880    0.3950    0.5000
  band No.  band energies     occupation
    392       2.2595      1.00000
    393       2.2794      1.00000
    394       2.2980      1.00000
    395       2.4544      1.00000
    396       2.5314      1.00000
    397       3.6405      1.00000
    398       4.1733      0.00000
    399       4.1872      0.00000
    400       4.2063      0.00000
    401       4.2230      0.00000
    402       4.2409      0.00000
    403       4.2720      0.00000
```

The mean potential at the atoms differs from the perfect cell's so that −0.023 eV is added to each, and the perfect cell's highest filled level, 2.502 eV, is taken away. The shares are from VASP's projections on the atoms.

| Spin | Band | Level (eV) | Filling | Atoms spanned | Largest shares |
|---|---|---|---|---|---|
| up | 468 | 0.14 | 1.00 | 6.4 | Ni15 34%, I39 13%, I56 10% |
| up | 469 | 2.97 | 0.00 | 8.2 | I49 27%, H1 17%, Ni15 11% |
| down | 397 | 1.11 | 1.00 | 1.7 | Ni15 76%, I39 5%, I49 3% |
| down | 398 | 1.65 | 0.00 | 6.3 | Ni21 32%, Ni25 18%, Ni17 10% |

E_defect − E_perfect = −2195.6383 − (−2193.7874) = −1.851 eV.

With the second sampling of k the same atoms gave this.

```
   1 F= -.21956257E+04 E0= -.21956257E+04  d E =-.204132E-24  mag=    71.0000
```

There the difference is −2195.6257 − (−2193.8189) = −1.807 eV. The error bar is √(0.044² + 0.003²), which is rounded to 0.05 eV.

Against the pure elements, with E_F = 0, E_f = −1.851 − (−3.397) = 1.55 ± 0.05 eV. It becomes 1.55 − (−0.01) = 1.56 eV when I-rich and 1.55 − (0.00) = 1.55 eV when I-poor.

##### Charge −1, started in void 2, away from the host's anions

VASP printed this energy after each step of the relaxation, in eV, and then these last iterations.

```
   1 F= -.21908412E+04 E0= -.21908398E+04  d E =-.294055E-02  mag=    70.0003
   1 F= -.21909216E+04 E0= -.21909203E+04  d E =-.219092E+04  mag=    70.0000
   2 F= -.21909588E+04 E0= -.21909574E+04  d E =-.219096E+04  mag=    70.0000
   3 F= -.21910003E+04 E0= -.21909990E+04  d E =-.219100E+04  mag=    70.0000
   4 F= -.21910378E+04 E0= -.21910365E+04  d E =-.219104E+04  mag=    70.0000
   5 F= -.21910724E+04 E0= -.21910711E+04  d E =-.219107E+04  mag=    70.0000
   6 F= -.21911012E+04 E0= -.21910999E+04  d E =-.219110E+04  mag=    70.0000
   7 F= -.21911309E+04 E0= -.21911295E+04  d E =-.219113E+04  mag=    70.0000
   8 F= -.21911612E+04 E0= -.21911597E+04  d E =-.219116E+04  mag=    70.0000
   9 F= -.21912183E+04 E0= -.21912168E+04  d E =-.219122E+04  mag=    70.0000
  10 F= -.21912781E+04 E0= -.21912767E+04  d E =-.219128E+04  mag=    70.0000
  11 F= -.21913346E+04 E0= -.21913329E+04  d E =-.219133E+04  mag=    70.0000
  12 F= -.21914016E+04 E0= -.21913999E+04  d E =-.219140E+04  mag=    70.0000
  13 F= -.21914293E+04 E0= -.21914275E+04  d E =-.219143E+04  mag=    70.0000
  14 F= -.21914501E+04 E0= -.21914480E+04  d E =-.219145E+04  mag=    70.0000
  15 F= -.21914569E+04 E0= -.21914547E+04  d E =-.219146E+04  mag=    70.0000
  16 F= -.21914607E+04 E0= -.21914585E+04  d E =-.219146E+04  mag=    70.0000
  17 F= -.21914635E+04 E0= -.21914613E+04  d E =-.219146E+04  mag=    70.0000
   1 F= -.21914653E+04 E0= -.21914630E+04  d E =-.454563E-02  mag=    70.0000

       N       E                     dE             d eps       ncg     rms          rms(c)
...
DAV:   6    -0.219146428660E+04    0.16068E-02   -0.45712E-02  2664   0.530E-01    0.543E-01
DAV:   7    -0.219146574527E+04   -0.14587E-02   -0.98716E-03  2504   0.334E-01    0.581E-01
DAV:   8    -0.219146638008E+04   -0.63481E-03   -0.19137E-02  2072   0.366E-01    0.143E+00
DAV:   9    -0.219146360593E+04    0.27741E-02   -0.10136E-02  2144   0.354E-01    0.208E-01
DAV:  10    -0.219146512832E+04   -0.15224E-02   -0.12151E-03  1848   0.156E-01    0.130E-01
DAV:  11    -0.219146525249E+04   -0.12417E-03   -0.63371E-04  1248   0.634E-02
   1 F= -.21914653E+04 E0= -.21914630E+04  d E =-.454563E-02  mag=    70.0000

  free  energy   TOTEN  =     -2191.46525249 eV
  energy  without entropy=    -2191.46070686  energy(sigma->0) =    -2191.46297967
```

It started from the perfect crystal's positions, slightly shaken. In 19 steps F fell by 0.62 eV, E0 ended at −2191.4630 eV, and the largest force ended at 0.042 eV/Å. The cell's moment is 70.00 μB, against 72.00 without the defect. The relaxation took 450 min of wall time on 16 CPU cores.

Its atoms are H 1, Fe 2 to 13, Ni 14 to 25, Zn 26 to 37 and I 38 to 109. These are the relaxed atoms nearest to the defect, and any others that moved far, with the moments that VASP found in their spheres.

| Atom | From the defect (Å) | Offset x, y, z (Å) | Moved (Å) | Moment (μB) |
|---|---|---|---|---|
| H1 (the defect's) | 0.00 | 0.00 0.00 0.00 |  | −0.04 |
| I90 | 1.68 | −1.24 0.70 0.88 | 0.20 | 0.04 |
| I103 | 3.13 | 2.83 0.77 1.07 | 0.05 | 0.10 |
| I102 | 3.14 | 0.88 −2.84 1.01 | 0.03 | 0.11 |
| I69 | 3.19 | 0.85 1.94 −2.38 | 0.04 | 0.00 |
| Fe13 | 3.38 | −1.16 −1.68 2.69 | 0.09 | 3.61 |
| Ni18 | 3.41 | 0.89 1.94 2.66 | 0.13 | 1.28 |
| I94 | 3.83 | −1.03 −1.52 −3.36 | 0.01 | 0.00 |
| I57 | 4.05 | 2.90 −1.57 −2.35 | 0.01 | 0.00 |
| Fe3 | 4.21 | 2.86 −1.63 2.63 | 0.02 | 3.62 |
| I101 | 4.29 | 0.80 −0.42 4.19 | 0.05 | 0.10 |
| I91 | 4.31 | −3.09 −2.82 1.04 | 0.04 | 0.11 |
| I67 | 4.41 | 0.81 4.22 1.00 | 0.08 | 0.10 |
| Zn37 | 4.63 | 2.69 0.65 −3.71 | 0.01 | 0.00 |

VASP's levels round the last filled one were these, in eV.

```
 spin component 1
 k-point     1 :       0.1880    0.3950    0.5000
  band No.  band energies     occupation
    463       2.4422      1.00000
    464       2.4646      1.00000
    465       2.5369      1.00000
    466       2.5713      1.00000
    467       2.6818      1.00000
    468       2.7722      1.00000
    469       5.5355      0.00000
    470       5.8019      0.00000
    471       5.9117      0.00000
    472       5.9636      0.00000
    473       5.9881      0.00000
    474       6.0416      0.00000
 spin component 2
 k-point     1 :       0.1880    0.3950    0.5000
  band No.  band energies     occupation
    393       2.3450      1.00000
    394       2.3758      1.00000
    395       2.4933      1.00000
    396       2.5794      1.00000
    397       3.7942      1.00000
    398       4.1965      0.91125
    399       4.2346      0.08875
    400       4.3143      0.00000
    401       4.3384      0.00000
    402       4.4025      0.00000
    403       4.4101      0.00000
    404       4.4315      0.00000
```

The mean potential at the atoms differs from the perfect cell's so that −0.064 eV is added to each, and the perfect cell's highest filled level, 2.502 eV, is taken away. The shares are from VASP's projections on the atoms.

| Spin | Band | Level (eV) | Filling | Atoms spanned | Largest shares |
|---|---|---|---|---|---|
| up | 467 | 0.12 | 1.00 | 14.2 | Ni20 20%, I60 12%, I54 5% |
| up | 468 | 0.21 | 1.00 | 8.5 | Ni20 28%, I65 12%, I79 10% |
| up | 469 | 2.97 | 0.00 | 12.7 | I90 21%, H1 13%, Ni20 9% |
| down | 397 | 1.23 | 1.00 | 2 | Ni20 71%, I60 6%, I90 4% |
| down | 398 | 1.63 | 0.91 | 4.5 | Ni18 42%, Ni15 12%, Ni19 12% |
| down | 399 | 1.67 | 0.09 | 6 | Ni18 27%, Ni19 20%, Ni15 20% |

The orbital that holds the electron, or part of it, spans 4.5 atoms and lies near the conduction band's edge, so the electron has gone to the band. From this start the defect doesn't localise that carrier, so this isn't counted as a charge state of its own. The carrier is taken as free, which leaves out any weaker binding.

##### Charge −1, another start

VASP printed this energy after each step of the relaxation, in eV, and then these last iterations.

```
   1 F= -.21910846E+04 E0= -.21910800E+04  d E =-.920480E-02  mag=    70.0000
   1 F= -.21912631E+04 E0= -.21912583E+04  d E =-.219126E+04  mag=    70.0000
   1 F= -.21912871E+04 E0= -.21912820E+04  d E =-.100422E-01  mag=    70.0000
   1 F= -.21912769E+04 E0= -.21912721E+04  d E =-.963871E-02  mag=    70.0000
   1 F= -.21909113E+04 E0= -.21909061E+04  d E =-.219091E+04  mag=    70.0000
   2 F= -.21913356E+04 E0= -.21913306E+04  d E =-.219134E+04  mag=    70.0000
   3 F= -.21913674E+04 E0= -.21913627E+04  d E =-.219137E+04  mag=    70.0000
   4 F= -.21913845E+04 E0= -.21913797E+04  d E =-.219138E+04  mag=    70.0000
   5 F= -.21913792E+04 E0= -.21913743E+04  d E =-.219138E+04  mag=    70.0000
   6 F= -.21913905E+04 E0= -.21913856E+04  d E =-.219139E+04  mag=    70.0000
   7 F= -.21914063E+04 E0= -.21914015E+04  d E =-.219141E+04  mag=    70.0000
   8 F= -.21914102E+04 E0= -.21914054E+04  d E =-.219141E+04  mag=    70.0000
   9 F= -.21914031E+04 E0= -.21913983E+04  d E =-.219140E+04  mag=    70.0000
  10 F= -.21913595E+04 E0= -.21913546E+04  d E =-.219136E+04  mag=    70.0000
  11 F= -.21914131E+04 E0= -.21914083E+04  d E =-.219141E+04  mag=    70.0000
  12 F= -.21914135E+04 E0= -.21914086E+04  d E =-.219141E+04  mag=    70.0000
  13 F= -.21913980E+04 E0= -.21913931E+04  d E =-.219140E+04  mag=    70.0000
  14 F= -.21910505E+04 E0= -.21910456E+04  d E =-.219105E+04  mag=    70.0000
  15 F= -.21913800E+04 E0= -.21913751E+04  d E =-.219138E+04  mag=    70.0000
   1 F= -.21913930E+04 E0= -.21913884E+04  d E =-.911859E-02  mag=    70.0000
   1 F= -.21914235E+04 E0= -.21914187E+04  d E =-.973554E-02  mag=    70.0000

       N       E                     dE             d eps       ncg     rms          rms(c)
DAV:   1    -0.219144613720E+04   -0.21914E+04   -0.15720E-01  2160   0.268E-01    0.400E+00
DAV:   2    -0.219143377338E+04    0.12364E-01   -0.56351E-03  1545   0.291E-01    0.347E+00
DAV:   3    -0.219142649425E+04    0.72791E-02   -0.39887E-03  1110   0.254E-01    0.244E+00
DAV:   4    -0.219142399426E+04    0.25000E-02   -0.50334E-03  1170   0.182E-01    0.142E+00
DAV:   5    -0.219142354504E+04    0.44922E-03   -0.34806E-03  1155   0.104E-01
   1 F= -.21914235E+04 E0= -.21914187E+04  d E =-.973554E-02  mag=    70.0000

  free  energy   TOTEN  =     -2191.42354504 eV
  energy  without entropy=    -2191.41380950  energy(sigma->0) =    -2191.41867727
```

It started from PET-MAD's structure, with the bonds round one or two ions bent to hold the extra charge, slightly shaken. In 21 steps F fell by 0.34 eV, E0 ended at −2191.4187 eV, and the largest force ended at 0.256 eV/Å. The cell's moment is 70.00 μB, against 72.00 without the defect. The last 18 of those steps, a run of their own, and the second sampling of k took 304 min of wall time on 60 CPU cores.

Its atoms are H 1, Fe 2 to 13, Ni 14 to 25, Zn 26 to 37 and I 38 to 109. These are the relaxed atoms nearest to the defect, and any others that moved far, with the moments that VASP found in their spheres.

| Atom | From the defect (Å) | Offset x, y, z (Å) | Moved (Å) | Moment (μB) |
|---|---|---|---|---|
| H1 (the defect's) | 0.00 | 0.00 0.00 0.00 |  | −0.03 |
| I49 | 1.68 | 0.08 −1.39 −0.94 | 0.19 | 0.04 |
| I85 | 3.16 | −1.98 2.18 −1.13 | 0.03 | 0.12 |
| I40 | 3.20 | 2.20 −0.15 2.32 | 0.09 | 0.00 |
| I86 | 3.21 | 2.09 2.15 −1.14 | 0.04 | 0.12 |
| Fe12 | 3.40 | −1.97 −0.16 −2.77 | 0.10 | 3.61 |
| Fe2 | 3.53 | 2.19 −0.16 −2.76 | 0.10 | 3.60 |
| I107 | 3.71 | −1.75 −0.10 3.26 | 0.01 | 0.00 |
| I76 | 4.03 | 0.12 3.33 2.26 | 0.02 | 0.00 |
| I98 | 4.26 | −3.87 −1.36 −1.13 | 0.05 | 0.11 |
| Ni21 | 4.29 | 0.04 3.33 −2.70 | 0.04 | 1.41 |
| I92 | 4.39 | 0.08 0.99 −4.28 | 0.05 | 0.10 |
| I50 | 4.52 | 4.16 −1.37 −1.11 | 0.06 | 0.11 |
| Zn36 | 4.63 | 1.95 2.09 3.65 | 0.06 | 0.00 |

VASP's levels round the last filled one were these, in eV.

```
 spin component 1
 k-point     1 :       0.1880    0.3950    0.5000
  band No.  band energies     occupation
    463       2.4336      1.00000
    464       2.4539      1.00000
    465       2.5147      1.00000
    466       2.5873      1.00000
    467       2.6128      1.00000
    468       2.7239      1.00000
    469       5.4564      0.00000
    470       5.8077      0.00000
    471       5.9184      0.00000
    472       5.9611      0.00000
    473       5.9930      0.00000
    474       6.0377      0.00000
 spin component 2
 k-point     1 :       0.1880    0.3950    0.5000
  band No.  band energies     occupation
    393       2.3526      1.00000
    394       2.3916      1.00000
    395       2.4395      1.00000
    396       2.6275      1.00000
    397       3.6410      1.00000
    398       4.2322      0.70654
    399       4.2475      0.29346
    400       4.3357      0.00000
    401       4.3448      0.00000
    402       4.3733      0.00000
    403       4.4258      0.00000
    404       4.4340      0.00000
```

The mean potential at the atoms differs from the perfect cell's so that −0.062 eV is added to each, and the perfect cell's highest filled level, 2.502 eV, is taken away. The shares are from VASP's projections on the atoms.

| Spin | Band | Level (eV) | Filling | Atoms spanned | Largest shares |
|---|---|---|---|---|---|
| up | 468 | 0.16 | 1.00 | 8.8 | Ni15 29%, I39 10%, I56 8% |
| up | 469 | 2.89 | 0.00 | 9.3 | I49 25%, H1 16%, Ni15 10% |
| down | 397 | 1.08 | 1.00 | 1.7 | Ni15 77%, I39 5%, I49 4% |
| down | 398 | 1.67 | 0.71 | 7.2 | Ni21 27%, Ni17 19%, Ni22 11% |
| down | 399 | 1.68 | 0.29 | 6.5 | Ni22 30%, Ni14 16%, Ni18 14% |

The orbital that holds the electron, or part of it, spans 6.5 atoms and lies near the conduction band's edge, so the electron has gone to the band. From this start the defect doesn't localise that carrier, so this isn't counted as a charge state of its own. The carrier is taken as free, which leaves out any weaker binding.

##### Its transition levels

Its lowest states cross where E_F = (1.55 − (0.59))/1 = 0.95 eV, from +1 to 0.

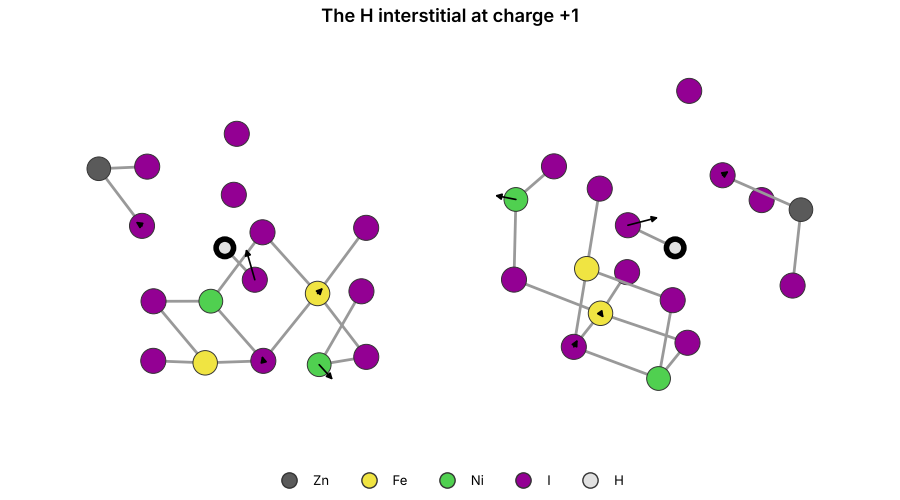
The relaxed atoms within 5.5 Å of the H interstitial at charge +1, in two views. The defect's own atom has a thick black ring. An arrow starts at an atom's new place and shows the move that brought it there, 2 times enlarged, where that is over 0.1 Å.

### All the dopants' energies

| Dopant | Charge | I-rich (eV) | I-poor (eV) | Error bar (eV) |
|---|---|---|---|---|
| Sc-on-Zn substitute | +1 | 1.02 | 0.27 | 0.05 |
| Te-on-I substitute | +1 | 1.27 | 1.08 | 0.05 |
| Te-on-I substitute | 0 | 1.35 | 1.16 | 0.07 |
| Te-on-I substitute | −1 | 2.53 | 2.34 | 0.08 |
| Cu-on-Fe substitute | 0 | 0.16 | 1.25 | 0.08 |
| Cu-on-Fe substitute | −1 | 1.13 | 2.23 | 0.11 |
| In-on-Fe substitute | +1 | 0.08 | −0.60 | 0.08 |
| In-on-Fe substitute | 0 | 1.31 | 0.63 | 0.01 |
| Li-on-Zn substitute | −1 | 0.91 | 1.65 | 0.06 |
| Sc-on-Ni substitute | +1 | 0.16 | −0.58 | 0.06 |
| H interstitial | +1 | 0.61 | 0.59 | 0.14 |
| H interstitial | 0 | 1.56 | 1.55 | 0.05 |

These are for a Fermi level at the valence band's top. A value that stays negative at the crystal's own Fermi level means that the dopant would alloy with it, or form a compound that wasn't counted.

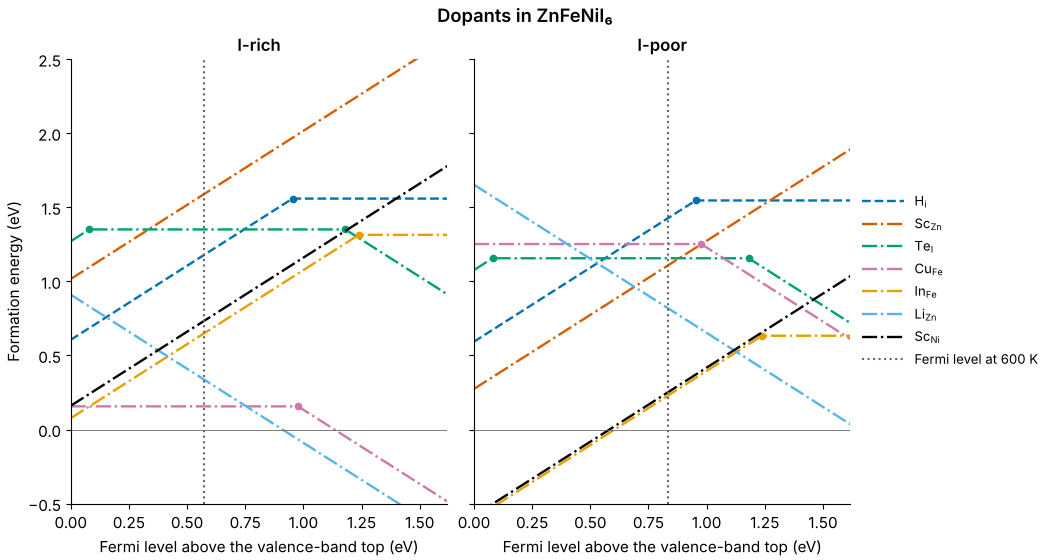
Each dopant's formation energy against the Fermi level, in the lowest of the charge states that gave an energy, under I-rich and I-poor conditions. A line's slope is the charge, and a dot is a transition level. Each dopant is as rich as its element and the binaries that were calculated allow, and its subscript is the site that it takes, or i between the sites. The dotted line is the Fermi level at which the undoped crystal is neutral at 600 K. Lines above 2.5 eV or below −0.5 eV are cut off.

| Dopant | Transition levels (eV above the valence band's top) |
|---|---|
| Sc-on-Zn substitute | only +1 is known (no energy for charge 0) |
| Te-on-I substitute | (+1/0) at 0.08 ± 0.09; (0/−1) at 1.18 ± 0.13 |
| Cu-on-Fe substitute | (0/−1) at 0.98 ± 0.13 |
| In-on-Fe substitute | (+1/0) at 1.24 ± 0.08 |
| Li-on-Zn substitute | −1 throughout, of the charges tried |
| Sc-on-Ni substitute | +1 throughout, of the charges tried |
| H interstitial | (+1/0) at 0.95 ± 0.14; at 0 the electron is mainly on a host Ni |

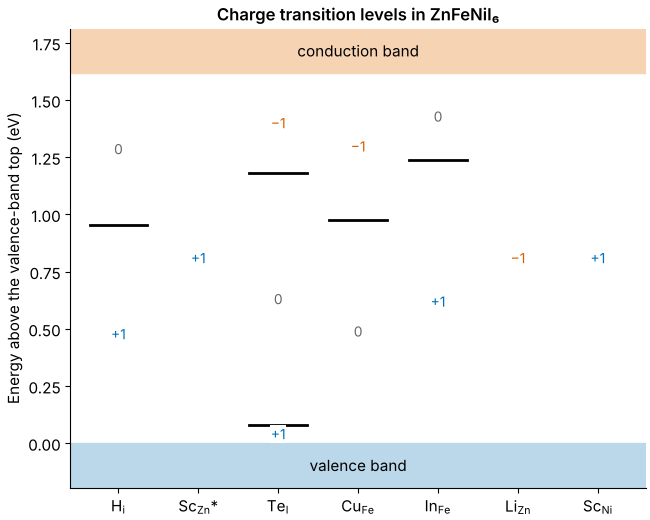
Each dopant's transition levels in the gap, as black bars, with the charge that it takes for a Fermi level between them. Only some charges were tried, so a level can be missing, most of all for a dear defect. One without a bar keeps one of those charges across the gap, and a range too narrow for a label has none. A star marks one for which some charge gave no energy, so that its levels may be incomplete or misplaced.

### What doping would give

For each dopant the neutrality of the crystal was solved again, with 1.0×10¹⁸ of its atoms per cm³ put in whether or not they would dissolve. The native defects reach equilibrium with them at 600 K, and all are then frozen and cooled to 300 K. Where native defects are cheap they take up a dopant's charge, and the carriers stay near the undoped crystal's, which has 3.8×10¹³ holes and under 1 electrons per cm³ when I-rich and 2.4×10² holes and 5.2×10¹⁰ electrons per cm³ when I-poor.

| Dopant | Condition | Fermi level at 600 K (eV) | Commonest native defect (cm⁻³) | Fermi level at 300 K (eV) | Free holes (cm⁻³) | Free electrons (cm⁻³) | Self-trapped carriers (cm⁻³) | The sought free carrier, middle 68% of 150 draws from the error bars |
|---|---|---|---|---|---|---|---|---|
| Sc-on-Zn substitute | I-rich | 0.81 | Fe-on-Ni antisite, 6.6×10²⁰ | 0.70 | 3.4×10⁸ | 3.6×10⁴ | under 1 | electrons, 1.7×10³ to 3.4×10⁷ |
| Sc-on-Zn substitute | I-poor | 1.34 | Fe-on-Ni antisite, 6.6×10²⁰ | 1.50 | under 1 | 1.0×10¹⁸ | under 1 | electrons, 1.0×10¹⁸ |
| Te-on-I substitute | I-rich | 0.57 | Fe-on-Ni antisite, 6.6×10²⁰ | 0.40 | 3.6×10¹³ | under 1 | under 1 | holes, 7.9×10¹² to 2.2×10¹⁴ |
| Te-on-I substitute | I-poor | 0.76 | Fe-on-Ni antisite, 6.6×10²⁰ | 0.85 | 1.2×10⁶ | 1.1×10⁷ | under 1 | holes, 6.7×10³ to 5.9×10⁶ |
| Cu-on-Fe substitute | I-rich | 0.57 | Fe-on-Ni antisite, 6.6×10²⁰ | 0.40 | 3.8×10¹³ | under 1 | under 1 | holes, 1.2×10¹³ to 3.0×10¹⁴ |
| Cu-on-Fe substitute | I-poor | 0.66 | Fe-on-Ni antisite, 6.6×10²⁰ | 0.72 | 2.0×10⁸ | 6.3×10⁴ | under 1 | holes, 1.3×10⁶ to 7.5×10⁸ |
| In-on-Fe substitute | I-rich | 0.81 | Fe-on-Ni antisite, 6.6×10²⁰ | 0.70 | 3.2×10⁸ | 3.8×10⁴ | under 1 | electrons, 1.7×10³ to 3.6×10⁷ |
| In-on-Fe substitute | I-poor | 1.28 | Fe-on-Ni antisite, 6.6×10²⁰ | 1.37 | under 1 | 5.8×10¹⁵ | under 1 | electrons, 1.4×10¹⁵ to 2.3×10¹⁶ |
| Li-on-Zn substitute | I-rich | 0.33 | Fe-on-Ni antisite, 6.6×10²⁰ | 0.14 | 1.0×10¹⁸ | under 1 | under 1 | holes, 1.0×10¹⁸ |
| Li-on-Zn substitute | I-poor | 0.39 | Fe-on-Ni antisite, 6.6×10²⁰ | 0.17 | 3.2×10¹⁷ | under 1 | under 1 | holes, 4.1×10¹⁶ to 4.7×10¹⁷ |
| Sc-on-Ni substitute | I-rich | 0.81 | Fe-on-Ni antisite, 6.6×10²⁰ | 0.70 | 3.4×10⁸ | 3.6×10⁴ | under 1 | electrons, 1.7×10³ to 3.4×10⁷ |
| Sc-on-Ni substitute | I-poor | 1.34 | Fe-on-Ni antisite, 6.6×10²⁰ | 1.50 | under 1 | 1.0×10¹⁸ | under 1 | electrons, 1.0×10¹⁸ |
| H interstitial | I-rich | 0.81 | Fe-on-Ni antisite, 6.6×10²⁰ | 0.88 | 4.1×10⁵ | 3.0×10⁷ | under 1 | electrons, 7.3×10³ to 3.3×10⁷ |
| H interstitial | I-poor | 1.14 | Fe-on-Ni antisite, 6.6×10²⁰ | 1.23 | under 1 | 2.4×10¹³ | under 1 | electrons, 1.4×10¹² to 3.7×10¹⁴ |

### Limits

Each dopant was tried on one site, from one start for each charge, and all of hydrogen's charges started from its neutral structure, and −1 was also started in the void furthest from the anions, where it may have bonded to a cation. One that would rather sit elsewhere, or pair with a native defect, could compensate itself, and that wasn't tested. The error bars leave out the cell's size and the functional. The levels and the carriers lack the Sc-on-Zn substitute at 0, for which no run reached a usable energy. A missing state could change that dopant's free carriers either way.

